# Simulated properties of CsNa5O3, polymorph S3

The nominal charges in CsNa5O3 are Cs +1, Na +1 and O -2. A structure search gave the polymorphs and their orderings their names. “The learned potential” is the interatomic potential of that search. PET-MAD and PET-OMat are open learned potentials, and are named wherever they're used. Our DFT code, like VASP, is a plane-wave DFT code. These logs supplement a report on the compound, whose other calculations supply the inputs that aren't derived here.

S3, an ordered state, as relaxed in r²SCAN+rVV10 with no U, in fractional coordinates:
P-1; a 3.895, b 3.896, c 22.754, α 85.5, β 85.4, γ 60.0
Cs 2i 0.700 0.207 0.418
Na 2i 0.155 0.656 0.035
Na 2i 0.466 0.969 0.104
Na 2i 0.776 0.282 0.173
Na 2i 0.089 0.594 0.242
Na 2i 0.401 0.906 0.311
O 2i 0.056 0.562 0.347
O 2i 0.810 0.313 0.069
O 2i 0.433 0.938 0.208
Cs has 3 O at 2.77 Å; Na has 4 O at 2.35–2.39 Å.
By those neighbours, the Cs polyhedra share corners with one another and form sheets; the Na polyhedra share corners and edges with one another and form sheets. All the bonds between cations and anions together form sheets.

S2, an ordered state of polymorph S3, as relaxed in r²SCAN+rVV10 with no U, in fractional coordinates:
R-3m; a 3.894, b 3.894, c 67.913, α 90.0, β 90.0, γ 120.0
Cs 6c 0.000 0.000 0.694
Na 6c 0.000 0.000 0.845
Na 6c 0.667 0.333 0.868
Na 6c 0.667 0.333 0.937
Na 6c 0.333 0.667 0.891
Na 6c 0.000 0.000 0.914
O 6c 0.667 0.333 0.903
O 6c 0.000 0.000 0.810
O 6c 0.000 0.000 0.949
Cs has 3 O at 2.77 Å; Na has 4 O at 2.35–2.39 Å.
By those neighbours, the Cs polyhedra share corners with one another and form sheets; the Na polyhedra share corners and edges with one another and form sheets. All the bonds between cations and anions together form sheets.

A calculation below may use another cell or other axes, or relax the structure again.

## Charges and bonding of CsNa5O3 in polymorph S3

It is one ordered structure, in space group P-1.

Bader's analysis divides space at the surfaces across which the electron density has no gradient, so that each nucleus has a basin. The basins were found in the density of all electrons, rebuilt from the projector-augmented waves, with the weights of Yu and Trinkle in critic2. The smooth valence density was then added up in them, since a grid can't resolve the cusps at the nuclei.

The cell has 18 atoms, and these vectors in Å, which fix the axes x, y and z and all fractional coordinates: a₁ = (3.8954, 0.0003, 0.0016); a₂ = (1.9471, 3.3743, 0.0032); a₃ = (1.8219, 1.0099, 22.6588). The density is that of r²SCAN+rVV10 in VASP at 600 eV, on a 7×7×1 mesh of k-points, and is tabulated on a grid of 72×72×384 points.

```
       N       E                     dE             d eps       ncg     rms          rms(c)
DAV:   1    -0.144595847746E+03   -0.14460E+03   -0.34278E+00  4936   0.161E+01    0.641E+00
DAV:   2    -0.144477416602E+03    0.11843E+00   -0.77172E-01  5424   0.756E+00    0.363E+00
DAV:   3    -0.144457987343E+03    0.19429E-01   -0.12860E-01  5336   0.349E+00    0.600E-01
DAV:   4    -0.144454626941E+03    0.33604E-02   -0.17414E-02  6192   0.115E+00    0.723E-01
DAV:   5    -0.144454542932E+03    0.84009E-04   -0.36402E-03  5976   0.807E-01    0.272E-01
DAV:   6    -0.144452521469E+03    0.20215E-02   -0.22356E-03  7312   0.967E-01    0.975E-02
DAV:   7    -0.144452366141E+03    0.15533E-03   -0.24154E-03  5712   0.351E-01    0.485E-02
DAV:   8    -0.144452360931E+03    0.52092E-05   -0.63065E-04  5440   0.184E-01    0.182E-02
DAV:   9    -0.144452347274E+03    0.13657E-04   -0.34474E-05  4104   0.109E-01    0.109E-02
DAV:  10    -0.144452306918E+03    0.40356E-04   -0.60181E-06  3376   0.195E-01    0.882E-03
DAV:  11    -0.144452304239E+03    0.26793E-05   -0.31677E-05  4440   0.335E-02
   1 F= -.14445230E+03 E0= -.14445230E+03  d E =-.182465E-26
```

This is critic2's table, with the atoms in order of atomic number. Volumes are in bohr³, each of 0.14818 Å³. The last column has the valence electrons in each basin, and the columns cp, ncp and mult, which label the sites, aren't used. Nor are Pop and Lap, the sums of the whole density and its Laplacian, which the cusps spoil.

```
* Integrated atomic properties
# Integrable properties 1 to 4
# Id   cp   ncp   Name  Z   mult     Volume            Pop             Lap          electrons
  1    1    1      O    8   --   1.33653341E+02  9.49505043E+00 -2.59982288E-01  7.48633005E+00
  2    2    2      O    8   --   1.55299603E+02  9.60470359E+00  1.10017738E-01  7.61516439E+00
  3    3    3      O    8   --   1.55755164E+02  9.62134028E+00  4.83814627E-02  7.61537250E+00
  4    4    2      O    8   --   1.55299603E+02  9.60470359E+00  1.10017738E-01  7.61516439E+00
  5    5    1      O    8   --   1.33653341E+02  9.49505043E+00 -2.59982288E-01  7.48633005E+00
  6    6    3      O    8   --   1.55755164E+02  9.62134028E+00  4.83814627E-02  7.61537250E+00
  7    7    4      Na   11  --   6.15636062E+01  1.01297467E+01 -1.21597480E-01  6.19241912E+00
  8    8    5      Na   11  --   6.15370026E+01  1.01754028E+01  1.69764629E-01  6.19231779E+00
  9    9    6      Na   11  --   6.16000625E+01  1.01359519E+01 -2.39860636E-01  6.19229611E+00
  10   10   7      Na   11  --   6.19276442E+01  1.02412127E+01  9.82066041E-02  6.19067496E+00
  11   11   8      Na   11  --   6.03817066E+01  1.01439948E+01 -8.14035648E-02  6.18088431E+00
  12   12   8      Na   11  --   6.03817066E+01  1.01439948E+01 -8.14035648E-02  6.18088431E+00
  13   13   7      Na   11  --   6.19276442E+01  1.02412127E+01  9.82066041E-02  6.19067496E+00
  14   14   6      Na   11  --   6.16000625E+01  1.01359519E+01 -2.39860636E-01  6.19229611E+00
  15   15   5      Na   11  --   6.15370026E+01  1.01754028E+01  1.69764629E-01  6.19231779E+00
  16   16   4      Na   11  --   6.15636062E+01  1.01297467E+01 -1.21597480E-01  6.19241912E+00
  17   17   9      Cs   55  --   2.53101973E+02  5.25286108E+01  2.76473534E-01  8.33454136E+00
  18   18   9      Cs   55  --   2.53101973E+02  5.25286108E+01  2.76473534E-01  8.33454136E+00
------------------------------------------------------------------------------------------------
  Sum                            2.00964021E+03  2.64152028E+02  2.20634622E-12  1.24000001E+02
```

critic2 took 5.7 s, reading the grids included, with 16 threads (Intel(R) Xeon(R) Processor @ 2.80GHz).

The basins hold 124.000 of the cell's 124 valence electrons, and fill 297.80 of its 297.80 Å³. An atom's charge is the valence count that the calculation gives it, less the electrons N in its basin. Its radius is that of a sphere of the basin's volume.

| Site | Atoms | Fractional position | Valence | N | Charge (e) | Volume (Å³) | Radius (Å) |
| --- | --- | --- | --- | --- | --- | --- | --- |
| Cs | 2 | 0.700 0.207 0.418 | 9 | 8.335 | +0.665 | 37.51 | 2.08 |
| Na1 | 2 | 0.155 0.656 0.035 | 7 | 6.192 | +0.808 | 9.12 | 1.30 |
| Na2 | 2 | 0.466 0.969 0.104 | 7 | 6.192 | +0.808 | 9.12 | 1.30 |
| Na3 | 2 | 0.776 0.282 0.173 | 7 | 6.192 | +0.808 | 9.13 | 1.30 |
| Na4 | 2 | 0.089 0.594 0.242 | 7 | 6.191 | +0.809 | 9.18 | 1.30 |
| Na5 | 2 | 0.401 0.906 0.311 | 7 | 6.181 | +0.819 | 8.95 | 1.29 |
| O1 | 2 | 0.056 0.562 0.347 | 6 | 7.486 | -1.486 | 19.81 | 1.68 |
| O2 | 2 | 0.810 0.313 0.069 | 6 | 7.615 | -1.615 | 23.01 | 1.76 |
| O3 | 2 | 0.433 0.938 0.208 | 6 | 7.615 | -1.615 | 23.08 | 1.77 |

For an error bar the charges were found again in r²SCAN with lighter settings: 500 eV, a 4×4×1 mesh, a grid of 54×54×320 points and no rVV10.

```
* Integrated atomic properties
# Integrable properties 1 to 4
# Id   cp   ncp   Name  Z   mult     Volume            Pop             Lap          electrons
  1    1    1      O    8   --   1.33425319E+02  9.51136543E+00  5.19652488E-01  7.48810353E+00
  2    2    2      O    8   --   1.54810179E+02  9.64909562E+00 -1.54655989E-01  7.61374567E+00
  3    3    3      O    8   --   1.55246462E+02  9.58197259E+00 -2.11692867E-03  7.61382431E+00
  4    4    2      O    8   --   1.54810179E+02  9.64909562E+00 -1.54655989E-01  7.61374567E+00
  5    5    1      O    8   --   1.33425319E+02  9.51136543E+00  5.19652488E-01  7.48810353E+00
  6    6    3      O    8   --   1.55246462E+02  9.58197259E+00 -2.11692878E-03  7.61382431E+00
  7    7    4      Na   11  --   6.18001206E+01  1.01389648E+01  4.50711030E-01  6.19295071E+00
  8    8    5      Na   11  --   6.17958418E+01  1.01387421E+01 -2.46823823E-01  6.19322379E+00
  9    9    6      Na   11  --   6.18467282E+01  1.01140598E+01 -1.69104370E-01  6.19314217E+00
  10   10   7      Na   11  --   6.21925261E+01  1.01283400E+01  5.92171959E-02  6.19113074E+00
  11   11   8      Na   11  --   6.07385831E+01  1.00736564E+01  1.92571505E-02  6.18176328E+00
  12   12   8      Na   11  --   6.07385831E+01  1.00736564E+01  1.92571507E-02  6.18176328E+00
  13   13   7      Na   11  --   6.21925261E+01  1.01283400E+01  5.92171959E-02  6.19113074E+00
  14   14   6      Na   11  --   6.18467282E+01  1.01140598E+01 -1.69104370E-01  6.19314217E+00
  15   15   5      Na   11  --   6.17958418E+01  1.01387421E+01 -2.46823823E-01  6.19322379E+00
  16   16   4      Na   11  --   6.18001206E+01  1.01389648E+01  4.50711030E-01  6.19295071E+00
  17   17   9      Cs   55  --   2.52964343E+02  5.36761277E+01 -4.76136753E-01  8.33211456E+00
  18   18   9      Cs   55  --   2.52964343E+02  5.36761277E+01 -4.76136754E-01  8.33211456E+00
------------------------------------------------------------------------------------------------
  Sum                            2.00964021E+03  2.66024649E+02  7.49766915E-12  1.23999998E+02
```

critic2 took 3.4 s, reading the grids included, with 16 threads (AMD EPYC).

Then they were found with those settings in the hybrid HSE06.

```
       N       E                     dE             d eps       ncg     rms          rms(c)
DAV:   1    -0.823375143806E+02   -0.82338E+02   -0.12684E+00  1544   0.744E+00    0.130E+01
DAV:   2    -0.823488451439E+02   -0.11331E-01   -0.57364E-02  1792   0.171E+00    0.110E+01
DAV:   3    -0.823474080318E+02    0.14371E-02   -0.29298E-03  1704   0.328E-01    0.940E+00
DAV:   4    -0.823465915744E+02    0.81646E-03   -0.81495E-04  1288   0.212E-01    0.725E+00
DAV:   5    -0.823462696520E+02    0.32192E-03   -0.42722E-04  1192   0.147E-01    0.557E+00
DAV:   6    -0.823461636856E+02    0.10597E-03   -0.23042E-04  1016   0.104E-01    0.429E+00
DAV:   7    -0.823461351036E+02    0.28582E-04   -0.11908E-04   896   0.852E-02    0.329E+00
DAV:   8    -0.823461384008E+02   -0.32972E-05   -0.10291E-04   920   0.597E-02    0.252E+00
DAV:   9    -0.823461525783E+02   -0.14178E-04   -0.62314E-05   848   0.555E-02    0.194E+00
DAV:  10    -0.823461681232E+02   -0.15545E-04   -0.51523E-05   840   0.466E-02    0.149E+00
DAV:  11    -0.823461818656E+02   -0.13742E-04   -0.33743E-05   816   0.354E-02    0.115E+00
DAV:  12    -0.823461928515E+02   -0.10986E-04   -0.22725E-05   840   0.305E-02    0.880E-01
DAV:  13    -0.823462008178E+02   -0.79663E-05   -0.15937E-05   840   0.252E-02    0.674E-01
DAV:  14    -0.823462066220E+02   -0.58042E-05   -0.11504E-05   824   0.213E-02
   1 F= -.82346207E+02 E0= -.82346207E+02  d E =-.719874E-12
```

```
* Integrated atomic properties
# Integrable properties 1 to 4
# Id   cp   ncp   Name  Z   mult     Volume            Pop             Lap          electrons
  1    1    1      O    8   --   1.33906955E+02  9.53060621E+00  6.34911657E-01  7.50692045E+00
  2    2    2      O    8   --   1.54267487E+02  9.64815595E+00 -1.76185147E-01  7.61282504E+00
  3    3    3      O    8   --   1.54660146E+02  9.58098768E+00 -1.16861333E-01  7.61260989E+00
  4    4    2      O    8   --   1.54267487E+02  9.64815595E+00 -1.76185151E-01  7.61282505E+00
  5    5    1      O    8   --   1.33906955E+02  9.53060621E+00  6.34911666E-01  7.50692045E+00
  6    6    3      O    8   --   1.54660146E+02  9.58098768E+00 -1.16861332E-01  7.61260990E+00
  7    7    4      Na   11  --   6.20705109E+01  1.01394165E+01  4.45409477E-01  6.19333606E+00
  8    8    5      Na   11  --   6.20676401E+01  1.01392314E+01 -2.25548908E-01  6.19363845E+00
  9    9    6      Na   11  --   6.21170553E+01  1.01145329E+01 -1.02291538E-01  6.19350802E+00
  10   10   7      Na   11  --   6.24647915E+01  1.01287167E+01  1.20276116E-01  6.19138984E+00
  11   11   8      Na   11  --   6.09713798E+01  1.00749691E+01  1.62677279E-02  6.18283946E+00
  12   12   8      Na   11  --   6.09713799E+01  1.00749691E+01  1.62677336E-02  6.18283946E+00
  13   13   7      Na   11  --   6.24647915E+01  1.01287167E+01  1.20276117E-01  6.19138985E+00
  14   14   6      Na   11  --   6.21170553E+01  1.01145329E+01 -1.02291548E-01  6.19350801E+00
  15   15   5      Na   11  --   6.20676401E+01  1.01392314E+01 -2.25548907E-01  6.19363845E+00
  16   16   4      Na   11  --   6.20705108E+01  1.01394165E+01  4.45409478E-01  6.19333607E+00
  17   17   9      Cs   55  --   2.52294138E+02  5.36558210E+01 -5.95978052E-01  8.31293155E+00
  18   18   9      Cs   55  --   2.52294138E+02  5.36558210E+01 -5.95978059E-01  8.31293154E+00
------------------------------------------------------------------------------------------------
  Sum                            2.00964021E+03  2.66024875E+02  4.14901447E-12  1.23999998E+02
```

The error bar is the root of the sum of the squares of the two changes in each element's mean. It covers the settings and the choice between these two functionals, and not the choice of how to divide space.

| Element | First run (e) | Lighter settings (e) | HSE06 (e) | ± |
| --- | --- | --- | --- | --- |
| Cs | +0.665 | +0.668 | +0.687 | 0.019 |
| Na | +0.810 | +0.810 | +0.809 | 0.001 |
| O | -1.572 | -1.572 | -1.577 | 0.006 |

Hirshfeld's rule divides space otherwise. It shares the density at each point among the atoms in proportion to their free, neutral densities, and usually gives smaller charges. Here it was applied to the smooth valence density of the first run.

```
* Integrated atomic properties
# Integrable properties 1 to 4
# Id   cp   ncp   Name  Z   mult     Volume            Pop             Lap          electrons
  1    1    1      O    8   --   7.01759300E+01  8.59011132E+00 -2.22960032E+00  6.58214625E+00
  2    2    2      O    8   --   6.98921860E+01  8.52945119E+00 -2.35005176E+00  6.54378225E+00
  3    3    3      O    8   --   6.98941607E+01  8.54622414E+00 -2.35203997E+00  6.54419358E+00
  4    4    2      O    8   --   6.98921860E+01  8.52945119E+00 -2.35005176E+00  6.54378225E+00
  5    5    1      O    8   --   7.01759300E+01  8.59011132E+00 -2.22960032E+00  6.58214625E+00
  6    6    3      O    8   --   6.98941607E+01  8.54622414E+00 -2.35203997E+00  6.54419358E+00
  7    7    4      Na   11  --   1.04260271E+02  1.06672741E+01  1.17487668E+00  6.72801582E+00
  8    8    5      Na   11  --   1.04256441E+02  1.07129895E+01  1.17488367E+00  6.72797411E+00
  9    9    6      Na   11  --   1.04487335E+02  1.06730728E+01  1.17071034E+00  6.72745625E+00
  10   10   7      Na   11  --   1.05557593E+02  1.07810520E+01  1.15177770E+00  6.72825228E+00
  11   11   8      Na   11  --   1.06238785E+02  1.07348385E+01  1.10530739E+00  6.76503806E+00
  12   12   8      Na   11  --   1.06238785E+02  1.07348385E+01  1.10530739E+00  6.76503806E+00
  13   13   7      Na   11  --   1.05557593E+02  1.07810520E+01  1.15177770E+00  6.72825228E+00
  14   14   6      Na   11  --   1.04487335E+02  1.06730728E+01  1.17071034E+00  6.72745625E+00
  15   15   5      Na   11  --   1.04256441E+02  1.07129895E+01  1.17488367E+00  6.72797411E+00
  16   16   4      Na   11  --   1.04260271E+02  1.06672741E+01  1.17487668E+00  6.72801582E+00
  17   17   9      Cs   55  --   2.70057402E+02  5.28410004E+01  1.15413626E+00  8.65314198E+00
  18   18   9      Cs   55  --   2.70057402E+02  5.28410004E+01  1.15413626E+00  8.65314198E+00
------------------------------------------------------------------------------------------------
  Sum                            2.00964021E+03  2.64152028E+02 -8.64588401E-11  1.24000001E+02
```

critic2 took 43.6 s, reading the grids included, with 16 threads (Intel(R) Xeon(R) Processor @ 2.80GHz).

| Element | Valence | Mean N | Hirshfeld charge (e) | Bader charge (e) |
| --- | --- | --- | --- | --- |
| Cs | 9 | 8.653 | +0.347 | +0.665 |
| Na | 7 | 6.735 | +0.265 | +0.810 |
| O | 6 | 6.557 | -0.557 | -1.572 |

The nominal charges are oxidation states that were assumed with the composition, and not calculated, so they need not be this structure's. Against them the mean Bader charges are Cs +0.67 for +1 (67%), Na +0.81 for +1 (81%) and O -1.57 for -2 (79%).

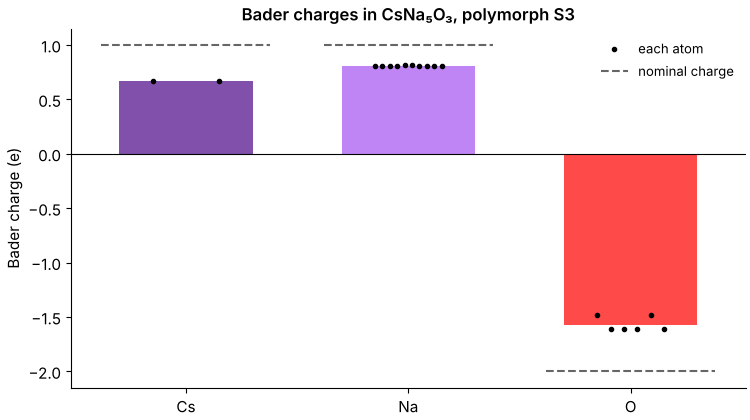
The Bader charge of each atom (dots) and each element's mean (bars), with the assumed nominal charges (dashed).

Neighbours are pairs with no third atom in the sphere that they span, and within 1.2 times either atom's nearest distance, with each distance scaled by the two covalent radii. A contact with under a fifth of the density of the densest one between the same elements is left out, as is one whose line dips twice. Along each pair's straight line the density of all electrons was interpolated, and its least value found. That lies close to the bond critical point of an unbent bond. It is low where closed shells touch, and higher where electrons are shared. Its place divides the distance into two radii.

| Pair | Distance (Å) | In the cell | Least density (e/Å³) | First radius (Å) | Second radius (Å) |
| --- | --- | --- | --- | --- | --- |
| Cs–O1 | 2.768 | 2 | 0.207 | 1.49 | 1.27 |
| Cs–O1 | 2.769 | 4 | 0.207 | 1.50 | 1.27 |
| Na5–O3 | 2.350 | 2 | 0.158 | 1.03 | 1.32 |
| Na2–O3 | 2.358 | 2 | 0.155 | 1.04 | 1.32 |
| Na1–O2 | 2.359 | 2 | 0.154 | 1.04 | 1.32 |
| Na3–O2 | 2.359 | 2 | 0.155 | 1.04 | 1.32 |
| Na4–O1 | 2.362 | 2 | 0.151 | 1.04 | 1.32 |
| Na2–O2 | 2.379 | 2 | 0.148 | 1.05 | 1.33 |
| Na3–O3 | 2.379 | 4 | 0.148 | 1.05 | 1.33 |
| Na1–O2 | 2.380 | 2 | 0.148 | 1.05 | 1.33 |
| Na1–O2 | 2.381 | 2 | 0.148 | 1.05 | 1.33 |
| Na2–O2 | 2.381 | 2 | 0.148 | 1.05 | 1.33 |
| Na4–O3 | 2.381 | 4 | 0.148 | 1.05 | 1.33 |
| Na1–O2 | 2.382 | 2 | 0.148 | 1.05 | 1.33 |
| Na2–O2 | 2.382 | 2 | 0.148 | 1.05 | 1.33 |
| Na3–O3 | 2.382 | 2 | 0.147 | 1.05 | 1.33 |
| Na4–O3 | 2.383 | 2 | 0.147 | 1.05 | 1.33 |
| Na5–O1 | 2.385 | 2 | 0.144 | 1.05 | 1.34 |
| Na5–O1 | 2.386 | 4 | 0.144 | 1.05 | 1.34 |
| Cs–Na5 | 3.296 | 4 | 0.045 | 1.98 | 1.32 |
| Cs–Na5 | 3.297 | 2 | 0.045 | 1.98 | 1.32 |
| Na3–Na4 | 2.735 | 2 | 0.042 | 1.37 | 1.37 |
| Na1–Na2 | 2.736 | 4 | 0.042 | 1.37 | 1.37 |
| Na1–Na2 | 2.739 | 2 | 0.042 | 1.37 | 1.37 |
| Na4–Na5 | 2.739 | 2 | 0.041 | 1.37 | 1.37 |
| Na3–Na4 | 2.740 | 4 | 0.041 | 1.37 | 1.37 |
| Na4–Na5 | 2.742 | 2 | 0.041 | 1.37 | 1.37 |
| Na4–Na5 | 2.743 | 2 | 0.041 | 1.37 | 1.37 |
| Na1–Na1 | 2.746 | 1 | 0.042 | 1.37 | 1.37 |
| Na2–Na3 | 2.746 | 2 | 0.042 | 1.37 | 1.37 |
| Na1–Na1 | 2.747 | 1 | 0.042 | 1.37 | 1.37 |
| Na2–Na3 | 2.749 | 2 | 0.042 | 1.37 | 1.37 |
| Na2–Na3 | 2.750 | 2 | 0.042 | 1.38 | 1.38 |
| Na1–Na1 | 2.751 | 1 | 0.042 | 1.38 | 1.38 |
| Cs–Cs | 3.895 | 2 | 0.049 | 1.95 | 1.95 |
| Cs–Cs | 3.896 | 4 | 0.049 | 1.95 | 1.95 |
| Cs–Cs | 4.299 | 1 | 0.028 | 2.15 | 2.15 |
| Cs–Cs | 4.325 | 1 | 0.027 | 2.16 | 2.16 |
| Cs–Cs | 4.431 | 1 | 0.023 | 2.22 | 2.22 |

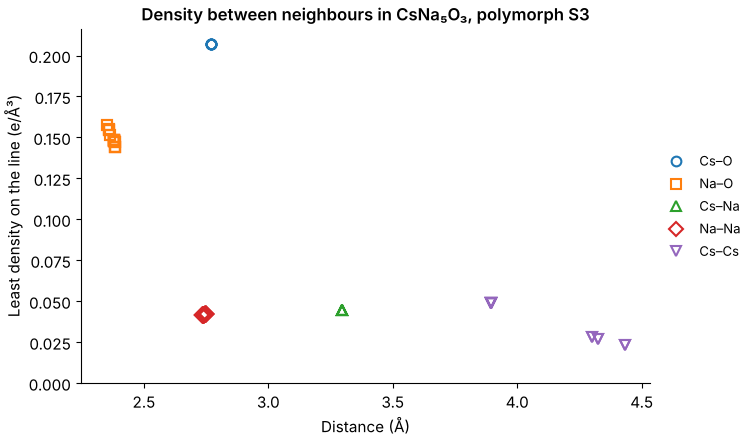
The least electron density on the straight line between each pair of neighbours, against their distance.

This is the density in e/Å³ along the densest contact of each pair of elements, against the share of the way from the first atom to the second.

| Share | Cs–O, 2.77 Å | Na–O, 2.35 Å | Cs–Na, 3.30 Å | Na–Na, 2.75 Å | Cs–Cs, 3.90 Å |
| --- | --- | --- | --- | --- | --- |
| 0.15 | 23.8 | 11 | 11.6 | 7 | 5.2 |
| 0.20 | 6.75 | 4.45 | 3.06 | 2.38 | 1.71 |
| 0.25 | 2.51 | 1.76 | 1.45 | 0.816 | 0.884 |
| 0.30 | 1.39 | 0.718 | 0.818 | 0.297 | 0.444 |
| 0.35 | 0.858 | 0.323 | 0.444 | 0.123 | 0.213 |
| 0.40 | 0.527 | 0.185 | 0.234 | 0.0642 | 0.105 |
| 0.45 | 0.329 | 0.158 | 0.126 | 0.046 | 0.0605 |
| 0.50 | 0.23 | 0.193 | 0.0742 | 0.0421 | 0.0488 |
| 0.55 | 0.208 | 0.279 | 0.0516 | 0.046 | 0.0605 |
| 0.60 | 0.258 | 0.431 | 0.0448 | 0.0642 | 0.105 |
| 0.65 | 0.392 | 0.698 | 0.0536 | 0.123 | 0.213 |
| 0.70 | 0.671 | 1.18 | 0.104 | 0.297 | 0.443 |
| 0.75 | 1.24 | 2.01 | 0.296 | 0.816 | 0.884 |
| 0.80 | 2.33 | 3.38 | 1.01 | 2.38 | 1.71 |
| 0.85 | 4.23 | 5.36 | 3.67 | 7 | 5.2 |

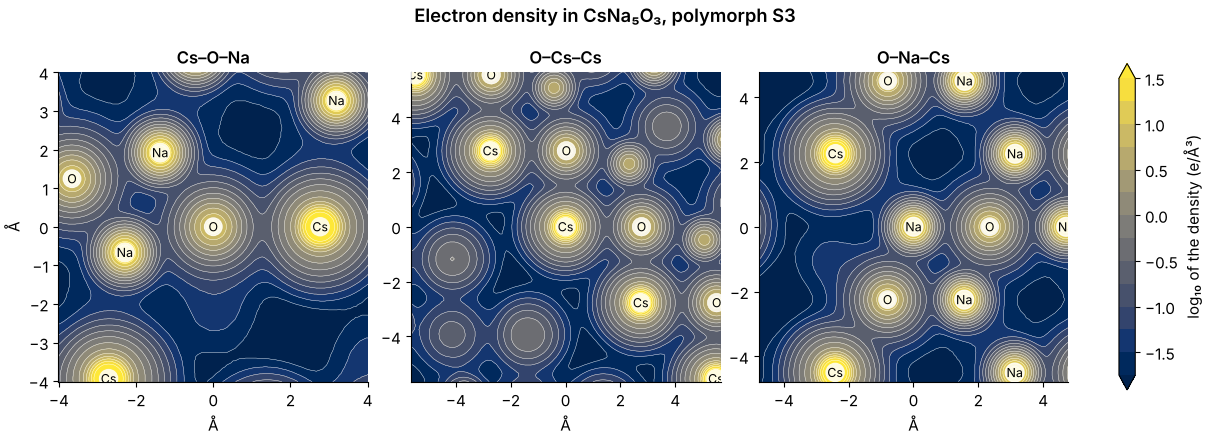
The density of all electrons in planes through Cs–O–Na, O–Cs–Cs and O–Na–Cs, with contours a quarter of a decade apart. Atoms within 0.35 Å of a plane are labelled.

The electron localisation function, ELF, is near 1 where electrons pair, 0.5 in a uniform gas, and near 0 between closed shells. It was found from the smooth valence orbitals on a grid of 24×24×140 points, so it is only qualitative near a nucleus, and means nothing inside the cores. These are its values along the same lines.

| Share | Cs–O | Na–O | Cs–Na | Na–Na | Cs–Cs |
| --- | --- | --- | --- | --- | --- |
| 0.25 | 0.87 | 0.32 | 0.91 | 0.35 | 0.89 |
| 0.30 | 0.88 | 0.26 | 0.89 | 0.19 | 0.81 |
| 0.35 | 0.85 | 0.13 | 0.79 | 0.05 | 0.60 |
| 0.40 | 0.71 | 0.02 | 0.58 | 0.02 | 0.23 |
| 0.45 | 0.41 | 0.04 | 0.25 | 0.01 | 0.05 |
| 0.50 | 0.15 | 0.22 | 0.08 | 0.02 | 0.03 |
| 0.55 | 0.11 | 0.48 | 0.03 | 0.01 | 0.05 |
| 0.60 | 0.24 | 0.70 | 0.02 | 0.01 | 0.23 |
| 0.65 | 0.52 | 0.79 | 0.01 | 0.05 | 0.59 |
| 0.70 | 0.73 | 0.83 | 0.03 | 0.19 | 0.81 |
| 0.75 | 0.82 | 0.84 | 0.20 | 0.35 | 0.89 |

| Pair | Mean ELF where the density is least |
| --- | --- |
| Cs–O | 0.11 |
| Na–O | 0.03 |
| Cs–Na | 0.02 |
| Na–Na | 0.02 |
| Cs–Cs | 0.02 |

Its maxima above 0.6 that lie over 0.45 Å from every nucleus mark bonding pairs, lone pairs, or the closed outer shell of an anion or a cation. One this close to a heavy atom can lie inside its core. In a void with almost no density the function is unreliable. Those over 0.5 Å beyond the nearest atom's covalent radius aren't listed. This is the highest beside each site.

| Nearest site | ELF | Fractional position | Distance (Å) | Next nearest | Its distance (Å) |
| --- | --- | --- | --- | --- | --- |
| Cs | 0.92 | 0.292 0.792 0.621 | 0.89 | O1 | 2.33 |
| O1 | 0.84 | 0.875 0.667 0.350 | 0.62 | Na5 | 1.86 |
| O3 | 0.84 | 0.542 0.917 0.186 | 0.61 | Na2 | 1.89 |
| O2 | 0.84 | 0.125 0.833 0.914 | 0.60 | Na3 | 2.04 |

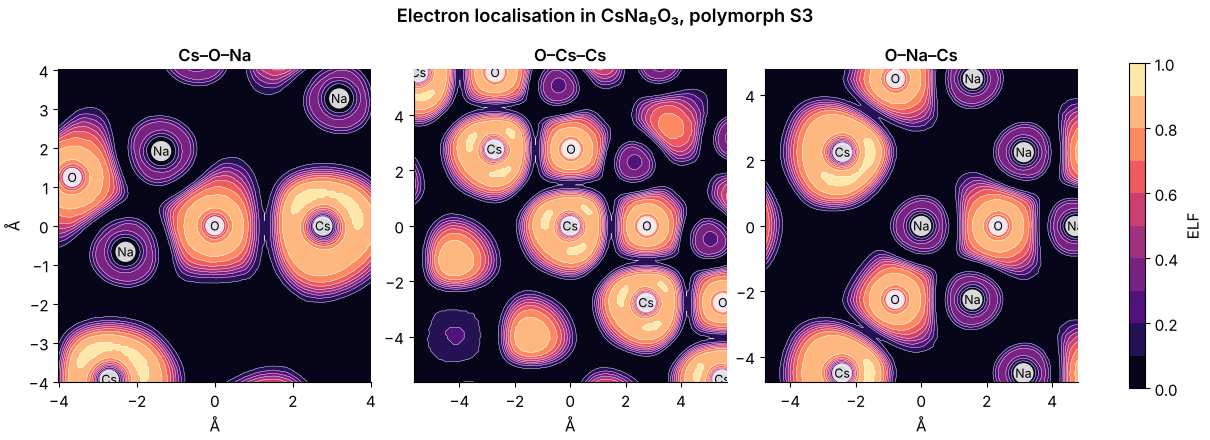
The electron localisation function of the valence electrons in planes through Cs–O–Na, O–Cs–Cs and O–Na–Cs. Atoms within 0.35 Å of a plane are labelled, and values inside their cores mean nothing. Any specks or ragged edges where the density is low are numerical noise.

VASP averages an electron's electrostatic energy in the smooth density over a small sphere round each nucleus. Between atoms of one element, a lower energy tends to bind the core electrons more tightly. It isn't a core level, which also feels exchange and correlation, and the true shape of the atom's own shells inside its sphere. So calculated core levels can split by more or less. These are VASP's values in eV, with the atoms in order of atomic number.

```
 average (electrostatic) potential at core
       1-119.4130       2-119.2075       3-119.2072       4-119.2075       5-119.4130
       6-119.2072       7 -50.4993       8 -50.4955       9 -50.4985      10 -50.5529
      11 -50.4958      12 -50.4958      13 -50.5529      14 -50.4985      15 -50.4955
      16 -50.4993      17 -76.6616      18 -76.6616
```

| Site | Energy at the core (eV) | Below the element's mean (eV) | Madelung potential of the Bader charges (V) | Of the nominal charges (V) |
| --- | --- | --- | --- | --- |
| Cs | -76.662 | 0.00 | -3.15 | -3.43 |
| Na1 | -50.499 | -0.01 | -10.00 | -13.39 |
| Na2 | -50.495 | -0.01 | -10.01 | -13.40 |
| Na3 | -50.498 | -0.01 | -10.01 | -13.40 |
| Na4 | -50.553 | +0.04 | -9.97 | -13.35 |
| Na5 | -50.496 | -0.01 | -10.15 | -13.02 |
| O1 | -119.413 | +0.14 | +13.32 | +18.15 |
| O2 | -119.207 | -0.07 | +14.67 | +17.15 |
| O3 | -119.207 | -0.07 | +14.68 | +17.18 |

The Madelung potentials are Ewald sums over point charges at the other nuclei. A higher one binds electrons more tightly, but it leaves out the atom's own charge and the shapes of its neighbours, so it need not follow small shifts. Their energy, E = ½ Σ qV, is -6.11 eV per atom with the Bader charges and -9.72 with the nominal ones.

## Thermal expansion and heat capacity of polymorph S3

The phonons here are calculated in the learned interatomic potential that was used for the structure search.

A harmonic crystal doesn't expand. A real one does because its frequencies change with strain, so that straining it can lower the phonons' free energy at the cost of some elastic energy. Two routes are taken. The first expands to first order about the static structure, which gives every direction. The second finds the least of the free energy over several volumes, which also gives the bulk modulus against temperature, but it keeps the static shape of the cell at each volume. Neither includes the change of frequency that the phonons' own amplitudes bring.

### Polymorph S3

The structure (P-1, 18 atoms) was taken from DFT and relaxed again in the learned potential, since phonons need a structure at rest in the forces that are used. Its volume went from 16.544 to 16.696 Å³ per atom, a change of 0.9%, and the furthest that an atom moved within the cell was 0.081 Å. The conventional cell is then a = 3.915, b = 3.915 and c = 22.756 Å, with α = 85.1°, β = 85.1° and γ = 60.0°.

The force constants come from moving each of the 18 atoms of the primitive cell by ±0.02 Å along three axes, in a supercell of 1962 atoms. On a mesh of 18×18×2 wave vectors, which avoids Γ, the frequencies reach 13.74 THz and average 6.68 THz. The lowest is 0.05 THz, so none on this mesh is imaginary.

The softest interpolated modes were calculated again in supercells that hold their wave vectors, which are given in the conventional cell's reciprocal axes.

| q | Atoms in the supercell | Lowest mode as interpolated (THz) | Calculated directly (THz) |
| --- | --- | --- | --- |
| (0, 0, 1/3) | 54 | 0.23i | 0.21 |
| (0, 0, 1/2) | 36 | 0.26i | 0.25 |

The mesh's modes are spread as follows, per atom of the crystal. Each mode is divided among the elements by their shares of its kinetic energy.

| Frequency (THz) | All | O | Na | Cs |
| --- | --- | --- | --- | --- |
| 0.00 to 0.46 | 0.0017 | 0.0003 | 0.0006 | 0.0008 |
| 0.46 to 0.92 | 0.0069 | 0.0008 | 0.0018 | 0.0043 |
| 0.92 to 1.37 | 0.0303 | 0.0024 | 0.0048 | 0.0232 |
| 1.37 to 1.83 | 0.0892 | 0.0036 | 0.0071 | 0.0785 |
| 1.83 to 2.29 | 0.1319 | 0.0052 | 0.0126 | 0.1140 |
| 2.29 to 2.75 | 0.1109 | 0.0053 | 0.0190 | 0.0867 |
| 2.75 to 3.21 | 0.0417 | 0.0068 | 0.0319 | 0.0030 |
| 3.21 to 3.66 | 0.1267 | 0.0098 | 0.1140 | 0.0029 |
| 3.66 to 4.12 | 0.1730 | 0.0123 | 0.1573 | 0.0035 |
| 4.12 to 4.58 | 0.1135 | 0.0097 | 0.1016 | 0.0021 |
| 4.58 to 5.04 | 0.1214 | 0.0145 | 0.1045 | 0.0023 |
| 5.04 to 5.49 | 0.1036 | 0.0119 | 0.0897 | 0.0019 |
| 5.49 to 5.95 | 0.0931 | 0.0112 | 0.0803 | 0.0017 |
| 5.95 to 6.41 | 0.1144 | 0.0124 | 0.1007 | 0.0013 |
| 6.41 to 6.87 | 0.1265 | 0.0151 | 0.1104 | 0.0010 |
| 6.87 to 7.33 | 0.1934 | 0.0372 | 0.1549 | 0.0013 |
| 7.33 to 7.78 | 0.2653 | 0.0835 | 0.1802 | 0.0015 |
| 7.78 to 8.24 | 0.1883 | 0.0612 | 0.1260 | 0.0011 |
| 8.24 to 8.70 | 0.2462 | 0.1392 | 0.1063 | 0.0007 |
| 8.70 to 9.16 | 0.2255 | 0.1502 | 0.0750 | 0.0003 |
| 9.16 to 9.62 | 0.1123 | 0.0839 | 0.0281 | 0.0003 |
| 9.62 to 10.07 | 0.0694 | 0.0589 | 0.0103 | 0.0003 |
| 10.07 to 10.53 | 0.0458 | 0.0405 | 0.0050 | 0.0002 |
| 10.53 to 10.99 | 0.0454 | 0.0405 | 0.0048 | 0.0002 |
| 10.99 to 11.45 | 0.0571 | 0.0497 | 0.0072 | 0.0002 |
| 11.45 to 11.91 | 0.0614 | 0.0518 | 0.0094 | 0.0001 |
| 11.91 to 12.36 | 0.0460 | 0.0368 | 0.0091 | 0.0001 |
| 12.36 to 12.82 | 0.0336 | 0.0259 | 0.0076 | 0.0001 |
| 12.82 to 13.28 | 0.0177 | 0.0133 | 0.0043 | 0.0000 |
| 13.28 to 13.74 | 0.0079 | 0.0059 | 0.0020 | 0.0000 |

#### Heat capacity and entropy

With x = hν/kT, a mode adds k·x²eˣ/(eˣ − 1)² to the heat capacity, k[x/(eˣ − 1) − ln(1 − e⁻ˣ)] to the entropy, and hν/2 + kT ln(1 − e⁻ˣ) to the free energy. These are averaged over the mesh, and given per atom. The mean square frequency is 52.74 THz², which corresponds to a Debye temperature of (h/k)·√(5⟨ν²⟩/3) = 450 K.

| T (K) | Free energy (meV) | Energy (meV) | Entropy (k) | Cv (k) | Cv (J/(g K)) |
| --- | --- | --- | --- | --- | --- |
| 0 | 41.41 | 41.41 | 0.0000 | 0.0000 | 0.0000 |
| 30 | 41.35 | 41.58 | 0.0915 | 0.2231 | 0.0564 |
| 40 | 41.23 | 41.84 | 0.1766 | 0.3796 | 0.0960 |
| 50 | 41.04 | 42.24 | 0.2796 | 0.5527 | 0.1398 |
| 75 | 40.11 | 43.93 | 0.5914 | 1.0187 | 0.2577 |
| 100 | 38.46 | 46.60 | 0.9451 | 1.4483 | 0.3663 |
| 125 | 36.03 | 50.11 | 1.3068 | 1.7913 | 0.4531 |
| 150 | 32.84 | 54.26 | 1.6574 | 2.0497 | 0.5184 |
| 200 | 24.28 | 63.88 | 2.2977 | 2.3854 | 0.6033 |
| 250 | 13.16 | 74.61 | 2.8525 | 2.5775 | 0.6519 |
| 300 | −0.19 | 85.99 | 3.3336 | 2.6943 | 0.6815 |
| 350 | −15.48 | 97.77 | 3.7550 | 2.7696 | 0.7005 |
| 400 | −32.48 | 109.82 | 4.1283 | 2.8206 | 0.7134 |
| 450 | −51.00 | 122.05 | 4.4627 | 2.8565 | 0.7225 |
| 500 | −70.89 | 134.42 | 4.7651 | 2.8828 | 0.7291 |
| 600 | −114.30 | 159.43 | 5.2941 | 2.9176 | 0.7380 |
| 700 | −161.91 | 184.67 | 5.7455 | 2.9390 | 0.7434 |
| 800 | −213.15 | 210.06 | 6.1390 | 2.9531 | 0.7469 |
| 900 | −267.58 | 235.55 | 6.4874 | 2.9628 | 0.7494 |
| 1000 | −324.86 | 261.11 | 6.7999 | 2.9697 | 0.7511 |

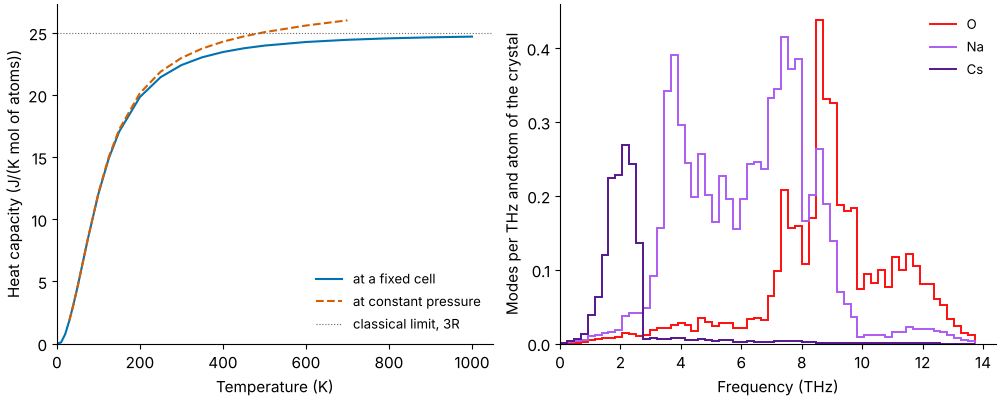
The lattice's heat capacity in S3 (left), and the density of the phonons from which it comes, divided among the elements by their shares of each mode's kinetic energy (right). The curve at constant pressure ends before the strain from warming passes 1.7% in the mean or 3% in one direction.

#### Stiffness

The cell was strained by ±0.6% in each of the six Voigt directions, with shears as engineering strains, and its atoms were relaxed each time. x, y and z are the Cartesian axes in which the conventional cell's unit vectors are a = (1.000, 0.000, 0.003), b = (0.500, 0.866, 0.004), c = (0.083, 0.047, 0.995). Stresses are in GPa, and positive in tension.

| Strain | xx | yy | zz | yz | xz | xy | Energy (meV/atom) | Largest shift (Å) |
| --- | --- | --- | --- | --- | --- | --- | --- | --- |
| +xx | 0.415 | 0.113 | 0.078 | 0.002 | 0.001 | 0.000 | 0.131 | 0.015 |
| −xx | −0.434 | −0.119 | −0.085 | −0.001 | −0.001 | 0.000 | 0.135 | 0.015 |
| +yy | 0.112 | 0.416 | 0.078 | −0.003 | 0.000 | 0.000 | 0.131 | 0.015 |
| −yy | −0.118 | −0.434 | −0.084 | 0.002 | 0.000 | 0.000 | 0.135 | 0.015 |
| +zz | 0.073 | 0.073 | 0.216 | 0.000 | 0.000 | 0.000 | 0.070 | 0.035 |
| −zz | −0.092 | −0.092 | −0.271 | 0.000 | 0.000 | 0.000 | 0.081 | 0.030 |
| +yz | 0.001 | −0.001 | −0.003 | 0.047 | 0.000 | 0.000 | 0.015 | 0.047 |
| −yz | −0.003 | 0.001 | −0.004 | −0.055 | 0.000 | 0.000 | 0.017 | 0.044 |
| +xz | 0.001 | −0.001 | −0.003 | 0.004 | 0.051 | 0.002 | 0.016 | 0.046 |
| −xz | 0.000 | −0.001 | −0.003 | 0.004 | −0.051 | −0.002 | 0.016 | 0.046 |
| +xy | −0.001 | −0.001 | 0.000 | 0.000 | 0.003 | 0.154 | 0.048 | 0.010 |
| −xy | −0.001 | −0.001 | 0.000 | 0.000 | −0.003 | −0.154 | 0.048 | 0.010 |

Each column of the stiffness is the difference between two such stresses over 0.012. So C₁₁ = (0.415 − (−0.434))/0.012 = 70.8 GPa. Making the matrix symmetric and giving it the relaxed structure's symmetry changes no entry by more than 0.2 GPa.

| C (GPa) | xx | yy | zz | yz | xz | xy |
| --- | --- | --- | --- | --- | --- | --- |
| xx | 70.8 | 19.3 | 13.7 | 0.3 | 0.1 | 0.0 |
| yy | 19.3 | 70.8 | 13.7 | −0.2 | 0.0 | 0.0 |
| zz | 13.7 | 13.7 | 40.6 | 0.0 | 0.0 | 0.0 |
| yz | 0.3 | −0.2 | 0.0 | 8.5 | 0.0 | 0.1 |
| xz | 0.1 | 0.0 | 0.0 | 0.0 | 8.5 | 0.4 |
| xy | 0.0 | 0.0 | 0.0 | 0.1 | 0.4 | 25.8 |

Its least eigenvalue is 8.5 GPa, so it resists every strain. Its inverse is the compliance S, and one over the sum of S's upper left nine entries is the static bulk modulus under even pressure, 28.1 GPa.

#### Grüneisen parameters

The force constants were calculated again in each of the twelve strained cells. A mode with eigenvector e and angular frequency ω then has γᵢ = −⟨e|∂D/∂εᵢ|e⟩/(2ω²) = −∂ln ω/∂εᵢ, where D is the dynamical matrix, and its volume parameter is the mean of γ along x, y and z. The optical modes at Γ are these. Each tensor is given the relaxed structure's symmetry, since a supercell can have less. Modes within 0.005 THz share their mean. No separate long-range electric term is added to the phonons, so the splitting of longitudinal from transverse optical modes is missing at Γ and rough near it.

| Mode | THz | Mostly | γ xx | γ yy | γ zz | γ volume |
| --- | --- | --- | --- | --- | --- | --- |
| 4 | 0.74 | Cs 75% | 0.31 | 0.31 | 3.60 | 1.41 |
| 5 | 0.75 | Cs 75% | 0.82 | 0.82 | 2.25 | 1.30 |
| 6 | 1.34 | Cs 69% | 3.04 | 3.04 | 9.86 | 5.31 |
| 7 | 1.40 | Cs 44% | 0.30 | 0.30 | 0.92 | 0.51 |
| 8 | 1.40 | Cs 44% | 0.30 | 0.30 | 0.92 | 0.51 |
| 9 | 2.22 | Na 60% | 0.27 | 0.27 | 0.89 | 0.48 |
| 10 | 2.22 | Na 60% | 0.27 | 0.27 | 0.89 | 0.48 |
| 11 | 2.31 | Na 44% | 0.20 | 0.20 | 1.66 | 0.69 |
| 12 | 3.10 | Na 69% | 0.29 | 0.29 | 0.57 | 0.39 |
| 13 | 3.10 | Na 68% | 0.29 | 0.29 | 0.57 | 0.39 |
| 14 | 3.71 | Na 60% | 0.41 | 0.41 | 1.38 | 0.74 |
| 15 | 3.98 | Na 70% | 0.18 | 0.18 | 0.64 | 0.33 |
| 16 | 3.99 | Na 70% | 0.18 | 0.18 | 0.64 | 0.33 |
| 17 | 4.74 | Na 66% | 0.05 | 0.05 | 0.58 | 0.23 |
| 18 | 4.74 | Na 66% | 0.05 | 0.05 | 0.58 | 0.23 |
| 19 | 5.03 | Na 67% | −0.16 | −0.16 | 0.39 | 0.02 |
| 20 | 5.03 | Na 67% | −0.16 | −0.16 | 0.39 | 0.02 |
| 21 | 5.03 | Na 72% | 0.31 | 0.31 | 1.34 | 0.65 |
| 22 | 6.25 | Na 81% | 0.19 | 0.19 | 1.44 | 0.60 |
| 23 | 6.43 | Na 96% | 1.12 | 1.12 | 0.47 | 0.90 |
| 24 | 6.44 | Na 96% | 1.12 | 1.12 | 0.47 | 0.90 |
| 25 | 6.78 | Na 95% | 1.03 | 1.03 | 0.49 | 0.85 |
| 26 | 6.78 | Na 95% | 1.03 | 1.03 | 0.49 | 0.85 |
| 27 | 7.05 | Na 97% | 1.05 | 1.05 | 0.46 | 0.85 |
| 28 | 7.05 | Na 97% | 1.05 | 1.05 | 0.46 | 0.85 |
| 29 | 7.17 | Na 87% | 0.35 | 0.35 | 1.27 | 0.66 |
| 30 | 7.22 | Na 99% | 1.00 | 1.00 | 0.47 | 0.82 |
| 31 | 7.22 | Na 99% | 1.02 | 1.02 | 0.45 | 0.83 |
| 32 | 7.28 | Na 93% | 0.19 | 0.19 | 1.38 | 0.59 |
| 33 | 7.35 | Na 100% | 0.66 | 0.66 | 0.72 | 0.68 |
| 34 | 7.40 | Na 100% | 0.66 | 0.66 | 0.72 | 0.68 |
| 35 | 7.47 | Na 97% | 0.74 | 0.74 | 0.74 | 0.74 |
| 36 | 7.48 | O 57% | 2.37 | 2.37 | 0.67 | 1.80 |
| 37 | 7.48 | O 58% | 2.36 | 2.36 | 0.68 | 1.80 |
| 38 | 7.49 | O 59% | 2.35 | 2.35 | 0.60 | 1.77 |
| 39 | 7.50 | O 60% | 2.35 | 2.35 | 0.60 | 1.77 |
| 40 | 7.61 | Na 100% | 0.66 | 0.66 | 0.57 | 0.63 |
| 41 | 8.50 | O 73% | 2.69 | 2.69 | 0.41 | 1.93 |
| 42 | 8.50 | O 73% | 2.69 | 2.69 | 0.41 | 1.93 |
| 43 | 8.51 | O 74% | 2.68 | 2.68 | 0.40 | 1.92 |
| 44 | 8.52 | O 74% | 2.68 | 2.68 | 0.40 | 1.92 |
| 45 | 8.54 | O 74% | 2.66 | 2.66 | 0.41 | 1.91 |
| 46 | 8.54 | O 74% | 2.66 | 2.66 | 0.41 | 1.91 |
| 47 | 8.57 | O 74% | 2.54 | 2.54 | 0.57 | 1.88 |
| 48 | 8.59 | O 74% | 2.68 | 2.68 | 0.40 | 1.92 |
| 49 | 9.66 | O 74% | −0.20 | −0.20 | 1.19 | 0.26 |
| 50 | 11.90 | O 94% | 0.54 | 0.54 | 0.66 | 0.58 |
| 51 | 12.26 | O 88% | 0.42 | 0.42 | 0.89 | 0.57 |
| 52 | 12.55 | O 83% | 0.47 | 0.47 | 0.77 | 0.57 |
| 53 | 13.22 | O 78% | 0.23 | 0.23 | 1.29 | 0.58 |
| 54 | 13.56 | O 76% | 0.43 | 0.43 | 0.72 | 0.52 |

Over the whole mesh, with the branches numbered by frequency at each wave vector:

| Branch | Range (THz) | Mean γ | Its standard deviation | Heat capacity at 300 K (k) | Mostly |
| --- | --- | --- | --- | --- | --- |
| 1 | 0.05 to 2.22 | 1.08 | 0.69 | 0.991 | Cs 92% |
| 2 | 0.30 to 2.26 | 1.34 | 0.50 | 0.994 | Cs 93% |
| 3 | 0.42 to 2.30 | 1.22 | 0.56 | 0.992 | Cs 88% |
| 4 | 0.72 to 2.36 | 1.88 | 0.26 | 0.992 | Cs 87% |
| 5 | 0.78 to 2.57 | 1.08 | 0.22 | 0.989 | Cs 92% |
| 6 | 1.12 to 2.65 | 2.20 | 0.56 | 0.988 | Cs 90% |
| 7 | 1.41 to 3.54 | 1.65 | 0.48 | 0.980 | Na 86% |
| 8 | 1.52 to 3.72 | 1.47 | 0.47 | 0.977 | Na 86% |
| 9 | 2.07 to 3.77 | 1.49 | 0.40 | 0.976 | Na 88% |
| 10 | 2.22 to 3.88 | 1.40 | 0.39 | 0.974 | Na 88% |
| 11 | 2.47 to 4.01 | 1.43 | 0.31 | 0.972 | Na 89% |
| 12 | 3.05 to 4.20 | 1.35 | 0.35 | 0.969 | Na 89% |
| 13 | 3.12 to 4.44 | 1.16 | 0.31 | 0.966 | Na 87% |
| 14 | 3.73 to 4.63 | 1.15 | 0.23 | 0.962 | Na 88% |
| 15 | 3.95 to 4.89 | 1.10 | 0.31 | 0.959 | Na 87% |
| 16 | 3.99 to 5.29 | 0.95 | 0.25 | 0.954 | Na 86% |
| 17 | 4.67 to 5.34 | 0.97 | 0.27 | 0.950 | Na 87% |
| 18 | 4.77 to 5.45 | 1.01 | 0.25 | 0.945 | Na 87% |
| 19 | 5.02 to 5.94 | 0.93 | 0.26 | 0.939 | Na 85% |
| 20 | 5.04 to 6.02 | 0.87 | 0.27 | 0.935 | Na 85% |
| 21 | 5.07 to 6.19 | 0.84 | 0.16 | 0.930 | Na 87% |
| 22 | 5.88 to 6.45 | 0.80 | 0.14 | 0.922 | Na 87% |
| 23 | 6.04 to 6.61 | 0.78 | 0.15 | 0.917 | Na 87% |
| 24 | 6.29 to 6.85 | 0.87 | 0.20 | 0.914 | Na 88% |
| 25 | 6.51 to 7.13 | 0.70 | 0.15 | 0.906 | Na 83% |
| 26 | 6.68 to 7.16 | 0.81 | 0.10 | 0.903 | Na 82% |
| 27 | 6.78 to 7.34 | 0.80 | 0.22 | 0.899 | Na 81% |
| 28 | 7.00 to 7.59 | 0.95 | 0.26 | 0.895 | Na 68% |
| 29 | 7.12 to 7.70 | 0.93 | 0.24 | 0.892 | Na 69% |
| 30 | 7.17 to 7.78 | 0.93 | 0.28 | 0.889 | Na 66% |
| 31 | 7.22 to 7.86 | 0.99 | 0.20 | 0.886 | Na 64% |
| 32 | 7.29 to 7.91 | 0.93 | 0.21 | 0.884 | Na 69% |
| 33 | 7.34 to 8.04 | 0.84 | 0.24 | 0.881 | Na 74% |
| 34 | 7.38 to 8.32 | 0.77 | 0.26 | 0.879 | Na 73% |
| 35 | 7.44 to 8.38 | 0.90 | 0.30 | 0.877 | Na 70% |
| 36 | 7.46 to 8.59 | 0.84 | 0.18 | 0.874 | Na 71% |
| 37 | 7.50 to 8.69 | 0.90 | 0.16 | 0.869 | Na 64% |
| 38 | 7.53 to 8.75 | 0.90 | 0.15 | 0.865 | Na 61% |
| 39 | 7.58 to 8.78 | 1.18 | 0.36 | 0.859 | O 53% |
| 40 | 7.68 to 8.92 | 1.43 | 0.31 | 0.855 | O 65% |
| 41 | 8.44 to 8.96 | 1.57 | 0.30 | 0.853 | O 66% |
| 42 | 8.50 to 9.07 | 1.61 | 0.27 | 0.851 | O 67% |
| 43 | 8.51 to 9.21 | 1.60 | 0.32 | 0.849 | O 70% |
| 44 | 8.53 to 9.25 | 1.23 | 0.42 | 0.846 | O 60% |
| 45 | 8.55 to 9.61 | 0.97 | 0.26 | 0.840 | O 77% |
| 46 | 8.55 to 9.67 | 0.99 | 0.26 | 0.838 | O 74% |
| 47 | 8.60 to 9.90 | 0.97 | 0.26 | 0.831 | O 79% |
| 48 | 8.93 to 9.92 | 0.77 | 0.16 | 0.822 | O 82% |
| 49 | 9.71 to 11.51 | 0.82 | 0.14 | 0.802 | O 88% |
| 50 | 10.13 to 11.91 | 0.53 | 0.07 | 0.782 | O 90% |
| 51 | 10.37 to 12.32 | 0.63 | 0.07 | 0.765 | O 87% |
| 52 | 10.59 to 12.68 | 0.68 | 0.04 | 0.750 | O 82% |
| 53 | 10.74 to 13.33 | 0.71 | 0.05 | 0.737 | O 80% |
| 54 | 10.83 to 13.74 | 0.76 | 0.06 | 0.730 | O 80% |

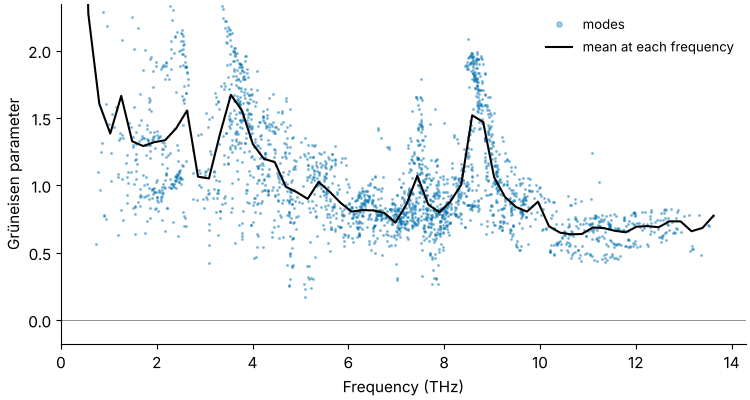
The volume Grüneisen parameters of 2,500 modes of S3 picked at random from the mesh, of which 13 lie outside the plot. A positive one softens as the crystal swells. Modes with a negative one hold 0.0% of the heat capacity at 300 K.

#### Expansion to first order

Warming at a fixed cell builds up a thermal pressure, positive in compression, whose slope with temperature is Σ c·γᵢ/V over the modes, where c is a mode's heat capacity. Letting the cell yield turns that into α = S·Σ c·γ/V. At 300 K, Cv = 2.6943 k per atom and V = 16.696 Å³ per atom, so Cv/V = 2.2280 MPa/K.

| Direction | γ, weighted by heat capacity | Thermal pressure's slope (MPa/K) | α (10⁻⁶/K) |
| --- | --- | --- | --- |
| xx | 1.258 | 2.803 | 27.94 |
| yy | 1.258 | 2.803 | 27.94 |
| zz | 0.726 | 1.617 | 21.07 |
| yz | 0.002 | 0.003 | 0.04 |
| xz | 0.002 | 0.004 | 0.04 |
| xy | 0.000 | 0.000 | 0.00 |

The first three add up to a volume coefficient of 77.0×10⁻⁶/K, and the shears are engineering strains. The tensor's principal values are 21.1, 27.9, 27.9×10⁻⁶/K. Zero-point motion alone swells the static cell by 1.26% in volume. The heat capacity at constant pressure adds T·V·α·C·α, which is 0.0692 k per atom at 300 K.

| T (K) | γ = αBV/Cv | α along a (10⁻⁶/K) | along b | along c | α volume | Volume over the static one (%) | Cp (J/(K mol of atoms)) |
| --- | --- | --- | --- | --- | --- | --- | --- |
| 30 | 1.333 | 2.60 | 2.60 | 3.54 | 8.74 | 1.265 | 1.856 |
| 40 | 1.264 | 4.53 | 4.53 | 5.04 | 14.10 | 1.276 | 3.158 |
| 50 | 1.205 | 6.57 | 6.57 | 6.43 | 19.57 | 1.293 | 4.601 |
| 75 | 1.101 | 11.66 | 11.66 | 9.67 | 32.97 | 1.359 | 8.496 |
| 100 | 1.048 | 16.05 | 16.05 | 12.54 | 44.61 | 1.456 | 12.106 |
| 125 | 1.020 | 19.43 | 19.43 | 14.86 | 53.68 | 1.580 | 15.010 |
| 150 | 1.003 | 21.92 | 21.92 | 16.63 | 60.43 | 1.723 | 17.220 |
| 200 | 0.985 | 25.09 | 25.09 | 18.96 | 69.08 | 2.049 | 20.142 |
| 250 | 0.977 | 26.87 | 26.87 | 20.31 | 73.99 | 2.408 | 21.874 |
| 300 | 0.972 | 27.94 | 27.94 | 21.14 | 76.95 | 2.786 | 22.977 |
| 350 | 0.969 | 28.63 | 28.63 | 21.67 | 78.86 | 3.175 | 23.732 |
| 400 | 0.967 | 29.09 | 29.09 | 22.03 | 80.15 | 3.573 | 24.283 |
| 450 | 0.965 | 29.42 | 29.42 | 22.29 | 81.05 | 3.976 | 24.707 |
| 500 | 0.964 | 29.65 | 29.65 | 22.48 | 81.71 | 4.383 | 25.049 |
| 600 | 0.963 | 29.97 | 29.97 | 22.72 | 82.59 | 5.205 | 25.583 |
| 700 | 0.962 | 30.16 | 30.16 | 22.88 | 83.13 | 6.034 | 26.002 |

Under 30 K the mesh is too coarse for the few modes that count. By 800 K the strain from warming has passed 1.7% in the mean or 3% in one direction, and a theory of first order gives no value.

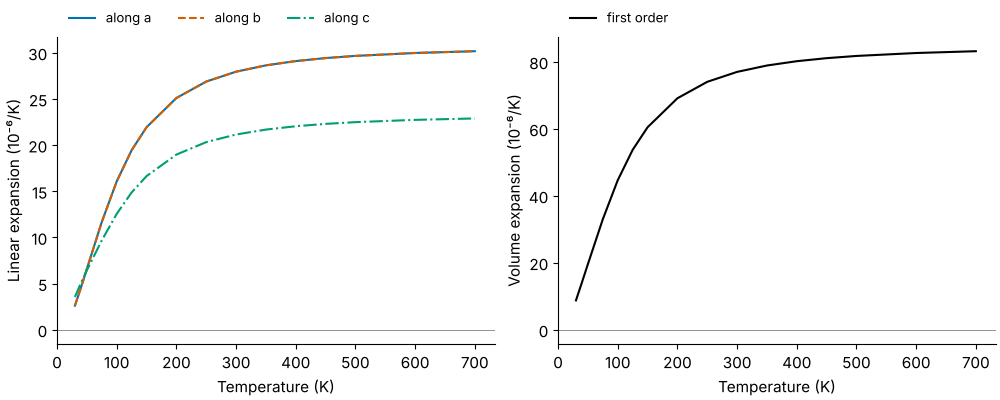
The coefficients of thermal expansion of S3, along the conventional cell's axes to first order (left) and of its volume (right). The first-order curves end before the strain from warming passes 1.7% in the mean or 3% in one direction.

#### The quasi-harmonic approximation over volume

At each of these volumes the cell's shape and the atoms were relaxed in the static potential, and the phonons were calculated again. Energies are in meV per atom, the static one being measured from the static minimum.

| Change (%) | Volume (Å³/atom) | Static energy | Static pressure (GPa) | Lowest mode (THz) | Mean (THz) | Phonons' free energy at 0 K | 300 K | 600 K | 900 K | In the fit |
| --- | --- | --- | --- | --- | --- | --- | --- | --- | --- | --- |
| −3.5 | 16.112 | 2.17 | 1.284 | 0.15 | 6.929 | 42.99 | 3.19 | −108.01 | −258.30 | no |
| −2.0 | 16.362 | 0.66 | 0.667 | 0.05i | 6.812 | 42.26 | 1.67 | −110.82 | −262.44 | no |
| −1.0 | 16.529 | 0.16 | 0.309 | 0.04 | 6.740 | 41.81 | 0.70 | −112.63 | −265.13 | no |
| 0.0 | 16.696 | 0.00 | 0.000 | 0.02 | 6.675 | 41.41 | −0.19 | −114.30 | −267.59 | no |
| 1.0 | 16.863 | 0.14 | −0.253 | 0.15i | 6.622 | 41.08 | −0.92 | −115.66 | −269.61 | no |
| 2.0 | 17.030 | 0.51 | −0.472 | 0.09i | 6.577 | 40.80 | −1.50 | −116.73 | −271.18 | no |
| 3.5 | 17.281 | 1.44 | −0.657 | 0.25i | 6.532 | 40.52 | −2.20 | −118.05 | −273.14 | no |
| 5.0 | 17.531 | 2.43 | −0.573 | 0.29i | 6.545 | 40.60 | −2.06 | −117.79 | −272.75 | no |
| 7.0 | 17.865 | 3.15 | −0.190 | 0.20i | 6.626 | 41.10 | −0.88 | −115.58 | −269.48 | no |
| 9.5 | 18.282 | 3.66 | −0.294 | 0.16i | 6.600 | 40.94 | −1.29 | −116.35 | −270.63 | no |

Modes that are imaginary or under 0.1 THz are left out of the sums, and take their entropy with them. So the fit uses the longest run of volumes round the static one in which a real lowest mode keeps a third of its frequency, the share that is left out changes by under 0.05%, the cell relaxed, and the results lie on smooth curves.

Fewer than five volumes remain, or the least free energy lies outside them even at 0 K, so this route gives no value.

#### Error bars

The first-order calculation was repeated with a supercell of 828 atoms, a mesh of 14×14×2 and strains of ±1.0%. Its lowest mode is 0.24 THz. At 300 K the two runs give the following.

| Run | α along a (10⁻⁶/K) | along b | along c | α volume | γ = αBV/Cv | Static B (GPa) | Cp (J/(K mol of atoms)) | Entropy (J/(K mol of atoms)) |
| --- | --- | --- | --- | --- | --- | --- | --- | --- |
| Main | 27.94 | 27.94 | 21.14 | 76.95 | 0.97 | 28.13 | 22.98 | 27.72 |
| Repeated | 28.13 | 28.13 | 19.80 | 75.98 | 0.96 | 28.27 | 22.97 | 27.73 |

The potential was tested against r²SCAN+rVV10 in a cell of 18 atoms of S3, at rest and with every atom moved at random by about 0.06 Å along each axis, one way and then the opposite way. The part of the forces that changes sign is harmonic, and the part that keeps its sign is anharmonic.

| Part | DFT's rms force (eV/Å) | The potential's over DFT's, by least squares | Rms miss |
| --- | --- | --- | --- |
| Harmonic | 0.2799 | 0.99 | 3% |
| Anharmonic | 0.0550 | 0.94 | 12% |

Scaling each set of constants to match DFT gives a further row. The expansion goes as the cubic constants over the square of the harmonic ones, γ as their plain ratio, B as the harmonic ones, and the entropy as −1.5R times their logarithm.

| Value | Source | Arithmetic | Change |
| --- | --- | --- | --- |
| Volume expansion, first order (10⁻⁶/K) | supercell, mesh and strain | 75.98 − 76.95 | −0.97 |
| Volume expansion, first order (10⁻⁶/K) | the overall force ratio to DFT | 76.95 × (0.99²/0.94 − 1) | 3.28 |
| Grüneisen parameter, αBV/Cv | supercell, mesh and strain | 0.96 − 0.97 | −0.01 |
| Grüneisen parameter, αBV/Cv | the overall force ratio to DFT | 0.97 × (0.99/0.94 − 1) | 0.05 |
| Cp (J/(K mol of atoms)) | supercell, mesh and strain | 22.97 − 22.98 | −0.01 |
| Cp (J/(K mol of atoms)) | the expansion's bar | 2 × 3.42/76.95 × 0.58, which is Cp − Cv | 0.05 |
| Vibrational entropy (J/(K mol of atoms)) | supercell, mesh and strain | 27.73 − 27.72 | 0.01 |
| Vibrational entropy (J/(K mol of atoms)) | the overall force ratio to DFT | 1.5R × ln 0.99 | −0.13 |
| Static bulk modulus (GPa) | supercell, mesh and strain | 28.27 − 28.13 | 0.14 |
| Static bulk modulus (GPa) | the overall force ratio to DFT | 28.13 × (1/0.99 − 1) | 0.28 |

A value's bar is the root of the sum of the squares of its changes, and at least one in the last place that is printed.

### The polymorph's values

| At 300 K | Value | Error bar | The bar covers |
| --- | --- | --- | --- |
| Volume expansion, first order (10⁻⁶/K) | 77.0 | ±3.4 | supercell, mesh and strain; the overall force ratio to DFT |
| Grüneisen parameter, αBV/Cv | 0.97 | ±0.05 | supercell, mesh and strain; the overall force ratio to DFT |
| Cp (J/(K mol of atoms)) | 22.98 | ±0.05 | supercell, mesh and strain; the expansion's bar |
| Vibrational entropy (J/(K mol of atoms)) | 27.72 | ±0.13 | supercell, mesh and strain; the overall force ratio to DFT |
| Static bulk modulus (GPa) | 28.1 | ±0.3 | supercell, mesh and strain; the overall force ratio to DFT |
| Cp (J/(g K)) | 0.699 | ±0.002 | supercell, mesh and strain; the expansion's bar |
| Debye temperature of the hot limit, from the mean square frequency (K) | 450 | not calculated | nothing |

The linear expansion of S3 at 300 K, to first order and in 10⁻⁶/K, is:

| Run | Along a | Along b | Along c | Least principal value | Middle | Greatest |
| --- | --- | --- | --- | --- | --- | --- |
| Main | 27.9 | 27.9 | 21.1 | 21.1 | 27.9 | 27.9 |
| Repeated with other settings | 28.1 | 28.1 | 19.8 | 19.7 | 28.1 | 28.1 |

As a test, six supercells were drawn from the harmonic phonons' own distribution of displacements, with zero-point motion. This is the rms force that the harmonic constants miss in them, as a share of the whole, at the first of 100, 300 and 600 K where it passes 40%. The test's supercell is smaller than the phonons', and has harmonic constants of its own. A large share need not shift an element's mean frequency much.

| T (K) | All atoms of S3 | O | Na | Cs |
| --- | --- | --- | --- | --- |
| 600 | 46% | 47% | 45% | 39% |

No bar covers anharmonicity beyond the quasi-harmonic level or the functional's error. The test against DFT enters only as overall ratios of the forces in a fixed cell, and strains nothing, so the potential's error can be far over these bars, most of all in the bulk modulus. For S3 the route over volume gave too little to compare with, so the expansion's bar lacks the two theories' difference, which may be its largest part. With the force constants interpolated between the supercell's own wave vectors, S3 has imaginary modes down to 0.26i THz, which are left out of any sum that meets them. At q = (0, 0, 1/2) in the conventional cell's reciprocal axes, interpolation gives 0.26i THz, and a supercell that holds that wave vector gives 0.25 THz. So that mode is an artefact of the interpolation. In S3 46% of the rms force at 600 K isn't harmonic, so its values at that temperature and above are rough. No separate long-range electric term is added to the phonons, so the splitting of longitudinal from transverse optical modes is missing at Γ and rough near it. Values above room temperature assume that the phase survives.

## Thermal conductivity of the lattice of polymorph S3

The phonons here are calculated in the learned interatomic potential that was used for the structure search.

Phonons carry heat in two ways. Each mode travels as a particle until it is scattered, which gives κ = Σ c·v·v·τ/V from its heat capacity c, group velocity v and lifetime τ. Where branches lie closer together than their widths, heat also passes between them like a wave. That second part, the coherence, comes from the terms of the Green–Kubo formula that join two different branches at one wave vector, each weighted by a Lorentzian of their difference in frequency with the sum of their widths. It is negligible in simple crystals, but its share grows with temperature, and it can dominate in large or soft cells. Both need the modes' widths, and so the cubic part of the energy.

### Polymorph S3

The structure (18 atoms in the primitive cell) is at rest in the potential, and its harmonic constants come from a supercell of 1962 atoms.

#### How anharmonic it is

Six supercells were drawn at each temperature from the harmonic phonons' own distribution of displacements, with zero-point motion and without modes under 0.3 THz. The measure is the rms of the force that the harmonic constants miss, over the rms of the whole force. The test's supercell is smaller than the phonons', and has harmonic constants of its own. Perturbation theory is taken here to be rough where that passes 0.4.

| T (K) | All atoms | O | Na | Cs |
| --- | --- | --- | --- | --- |
| 100 | 0.214 | 0.205 | 0.223 | 0.216 |
| 300 | 0.309 | 0.311 | 0.310 | 0.287 |
| 600 | 0.456 | 0.468 | 0.454 | 0.389 |

#### Third-order force constants

Each atom of the primitive cell was moved by ±0.03 Å along each axis, together with each atom within 5.63 Å of it, in a supercell of 216 atoms. That took 28,584 supercells. From the force F on a third atom, Φ = −[F(+,+) − F(+,−) − F(−,+) + F(−,−)]/(4h²), where h is the step. The constants were kept for the 17,994 ordered sets of three atoms, the first in the primitive cell, that all lie within that range of one another. They should not depend on the order of the three, and averaging over the orders changed them by 1.92%. They should also sum to zero over any one atom, since moving the whole crystal costs nothing. The cut-off breaks that rule slightly, and restoring it changed them by 1.49%.

#### Widths

A mode decays into two others, or merges with one, at a rate given by the golden rule, and its width is that rate over 2π. The sum runs over a mesh of 432 wave vectors, of which 49 are distinct, with tetrahedra for the conservation of energy. Natural isotopes add a width that doesn't depend on temperature. Widths here are full widths in THz, and a lifetime is τ = 1/(2π × width). These are the optical modes at Γ. The rule fails for a mode that is wider than its frequency, and overstates the isotopes' width in a flat branch. Modes within 0.005 THz, as those are that symmetry makes equal, share their mean width. No separate long-range electric term is added to the phonons, so the splitting of longitudinal from transverse optical modes is missing at Γ and rough near it.

| Mode | THz | Width at 100 K | 300 K | 600 K | From isotopes | Lifetime at 300 K (ps) |
| --- | --- | --- | --- | --- | --- | --- |
| 4 | 0.74 | 0.0009 | 0.0043 | 0.0090 | 0.0000 | 37.2 |
| 5 | 0.75 | 0.0008 | 0.0038 | 0.0081 | 0.0000 | 42.0 |
| 6 | 1.34 | 0.0025 | 0.0107 | 0.0226 | 0.0000 | 14.9 |
| 7 | 1.40 | 0.0021 | 0.0115 | 0.0249 | 0.0000 | 13.8 |
| 8 | 1.40 | 0.0021 | 0.0115 | 0.0249 | 0.0000 | 13.8 |
| 9 | 2.22 | 0.0054 | 0.0302 | 0.0652 | 0.0000 | 5.27 |
| 10 | 2.22 | 0.0054 | 0.0302 | 0.0652 | 0.0000 | 5.27 |
| 11 | 2.31 | 0.0049 | 0.0278 | 0.0604 | 0.0000 | 5.73 |
| 12 | 3.10 | 0.0116 | 0.0549 | 0.1166 | 0.0000 | 2.90 |
| 13 | 3.10 | 0.0116 | 0.0549 | 0.1166 | 0.0000 | 2.90 |
| 14 | 3.71 | 0.0193 | 0.0913 | 0.1943 | 0.0000 | 1.74 |
| 15 | 3.98 | 0.0236 | 0.0934 | 0.1940 | 0.0000 | 1.70 |
| 16 | 3.98 | 0.0236 | 0.0934 | 0.1940 | 0.0000 | 1.70 |
| 17 | 4.74 | 0.0336 | 0.1260 | 0.2593 | 0.0000 | 1.26 |
| 18 | 4.74 | 0.0336 | 0.1260 | 0.2593 | 0.0000 | 1.26 |
| 19 | 5.03 | 0.0198 | 0.0751 | 0.1547 | 0.0000 | 2.12 |
| 20 | 5.03 | 0.0198 | 0.0751 | 0.1547 | 0.0000 | 2.12 |
| 21 | 5.03 | 0.0400 | 0.1724 | 0.3608 | 0.0000 | 0.923 |
| 22 | 6.25 | 0.0430 | 0.1560 | 0.3206 | 0.0000 | 1.02 |
| 23 | 6.43 | 0.0296 | 0.1085 | 0.2241 | 0.0000 | 1.47 |
| 24 | 6.43 | 0.0296 | 0.1085 | 0.2241 | 0.0000 | 1.47 |
| 25 | 6.78 | 0.0374 | 0.1293 | 0.2653 | 0.0000 | 1.23 |
| 26 | 6.78 | 0.0374 | 0.1293 | 0.2653 | 0.0000 | 1.23 |
| 27 | 7.05 | 0.0528 | 0.1681 | 0.3415 | 0.0000 | 0.946 |
| 28 | 7.05 | 0.0528 | 0.1681 | 0.3415 | 0.0000 | 0.946 |
| 29 | 7.17 | 0.0978 | 0.3119 | 0.6322 | 0.0000 | 0.510 |
| 30 | 7.22 | 0.0561 | 0.1768 | 0.3588 | 0.0000 | 0.900 |
| 31 | 7.22 | 0.0562 | 0.1792 | 0.3642 | 0.0000 | 0.888 |
| 32 | 7.28 | 0.0632 | 0.2128 | 0.4342 | 0.0000 | 0.748 |
| 33 | 7.35 | 0.0634 | 0.2058 | 0.4189 | 0.0000 | 0.773 |
| 34 | 7.40 | 0.0570 | 0.1876 | 0.3824 | 0.0000 | 0.848 |
| 35 | 7.47 | 0.0709 | 0.2165 | 0.4366 | 0.0001 | 0.735 |
| 36 | 7.48 | 0.1745 | 0.5295 | 1.0655 | 0.0015 | 0.300 |
| 37 | 7.48 | 0.2015 | 0.6143 | 1.2366 | 0.0015 | 0.258 |
| 38 | 7.50 | 0.1997 | 0.5953 | 1.1952 | 0.0013 | 0.267 |
| 39 | 7.50 | 0.1997 | 0.5953 | 1.1952 | 0.0013 | 0.267 |
| 40 | 7.61 | 0.0829 | 0.2302 | 0.4588 | 0.0000 | 0.691 |
| 41 | 8.50 | 0.2244 | 0.6311 | 1.2636 | 0.0026 | 0.251 |
| 42 | 8.50 | 0.2244 | 0.6311 | 1.2636 | 0.0026 | 0.251 |
| 43 | 8.52 | 0.2502 | 0.6844 | 1.3644 | 0.0029 | 0.232 |
| 44 | 8.52 | 0.2502 | 0.6844 | 1.3644 | 0.0029 | 0.232 |
| 45 | 8.54 | 0.3594 | 0.9262 | 1.8295 | 0.0018 | 0.172 |
| 46 | 8.54 | 0.3594 | 0.9262 | 1.8295 | 0.0018 | 0.172 |
| 47 | 8.57 | 0.4149 | 1.0489 | 2.0655 | 0.0025 | 0.151 |
| 48 | 8.59 | 0.2965 | 0.7681 | 1.5184 | 0.0020 | 0.207 |
| 49 | 9.66 | 0.3246 | 0.8234 | 1.6183 | 0.0008 | 0.193 |
| 50 | 11.90 | 0.4767 | 1.0567 | 2.0309 | 0.0005 | 0.151 |
| 51 | 12.26 | 0.4577 | 0.9686 | 1.8485 | 0.0011 | 0.164 |
| 52 | 12.55 | 0.7528 | 1.5857 | 3.0220 | 0.0013 | 0.100 |
| 53 | 13.22 | 0.4706 | 0.9563 | 1.8108 | 0.0004 | 0.166 |
| 54 | 13.56 | 0.3368 | 0.6719 | 1.2680 | 0.0003 | 0.237 |

Over the whole mesh at 300 K, with the branches numbered by frequency and the means weighted by heat capacity:

| Branch | Mean THz | Heat capacity (kJ/(m³ K)) | Mean speed (km/s) | Mean width (THz) | Particle conductivity (mW/(m K)) |
| --- | --- | --- | --- | --- | --- |
| 1 | 1.66 | 45.3 | 0.919 | 0.0241 | 212.5 |
| 2 | 1.68 | 45.5 | 0.921 | 0.0247 | 208.2 |
| 3 | 1.86 | 45.5 | 0.899 | 0.0255 | 166.6 |
| 4 | 1.94 | 45.6 | 0.939 | 0.0248 | 171.1 |
| 5 | 2.22 | 45.4 | 0.840 | 0.0363 | 158.1 |
| 6 | 2.36 | 45.4 | 0.812 | 0.0398 | 125.5 |
| 7 | 3.01 | 45.0 | 1.255 | 0.1611 | 91.2 |
| 8 | 3.25 | 44.9 | 1.195 | 0.1819 | 92.0 |
| 9 | 3.37 | 44.8 | 1.025 | 0.1984 | 41.0 |
| 10 | 3.50 | 44.7 | 1.011 | 0.2036 | 44.3 |
| 11 | 3.67 | 44.6 | 0.969 | 0.2191 | 45.8 |
| 12 | 3.81 | 44.5 | 1.034 | 0.2176 | 17.9 |
| 13 | 4.04 | 44.4 | 1.103 | 0.2133 | 33.8 |
| 14 | 4.26 | 44.2 | 0.873 | 0.2313 | 14.4 |
| 15 | 4.42 | 44.1 | 1.110 | 0.2246 | 23.9 |
| 16 | 4.73 | 43.8 | 1.102 | 0.2566 | 22.7 |
| 17 | 4.92 | 43.6 | 1.241 | 0.2705 | 19.9 |
| 18 | 5.14 | 43.4 | 0.918 | 0.3171 | 7.7 |
| 19 | 5.45 | 43.1 | 0.813 | 0.2394 | 13.3 |
| 20 | 5.60 | 43.0 | 0.786 | 0.2085 | 9.1 |
| 21 | 5.87 | 42.7 | 0.846 | 0.1857 | 13.4 |
| 22 | 6.19 | 42.4 | 0.677 | 0.1555 | 7.9 |
| 23 | 6.39 | 42.1 | 0.712 | 0.1315 | 11.2 |
| 24 | 6.53 | 42.0 | 0.719 | 0.1508 | 11.5 |
| 25 | 6.83 | 41.6 | 0.716 | 0.1441 | 10.6 |
| 26 | 6.96 | 41.5 | 0.450 | 0.1742 | 3.8 |
| 27 | 7.09 | 41.3 | 0.562 | 0.2212 | 4.9 |
| 28 | 7.26 | 41.1 | 0.458 | 0.2774 | 2.9 |
| 29 | 7.37 | 41.0 | 0.499 | 0.2990 | 2.8 |
| 30 | 7.47 | 40.8 | 0.455 | 0.3006 | 2.6 |
| 31 | 7.57 | 40.7 | 0.663 | 0.3296 | 4.2 |
| 32 | 7.66 | 40.6 | 0.471 | 0.3243 | 2.3 |
| 33 | 7.74 | 40.5 | 0.527 | 0.2713 | 2.9 |
| 34 | 7.82 | 40.4 | 0.592 | 0.2672 | 4.0 |
| 35 | 7.90 | 40.3 | 0.818 | 0.3101 | 6.3 |
| 36 | 8.00 | 40.1 | 0.796 | 0.3058 | 5.7 |
| 37 | 8.16 | 39.9 | 0.861 | 0.3610 | 6.4 |
| 38 | 8.29 | 39.8 | 0.739 | 0.3992 | 6.0 |
| 39 | 8.50 | 39.5 | 0.673 | 0.4998 | 3.0 |
| 40 | 8.62 | 39.3 | 0.616 | 0.5890 | 2.2 |
| 41 | 8.71 | 39.2 | 0.555 | 0.5995 | 1.5 |
| 42 | 8.76 | 39.1 | 0.496 | 0.5870 | 1.3 |
| 43 | 8.83 | 39.0 | 0.526 | 0.5893 | 1.4 |
| 44 | 8.93 | 38.9 | 0.579 | 0.5586 | 2.3 |
| 45 | 9.11 | 38.6 | 0.675 | 0.5359 | 2.5 |
| 46 | 9.18 | 38.5 | 0.673 | 0.5421 | 2.5 |
| 47 | 9.40 | 38.2 | 0.813 | 0.6697 | 2.8 |
| 48 | 9.69 | 37.7 | 0.959 | 0.7708 | 3.4 |
| 49 | 10.27 | 36.8 | 1.810 | 0.7559 | 13.2 |
| 50 | 10.85 | 35.9 | 1.317 | 0.6121 | 6.4 |
| 51 | 11.33 | 35.2 | 1.485 | 0.7284 | 6.5 |
| 52 | 11.75 | 34.5 | 1.554 | 0.8031 | 6.9 |
| 53 | 12.11 | 33.9 | 1.783 | 0.9169 | 8.8 |
| 54 | 12.31 | 33.5 | 1.965 | 0.9336 | 10.1 |

The heat capacity comes to 2.23 MJ/(m³ K), and the last column to 1.70 W/(m K). The mean mode moves at 0.88 km/s and has a width of 0.33 THz, against a mean spacing between branches of 13.74/54 = 0.25 THz. Weighted by the particle conductivity, the median speed is 1.90 km/s, the median lifetime 7.1 ps and the median mean free path 12 nm.

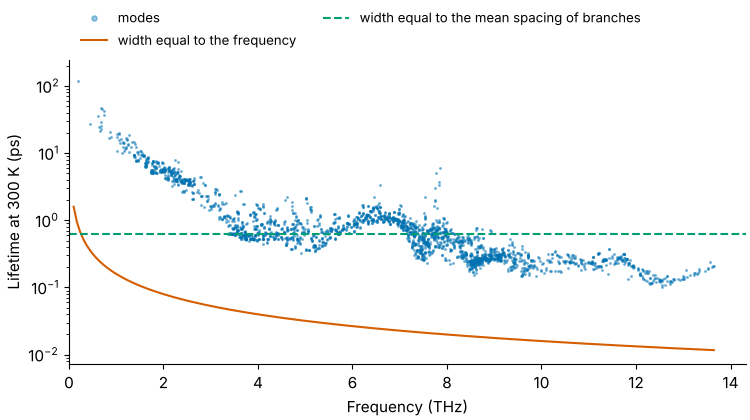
The lifetimes at 300 K of 2,500 modes of S3, picked at random from the mesh's distinct wave vectors. Modes below the dashed line overlap their neighbours, as do some above it where branches crowd. Below the solid line a mode would hardly oscillate, and none of those drawn lies there.

#### The conductivity

Conductivities are in W/(m K). x, y and z are the Cartesian axes in which the conventional cell's unit vectors are a = (1.000, 0.000, 0.003), b = (0.500, 0.866, 0.004), c = (0.083, 0.047, 0.995).

| T (K) | xx | yy | zz | yz | xz | xy | Mean as particles | Mean between branches | Mean in total | Width ÷ frequency, capped at 100%, mean by heat capacity |
| --- | --- | --- | --- | --- | --- | --- | --- | --- | --- | --- |
| 50 | 42.257 | 42.257 | 2.631 | 0.115 | 0.118 | 0.000 | 29.023 | 0.025 | 29.048 | 0.2% |
| 100 | 11.214 | 11.214 | 0.807 | 0.030 | 0.031 | 0.000 | 7.552 | 0.193 | 7.745 | 1.1% |
| 150 | 6.207 | 6.207 | 0.618 | 0.016 | 0.017 | 0.000 | 3.987 | 0.358 | 4.344 | 2.0% |
| 200 | 4.491 | 4.491 | 0.609 | 0.011 | 0.012 | 0.000 | 2.728 | 0.468 | 3.197 | 2.9% |
| 300 | 3.109 | 3.109 | 0.649 | 0.007 | 0.007 | 0.000 | 1.703 | 0.586 | 2.289 | 4.6% |
| 400 | 2.491 | 2.491 | 0.683 | 0.005 | 0.005 | 0.000 | 1.249 | 0.639 | 1.888 | 6.2% |
| 500 | 2.129 | 2.129 | 0.702 | 0.004 | 0.004 | 0.000 | 0.989 | 0.664 | 1.653 | 7.8% |
| 600 | 1.885 | 1.885 | 0.712 | 0.003 | 0.003 | 0.000 | 0.820 | 0.674 | 1.494 | 9.4% |
| 750 | 1.635 | 1.635 | 0.715 | 0.003 | 0.003 | 0.000 | 0.653 | 0.676 | 1.328 | 11.8% |
| 900 | 1.460 | 1.460 | 0.710 | 0.002 | 0.002 | 0.000 | 0.543 | 0.668 | 1.210 | 14.2% |

At 300 K the principal values are 0.649, 3.11 and 3.11, and the terms between branches give 26% of the mean. From 300 to 600 K the mean goes as T to the power −0.62, where particles with a classical heat capacity would give −1. The value at 50 K hangs on few modes, and is the least sure.

With the heat capacity C, the mean conductivity gives the diffusivity κ/C, which sets how fast a change of temperature spreads, and the effusivity √(κC), which sets how much heat a surface takes up.

| T (K) | κ (W/(m K)) | C (MJ/(m³ K)) | Diffusivity (mm²/s) | Effusivity (W √s/(m² K)) |
| --- | --- | --- | --- | --- |
| 100 | 7.74 | 1.20 | 6.47 | 3050 |
| 300 | 2.29 | 2.23 | 1.03 | 2260 |
| 600 | 1.49 | 2.41 | 0.619 | 1900 |

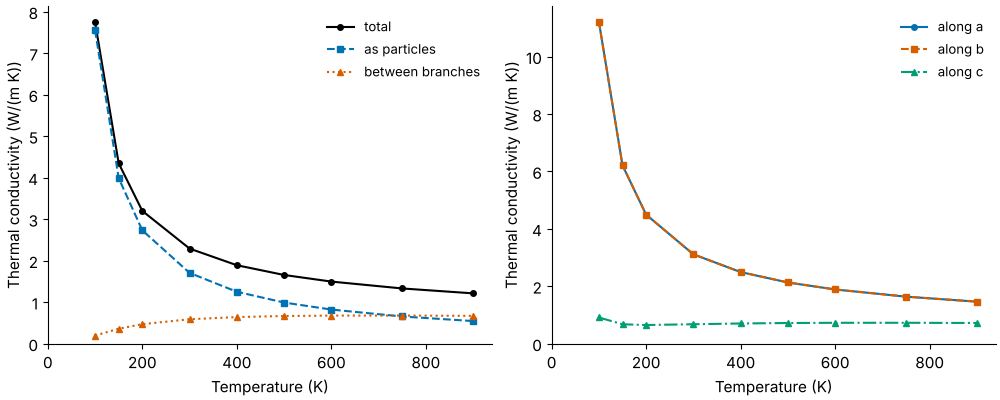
The lattice's thermal conductivity of S3, from the first run (on a mesh, with Lorentzian lines), as the mean over directions with its two parts (left), and in total along the conventional cell's axes (right).

#### Which phonons carry it

| Frequency (THz) | Particle conductivity at 300 K (mW/(m K)) |
| --- | --- |
| 0.00 to 0.68 | 226.2 |
| 0.68 to 1.36 | 359.8 |
| 1.36 to 2.05 | 444.6 |
| 2.05 to 2.73 | 147.1 |
| 2.73 to 3.41 | 143.5 |
| 3.41 to 4.09 | 84.2 |
| 4.09 to 4.78 | 63.1 |
| 4.78 to 5.46 | 33.9 |
| 5.46 to 6.14 | 33.6 |
| 6.14 to 6.82 | 32.7 |
| 6.82 to 7.51 | 22.6 |
| 7.51 to 8.19 | 30.0 |
| 8.19 to 8.87 | 16.4 |
| 8.87 to 9.55 | 9.2 |
| 9.55 to 10.24 | 8.0 |
| 10.24 to 10.92 | 14.0 |
| 10.92 to 11.60 | 14.2 |
| 11.60 to 12.28 | 14.9 |
| 12.28 to 12.97 | 3.0 |
| 12.97 to 13.65 | 2.1 |

| Mean free path up to (nm) | Share of the particle conductivity |
| --- | --- |
| 0.24 | 0.8% |
| 0.48 | 4.2% |
| 0.96 | 10.9% |
| 1.9 | 17.7% |
| 3.9 | 25.9% |
| 7.7 | 40.2% |
| 15 | 60.0% |
| 31 | 77.0% |
| 62 | 89.9% |

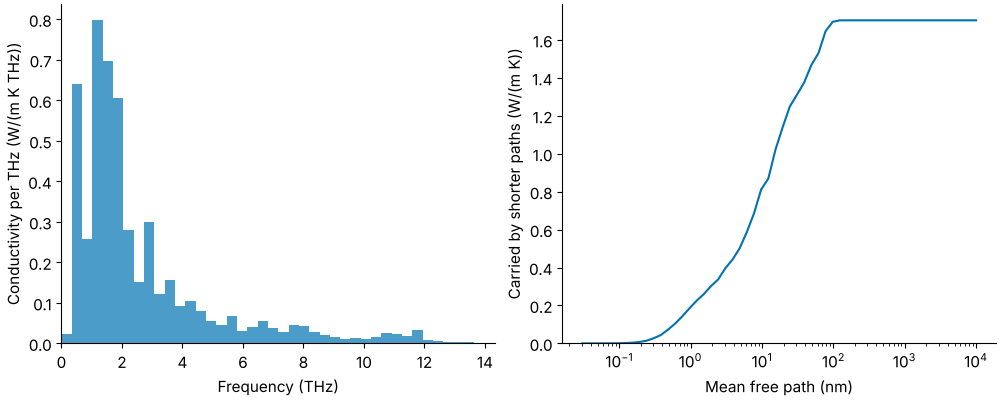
Which phonons of S3 carry the particle part of the conductivity at 300 K, by frequency (left) and accumulated over mean free path (right). Half of it comes from under 1.8 THz, and half from paths shorter than 12 nm.

Walls a distance L apart add a rate of about v/L to each mode. This is the mean conductivity with them, taking the terms between branches as unchanged, beside that of an isotopically pure crystal.

| T (K) | Large crystal | L = 10 nm | L = 30 nm | L = 100 nm | L = 1,000 nm | No isotopes |
| --- | --- | --- | --- | --- | --- | --- |
| 100 | 7.74 | 1.62 | 2.83 | 4.54 | 7.03 | 7.75 |
| 300 | 2.29 | 1.45 | 1.77 | 2.04 | 2.26 | 2.29 |
| 600 | 1.49 | 1.20 | 1.34 | 1.43 | 1.49 | 1.49 |

#### Convergence

At 300 K, as means over directions in W/(m K):

| Run | Wave vectors | Range of the constants (Å) | As particles | Between branches | Total |
| --- | --- | --- | --- | --- | --- |
| Main | 432 | 5.63 | 1.703 | 0.586 | 2.289 |
| Coarser mesh | 243 | 5.63 | 1.616 | 0.604 | 2.220 |
| Coarser mesh and shorter range | 243 | 4.66 | 1.657 | 0.604 | 2.261 |

The bar below also uses the test against r²SCAN+rVV10 that was made for the thermal expansion, in which the potential's harmonic forces were 0.99 times DFT's, and its anharmonic ones 0.94 times.

The runs' differences give an error bar on the mean at 300 K. Where the finer mesh gives more, what a mesh misses is taken to go as its spacing. The particle part goes as the harmonic constants to the power 3.5, over the square of the cubic ones, and the coherence roughly as the root of the harmonic ones. Scaling each set to match DFT's forces gives the last two rows.

| Source | Arithmetic | Change (W/(m K)) |
| --- | --- | --- |
| Mesh, carried on to an endless one | (2.289 − 2.220)/(∛(432/243) − 1) | 0.326 |
| Range of the constants | 2.261 − 2.220 | 0.041 |
| The potential against DFT, in the particle part | 1.703 × (0.94²/0.99^3.5 − 1) | −0.144 |
| The potential against DFT, in the coherence | 0.586 × (1/√0.99 − 1) | 0.003 |

The root of the sum of their squares is 0.359 W/(m K).

A finite mesh misses the longest sound waves, and relaxation times treat collisions that keep the crystal momentum as if they resisted the flow. Both tend to make the value too low, and leaving out four-phonon scattering and defects makes it too high.

### The polymorph's values

At 300 K the mean is 2.3 ± 0.4 W/(m K). That bar is the mean's alone, and covers the mesh and the range of the third-order constants, and the potential's difference from DFT. It doesn't cover the harmonic supercell's size, four-phonon scattering, the shift of frequencies with temperature or defects, which may matter more.

At 300 K S3 conducts 3.11, 3.11 and 0.674 W/(m K) along its conventional axes a, b and c. Half of its particle part comes from mean free paths under 12 nm, and grains of 30 nm would bring the mean down to 1.77 W/(m K).

With the force constants interpolated between the supercell's own wave vectors, S3 has imaginary modes down to 0.26i THz, which are left out of any sum that meets them. At q = (0, 0, 1/2) in the conventional cell's reciprocal axes, interpolation gives 0.26i THz, and a supercell that holds that wave vector gives 0.25 THz. So that mode is an artefact of the interpolation. In S3 46% of the rms force at 600 K isn't harmonic, so its values at that temperature and above are rough. No separate long-range electric term is added to the phonons, so the splitting of longitudinal from transverse optical modes is missing at Γ and rough near it. The values are for a perfect crystal, and assume that the phase survives at each temperature.



## Inelastic neutron scattering of polymorph S3

The phonons here are calculated in the learned interatomic potential that was used for the structure search.

A neutron that creates a phonon loses that phonon's energy, so the scattering at each momentum transfer Q maps the spectrum. For one mode of angular frequency ω and eigenvector e, the strength is |Σ b·exp(−Q·U·Q/2)·(Q·e)/√m|²·(n + 1)·ħ/(2ω). Σ runs over the primitive cell's N atoms, b is the natural element's coherent scattering length in pymatgen's table, U the atom's mean square displacement, m its mass and n the mode's occupation. The dynamical matrix is taken at Q with the atoms' positions in its phases, so e already holds the phase factor through which the atoms interfere. S(Q, E) is the sum of the strengths in an energy bin, averaged over the directions of Q, and divided by N and by the bin's width. Modes under 0.1 THz are left out.

### Polymorph S3

The phonons are the learned potential's, from a supercell of 1962 atoms. In each of 40 shells of Q, 0.25 1/Å thick, 100 vectors were drawn at random. The table gives S(Q, E) in thousandths of fm² per meV and atom, averaged over ranges of Q in 1/Å. Empty rows are skipped. Below the optical modes the scattering comes from few of the vectors, and is the least sure. Warming fills the low modes, but its thermal factor also weakens every one-phonon line, so the warm spectrum can lie under the cold one at high energies.

| Energy (meV) | 20 K, Q 0 to 2 | 20 K, Q 2 to 4 | 20 K, Q 4 to 6 | 20 K, Q 6 to 8 | 20 K, Q 8 to 10 | 300 K, Q 2 to 10 |
| --- | --- | --- | --- | --- | --- | --- |
| 0.0 to 1.5 | 1.1 | 0.8 | 1.6 | 1.7 | 73.4 | 128.6 |
| 1.5 to 3.0 | 1.1 | 4.8 | 14.6 | 5.6 | 50.3 | 98.1 |
| 3.0 to 4.4 | 1.0 | 11.1 | 16.6 | 22.9 | 67.0 | 112.3 |
| 4.4 to 5.9 | 1.0 | 15.4 | 27.4 | 49.4 | 83.1 | 133.8 |
| 5.9 to 7.4 | 1.4 | 14.7 | 38.7 | 56.7 | 102.2 | 126.1 |
| 7.4 to 8.9 | 1.4 | 18.3 | 44.0 | 75.5 | 121.1 | 132.7 |
| 8.9 to 10.3 | 1.6 | 20.6 | 44.7 | 70.7 | 125.4 | 120.7 |
| 10.3 to 11.8 | 0.8 | 11.8 | 24.3 | 37.6 | 58.0 | 58.2 |
| 11.8 to 13.3 | 0.8 | 8.8 | 27.9 | 33.6 | 68.8 | 59.4 |
| 13.3 to 14.8 | 0.6 | 19.4 | 43.8 | 83.3 | 124.1 | 101.7 |
| 14.8 to 16.2 | 0.8 | 31.2 | 69.5 | 120.0 | 156.5 | 133.2 |
| 16.2 to 17.7 | 0.9 | 21.6 | 47.9 | 71.6 | 126.4 | 88.1 |
| 17.7 to 19.2 | 0.6 | 15.3 | 34.9 | 60.1 | 86.2 | 61.4 |
| 19.2 to 20.7 | 1.1 | 17.6 | 43.9 | 72.7 | 94.1 | 68.9 |
| 20.7 to 22.2 | 1.0 | 13.0 | 32.4 | 44.2 | 71.4 | 45.9 |
| 22.2 to 23.6 | 1.0 | 11.5 | 29.9 | 47.2 | 61.4 | 41.7 |
| 23.6 to 25.1 | 1.0 | 9.6 | 20.5 | 43.7 | 60.4 | 34.9 |
| 25.1 to 26.6 | 1.3 | 12.5 | 25.6 | 49.7 | 78.0 | 41.6 |
| 26.6 to 28.1 | 1.4 | 12.7 | 28.6 | 49.9 | 71.1 | 39.9 |
| 28.1 to 29.5 | 2.2 | 16.6 | 34.6 | 68.3 | 96.0 | 51.0 |
| 29.5 to 31.0 | 4.9 | 26.1 | 62.0 | 119.0 | 162.0 | 85.4 |
| 31.0 to 32.5 | 4.2 | 30.7 | 66.3 | 121.1 | 173.5 | 89.6 |
| 32.5 to 34.0 | 3.2 | 20.3 | 47.2 | 89.7 | 120.9 | 63.0 |
| 34.0 to 35.4 | 5.7 | 27.7 | 65.6 | 120.6 | 189.9 | 91.3 |
| 35.4 to 36.9 | 8.1 | 33.3 | 98.3 | 176.2 | 233.4 | 128.3 |
| 36.9 to 38.4 | 4.8 | 24.7 | 67.4 | 124.0 | 194.0 | 94.2 |
| 38.4 to 39.9 | 2.9 | 16.4 | 42.0 | 73.5 | 95.7 | 51.2 |
| 39.9 to 41.4 | 1.3 | 10.6 | 28.1 | 48.3 | 71.9 | 34.9 |
| 41.4 to 42.8 | 0.9 | 5.7 | 17.4 | 28.4 | 45.4 | 20.6 |
| 42.8 to 44.3 | 1.0 | 5.9 | 18.3 | 32.4 | 46.0 | 21.6 |
| 44.3 to 45.8 | 0.8 | 6.1 | 16.2 | 28.7 | 34.4 | 18.3 |
| 45.8 to 47.3 | 1.3 | 7.1 | 23.3 | 38.0 | 52.5 | 25.7 |
| 47.3 to 48.7 | 1.1 | 5.3 | 19.1 | 33.1 | 54.6 | 23.2 |
| 48.7 to 50.2 | 0.8 | 5.9 | 15.5 | 28.8 | 40.9 | 18.9 |
| 50.2 to 51.7 | 0.9 | 3.5 | 12.9 | 19.4 | 33.7 | 14.2 |
| 51.7 to 53.2 | 0.8 | 2.3 | 10.4 | 20.6 | 22.7 | 11.6 |
| 53.2 to 54.6 | 0.5 | 1.8 | 6.6 | 9.7 | 11.9 | 6.2 |
| 54.6 to 56.1 | 0.2 | 1.0 | 1.5 | 4.2 | 4.6 | 2.3 |
| 56.1 to 57.6 | 0.0 | 0.5 | 1.2 | 1.2 | 1.9 | 1.0 |

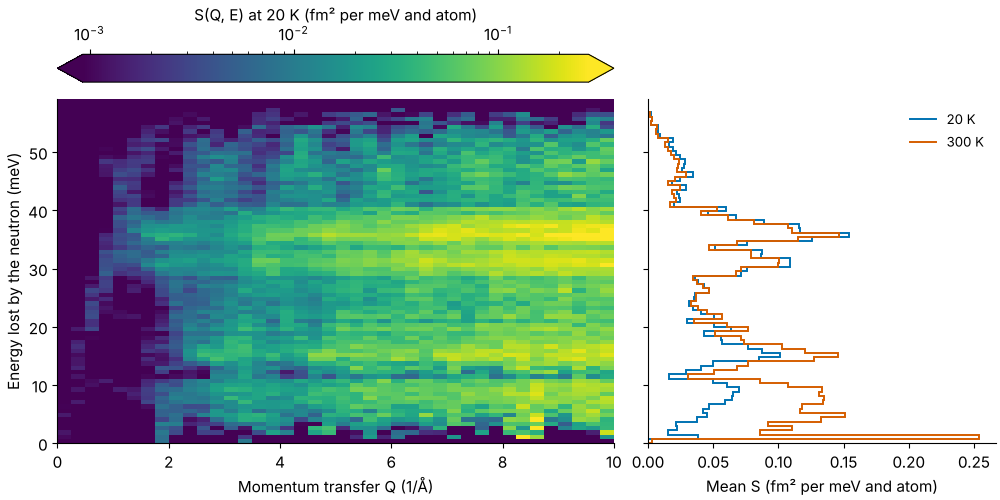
The coherent one-phonon scattering by a powder of S3 at 20 K (left, on a logarithmic scale), and its mean over Q from 2 to 10 1/Å at two temperatures (right). The speckle comes from sampling 100 vectors in each shell of Q.

These are the peaks of the mean spectrum at 20 K. A peak is a bin, 0.74 meV wide, that stands over three combined standard errors above the dip between it and any higher one. The search starts after the first bin that lies wholly above 0.1 THz, and at most the ten highest are listed.

| Energy (meV) | THz | S (fm² per meV and atom) | Standard error of S over ten batches of directions |
| --- | --- | --- | --- |
| 9.2 | 2.23 | 0.0699 | ±0.0035 |
| 15.1 | 3.66 | 0.1010 | ±0.0047 |
| 19.6 | 4.73 | 0.0633 | ±0.0027 |
| 21.8 | 5.27 | 0.0503 | ±0.0029 |
| 26.2 | 6.34 | 0.0467 | ±0.0022 |
| 31.4 | 7.59 | 0.1090 | ±0.0035 |
| 35.8 | 8.66 | 0.1542 | ±0.0062 |
| 40.2 | 9.73 | 0.0598 | ±0.0033 |
| 43.9 | 10.62 | 0.0292 | ±0.0016 |
| 46.2 | 11.16 | 0.0344 | ±0.0024 |

### Limits

As a test, six supercells were drawn from the harmonic phonons' own distribution of displacements, with zero-point motion. This is the rms force that the harmonic constants miss in them, as a share of the whole, at the first of 100, 300 and 600 K where it passes 40%. The test's supercell is smaller than the phonons', and has harmonic constants of its own. A large share need not shift an element's mean frequency much.

| T (K) | All atoms of S3 | O | Na | Cs |
| --- | --- | --- | --- | --- |
| 600 | 46% | 47% | 45% | 39% |

The bars cover the sampling alone. Incoherent scattering, absorption, scattering by several phonons and the modes' widths are left out, as is which Q and E an instrument can reach. With the force constants interpolated between the supercell's own wave vectors, S3 has imaginary modes down to 0.26i THz, which are left out of any sum that meets them. At q = (0, 0, 1/2) in the conventional cell's reciprocal axes, interpolation gives 0.26i THz, and a supercell that holds that wave vector gives 0.25 THz. So that mode is an artefact of the interpolation. In S3 46% of the rms force at 600 K isn't harmonic, so its values at that temperature and above are rough. No separate long-range electric term is added to the phonons, so the splitting of longitudinal from transverse optical modes is missing at Γ and rough near it.

## Powder patterns and thermal motion of polymorph S3

DFT here is VASP in r²SCAN+rVV10.

The phonons here are calculated in the learned interatomic potential that was used for the structure search.

A powder pattern is how a laboratory would recognise the phase. The lines' places follow from the cell by Bragg's law, λ = 2d sin θ, and their strengths from the structure factor F = Σ f·exp(−2π² g·U·g)·exp(2πi g·r), summed over the atoms. Here g is the reciprocal vector of length 1/d, r an atom's place, U its tensor of mean square displacements, and f its scattering strength. For X-rays f starts at the atomic number and falls with sin θ/λ, and for neutrons it's a fixed length, which doesn't grow with the atomic number. Both come from standard tables for neutral, natural atoms. The wavelength is set to λ = 1.5406 Å (copper Kα₁) throughout.

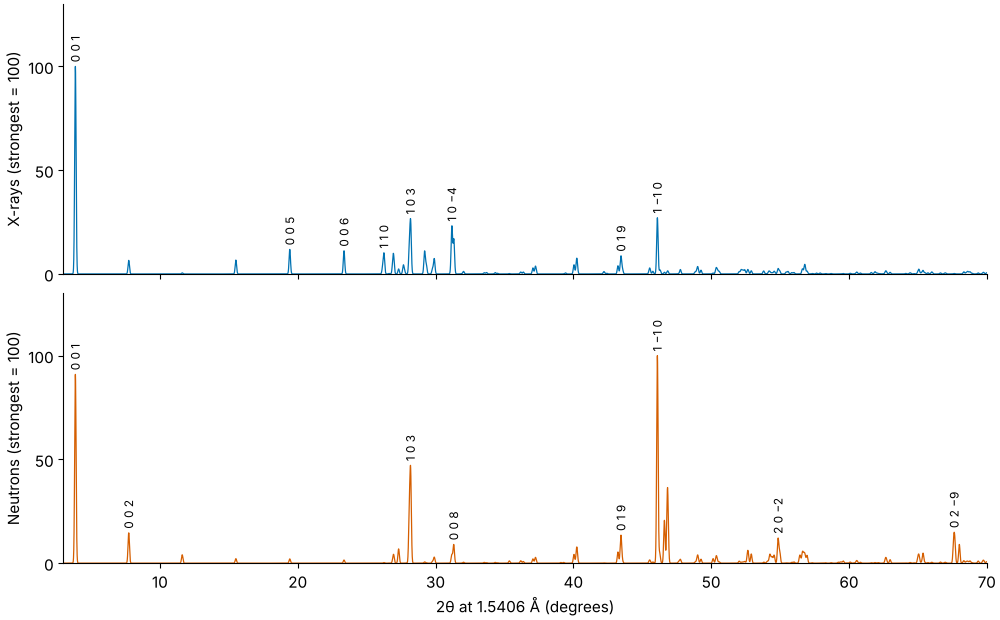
The calculated powder pattern of S3, for X-rays (top) and neutrons (bottom). Lines are given a full width of 0.12°, and some strong peaks are labelled, in the conventional cell of S3, by the reflection that adds the most at their top.

### Polymorph S3

DFT's static cell, in P-1, has a = 3.895, b = 3.896 and c = 22.754 Å, with α = 85.5°, β = 85.4° and γ = 60.0°. The thermal strain comes from the learned potential's phonons in twelve strained cells. To first order it is the elastic compliance times Σ E·γ/V, where E is a mode's energy with its zero-point part, γ its Grüneisen tensor and V the volume. At 300 K that gives 1.01%, 1.01% and 0.77% along a, b and c. The cell then has a = 3.935, b = 3.935 and c = 22.929 Å, with α = 85.4°, β = 85.4° and γ = 60.0°, which is 2.8% larger in volume. The fractional coordinates are left as DFT's.

#### Thermal motion

An atom of mass m has U = Σ E·e·e*/(m·ω²), averaged over the mesh's wave vectors and summed over the branches, where E is a mode's energy with its zero-point part and e the atom's part of its eigenvector. These come from the learned potential's harmonic phonons, on a mesh of 18×18×2. A finite mesh misses a little of the longest waves' motion. At 300 K the distinct sites have the following, in Å², with B = 8π²U for the mean.

| Element and Wyckoff letter | x | y | z | Least U | Middle | Greatest | Mean U | B |
| --- | --- | --- | --- | --- | --- | --- | --- | --- |
| O i | 0.0563 | 0.5619 | 0.3466 | 0.0121 | 0.0123 | 0.0136 | 0.0127 | 1.00 |
| O i | 0.8104 | 0.3128 | 0.0693 | 0.0091 | 0.0093 | 0.0094 | 0.0093 | 0.73 |
| O i | 0.4326 | 0.9382 | 0.2078 | 0.0094 | 0.0097 | 0.0098 | 0.0096 | 0.76 |
| Na i | 0.1550 | 0.6564 | 0.0348 | 0.0125 | 0.0126 | 0.0128 | 0.0126 | 1.00 |
| Na i | 0.4657 | 0.9693 | 0.1037 | 0.0126 | 0.0127 | 0.0128 | 0.0127 | 1.00 |
| Na i | 0.7762 | 0.2823 | 0.1734 | 0.0128 | 0.0129 | 0.0130 | 0.0129 | 1.02 |
| Na i | 0.0887 | 0.5942 | 0.2423 | 0.0134 | 0.0136 | 0.0140 | 0.0137 | 1.08 |
| Na i | 0.4007 | 0.9061 | 0.3115 | 0.0125 | 0.0148 | 0.0150 | 0.0141 | 1.11 |
| Cs i | 0.7004 | 0.2069 | 0.4178 | 0.0125 | 0.0159 | 0.0161 | 0.0149 | 1.17 |

| T (K) | Mean U of O | Mean U of Na | Mean U of Cs |
| --- | --- | --- | --- |
| 0 | 0.0040 | 0.0041 | 0.0020 |
| 100 | 0.0052 | 0.0057 | 0.0052 |
| 200 | 0.0076 | 0.0093 | 0.0100 |
| 300 | 0.0105 | 0.0132 | 0.0149 |
| 400 | 0.0136 | 0.0173 | 0.0198 |
| 600 | 0.0198 | 0.0255 | 0.0296 |
| 900 | 0.0294 | 0.0380 | 0.0443 |

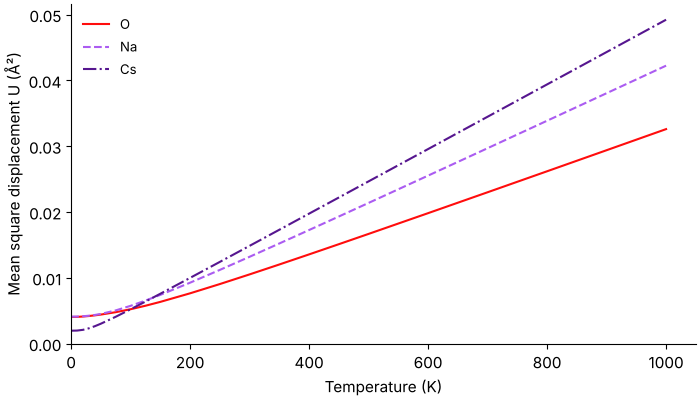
The harmonic mean square displacement along one direction in S3, averaged over directions and over each element's atoms. What remains at 0 K is zero-point motion.

#### The strongest X-ray line, worked through

For 0 0 1, d = 22.8311 Å, so 2θ = 3.87° and sin θ/λ = 0.0219 per Å. Each element's sum is over its atoms in the calculated cell of 18, and holds their phases and thermal factors.

| Element | f (electrons) | Sum, real part | Imaginary part |
| --- | --- | --- | --- |
| O | 7.96 | 1.197 | 0.000 |
| Na | 10.90 | 3.810 | 0.000 |
| Cs | 54.68 | −1.739 | 0.000 |

Adding f times each sum gives |F| = 44.0 electrons. The line's strength is |F|² times the number of equivalent reflections, 2, times the Lorentz and polarisation factor (1 + cos²2θ)/(sin²θ·cos θ) = 1754.0. Neutrons have the same form without the factor 1 + cos²2θ.

#### Lines

From 2θ = 3.1° to 70°, 101 distinct reflections reach 1% of the strongest for X-rays or for neutrons. Reflections that overlap are listed apart.

| h k l | d (Å) | 2θ (°) | Equivalents | X-ray F (electrons) | X-ray strength (strongest = 100) | Neutron F (fm) | Neutron strength (strongest = 100) |
| --- | --- | --- | --- | --- | --- | --- | --- |
| 0 0 1 | 22.8311 | 3.87 | 2 | 44.0 | 100.0 | 11.4 | 100.0 |
| 0 0 2 | 11.4155 | 7.74 | 2 | 22.6 | 6.5 | 9.1 | 16.0 |
| 0 0 3 | 7.6104 | 11.62 | 2 | 9.6 | 0.5 | 7.1 | 4.4 |
| 0 0 4 | 5.7078 | 15.51 | 2 | 46.1 | 6.7 | 7.0 | 2.4 |
| 0 0 5 | 4.5662 | 19.42 | 2 | 77.1 | 11.8 | 8.4 | 2.2 |
| 0 0 6 | 3.8052 | 23.36 | 2 | 90.8 | 11.2 | 8.7 | 1.7 |
| 1 1 1 | 3.4022 | 26.17 | 2 | 38.7 | 1.6 | 0.7 | 0.0 |
| 1 1 0 | 3.3930 | 26.24 | 2 | 61.6 | 4.0 | 1.9 | 0.1 |
| 1 0 1 | 3.3903 | 26.27 | 2 | 53.3 | 3.0 | 2.7 | 0.1 |
| 0 1 1 | 3.3899 | 26.27 | 2 | 51.2 | 2.8 | 2.7 | 0.1 |
| 1 1 −1 | 3.3119 | 26.90 | 2 | 66.0 | 4.4 | 8.2 | 1.1 |
| 1 0 2 | 3.3053 | 26.95 | 2 | 61.3 | 3.8 | 10.7 | 1.9 |
| 0 1 2 | 3.3040 | 26.96 | 2 | 59.6 | 3.6 | 11.5 | 2.2 |
| 0 0 7 | 3.2616 | 27.32 | 2 | 49.7 | 2.4 | 21.5 | 7.5 |
| 0 1 −2 | 3.2229 | 27.66 | 2 | 48.8 | 2.3 | 0.6 | 0.0 |
| 1 0 −2 | 3.2205 | 27.68 | 2 | 46.1 | 2.0 | 0.4 | 0.0 |
| 1 1 3 | 3.2114 | 27.76 | 2 | 33.5 | 1.1 | 0.7 | 0.0 |
| 1 1 −2 | 3.1732 | 28.10 | 2 | 113.1 | 11.7 | 40.2 | 25.0 |
| 1 0 3 | 3.1638 | 28.18 | 2 | 116.1 | 12.3 | 39.4 | 23.8 |
| 0 1 3 | 3.1618 | 28.20 | 2 | 116.3 | 12.3 | 39.0 | 23.3 |
| 0 1 −3 | 3.0566 | 29.19 | 2 | 82.8 | 5.8 | 5.0 | 0.4 |
| 1 0 −3 | 3.0538 | 29.22 | 2 | 80.5 | 5.5 | 4.6 | 0.3 |
| 1 1 4 | 3.0428 | 29.33 | 2 | 72.5 | 4.4 | 3.5 | 0.2 |
| 1 1 −3 | 2.9976 | 29.78 | 2 | 55.5 | 2.5 | 8.1 | 0.9 |
| 1 0 4 | 2.9866 | 29.89 | 2 | 67.1 | 3.6 | 10.5 | 1.5 |
| 0 1 4 | 2.9841 | 29.92 | 2 | 70.0 | 3.9 | 11.3 | 1.8 |
| 0 1 −4 | 2.8673 | 31.17 | 2 | 127.6 | 11.9 | 13.5 | 2.3 |
| 1 0 −4 | 2.8644 | 31.20 | 2 | 128.9 | 12.2 | 13.5 | 2.3 |
| 0 0 8 | 2.8539 | 31.32 | 2 | 73.3 | 3.9 | 24.6 | 7.6 |
| 1 1 5 | 2.8526 | 31.33 | 2 | 131.5 | 12.5 | 13.3 | 2.2 |
| 0 0 9 | 2.5368 | 35.35 | 2 | 18.9 | 0.2 | 10.9 | 1.2 |
| 1 1 −6 | 2.4236 | 37.06 | 2 | 76.0 | 2.9 | 15.6 | 2.2 |
| 1 0 7 | 2.4129 | 37.23 | 2 | 65.3 | 2.1 | 13.7 | 1.7 |
| 0 1 7 | 2.4105 | 37.27 | 2 | 62.5 | 1.9 | 13.2 | 1.6 |
| 1 1 −7 | 2.2497 | 40.05 | 2 | 102.2 | 4.4 | 24.1 | 4.6 |
| 1 0 8 | 2.2399 | 40.23 | 2 | 100.2 | 4.2 | 24.5 | 4.8 |
| 0 1 8 | 2.2377 | 40.27 | 2 | 98.6 | 4.1 | 24.0 | 4.6 |
| 1 1 −8 | 2.0909 | 43.24 | 2 | 104.9 | 3.9 | 29.0 | 5.9 |
| 1 0 9 | 2.0819 | 43.43 | 2 | 114.2 | 4.6 | 33.4 | 7.7 |
| 0 1 9 | 2.0799 | 43.47 | 2 | 117.3 | 4.9 | 35.1 | 8.5 |
| 0 0 11 | 2.0756 | 43.57 | 2 | 71.8 | 1.8 | 10.5 | 0.8 |
| 0 1 −9 | 1.9914 | 45.51 | 2 | 72.3 | 1.7 | 12.5 | 1.0 |
| 1 0 −9 | 1.9894 | 45.56 | 2 | 71.0 | 1.6 | 12.1 | 0.9 |
| 1 1 10 | 1.9809 | 45.77 | 2 | 63.8 | 1.3 | 10.1 | 0.7 |
| 1 −1 0 | 1.9677 | 46.09 | 2 | 172.1 | 9.2 | 76.9 | 37.0 |
| 1 2 1 | 1.9675 | 46.10 | 2 | 170.3 | 9.0 | 76.4 | 36.5 |
| 2 1 1 | 1.9673 | 46.10 | 2 | 170.9 | 9.0 | 76.6 | 36.7 |
| 1 2 0 | 1.9613 | 46.25 | 2 | 16.0 | 0.1 | 17.6 | 1.9 |
| 2 1 0 | 1.9609 | 46.26 | 2 | 20.2 | 0.1 | 15.8 | 1.5 |
| 1 −1 1 | 1.9606 | 46.27 | 2 | 28.5 | 0.2 | 12.8 | 1.0 |
| 1 1 −9 | 1.9472 | 46.61 | 2 | 51.6 | 0.8 | 60.7 | 22.7 |
| 1 0 10 | 1.9391 | 46.81 | 2 | 42.2 | 0.5 | 59.3 | 21.4 |
| 0 1 10 | 1.9373 | 46.86 | 2 | 39.9 | 0.5 | 58.9 | 21.1 |
| 0 0 12 | 1.9026 | 47.77 | 2 | 85.5 | 2.1 | 15.7 | 1.4 |
| 0 1 −10 | 1.8577 | 49.00 | 2 | 82.7 | 1.8 | 20.0 | 2.2 |
| 1 0 −10 | 1.8558 | 49.05 | 2 | 82.8 | 1.8 | 19.7 | 2.2 |
| 1 1 11 | 1.8483 | 49.26 | 2 | 82.4 | 1.8 | 19.3 | 2.1 |
| 1 1 −10 | 1.8179 | 50.14 | 2 | 40.7 | 0.4 | 21.0 | 2.4 |
| 1 0 11 | 1.8107 | 50.35 | 2 | 47.0 | 0.6 | 18.9 | 1.9 |
| 0 1 11 | 1.8090 | 50.40 | 2 | 47.6 | 0.6 | 17.8 | 1.7 |
| 0 0 13 | 1.7562 | 52.03 | 2 | 69.1 | 1.1 | 14.3 | 1.0 |
| 1 2 −5 | 1.7523 | 52.16 | 2 | 65.7 | 1.0 | 6.5 | 0.2 |
| 2 1 −5 | 1.7513 | 52.19 | 2 | 66.3 | 1.0 | 7.0 | 0.3 |
| 1 −1 6 | 1.7487 | 52.27 | 2 | 66.7 | 1.0 | 7.6 | 0.3 |
| −1 1 6 | 1.7470 | 52.33 | 2 | 67.0 | 1.0 | 8.7 | 0.4 |
| 0 1 −11 | 1.7375 | 52.63 | 2 | 72.6 | 1.2 | 27.4 | 3.8 |
| 1 0 −11 | 1.7359 | 52.69 | 2 | 74.8 | 1.3 | 28.4 | 4.0 |
| 1 1 12 | 1.7291 | 52.91 | 2 | 82.2 | 1.5 | 31.3 | 4.9 |
| 1 2 −6 | 1.6895 | 54.25 | 2 | 36.2 | 0.3 | 20.0 | 1.9 |
| 2 1 −6 | 1.6884 | 54.29 | 2 | 37.3 | 0.3 | 20.2 | 1.9 |
| 1 −1 7 | 1.6857 | 54.38 | 2 | 40.9 | 0.4 | 20.4 | 2.0 |
| −1 1 7 | 1.6839 | 54.44 | 2 | 42.5 | 0.4 | 21.0 | 2.1 |
| 2 1 8 | 1.6808 | 54.55 | 2 | 44.6 | 0.4 | 21.2 | 2.1 |
| 1 2 8 | 1.6800 | 54.58 | 2 | 45.0 | 0.4 | 21.5 | 2.2 |
| 0 2 −2 | 1.6727 | 54.84 | 2 | 79.2 | 1.3 | 38.2 | 6.8 |
| 2 0 −2 | 1.6719 | 54.87 | 2 | 80.5 | 1.3 | 37.6 | 6.6 |
| 2 2 4 | 1.6689 | 54.98 | 2 | 82.9 | 1.4 | 35.4 | 5.9 |
| 0 1 −12 | 1.6297 | 56.42 | 2 | 7.6 | 0.0 | 24.0 | 2.6 |
| 1 0 −12 | 1.6282 | 56.47 | 2 | 10.6 | 0.0 | 23.1 | 2.4 |
| 1 2 −7 | 1.6247 | 56.60 | 2 | 43.3 | 0.4 | 24.3 | 2.6 |
| 2 2 −3 | 1.6243 | 56.62 | 2 | 93.6 | 1.7 | 12.1 | 0.7 |
| 2 1 −7 | 1.6237 | 56.64 | 2 | 45.3 | 0.4 | 23.9 | 2.6 |
| 1 1 13 | 1.6221 | 56.70 | 2 | 21.7 | 0.1 | 20.1 | 1.8 |
| 1 −1 8 | 1.6209 | 56.75 | 2 | 51.4 | 0.5 | 23.6 | 2.5 |
| 2 0 5 | 1.6202 | 56.78 | 2 | 100.5 | 1.9 | 11.9 | 0.6 |
| 0 2 5 | 1.6193 | 56.81 | 2 | 101.8 | 2.0 | 11.8 | 0.6 |
| −1 1 8 | 1.6191 | 56.82 | 2 | 54.9 | 0.6 | 22.8 | 2.3 |
| 2 1 9 | 1.6159 | 56.94 | 2 | 59.9 | 0.7 | 22.2 | 2.2 |
| 1 2 9 | 1.6151 | 56.97 | 2 | 61.4 | 0.7 | 21.7 | 2.1 |
| 0 2 −7 | 1.4818 | 62.64 | 2 | 79.0 | 1.0 | 22.6 | 2.0 |
| 2 0 −7 | 1.4804 | 62.71 | 2 | 77.5 | 0.9 | 22.1 | 1.9 |
| 2 2 9 | 1.4746 | 62.98 | 2 | 71.5 | 0.8 | 22.1 | 1.8 |
| 0 2 −8 | 1.4337 | 65.00 | 2 | 78.3 | 0.9 | 25.7 | 2.4 |
| 2 0 −8 | 1.4322 | 65.07 | 2 | 83.6 | 1.0 | 28.9 | 3.0 |
| 2 2 10 | 1.4263 | 65.38 | 2 | 95.3 | 1.3 | 36.8 | 4.9 |
| 0 2 −9 | 1.3848 | 67.59 | 2 | 36.2 | 0.2 | 57.6 | 11.4 |
| 2 0 −9 | 1.3833 | 67.68 | 2 | 32.3 | 0.1 | 57.0 | 11.1 |
| 2 2 11 | 1.3774 | 68.01 | 2 | 18.4 | 0.0 | 54.0 | 9.9 |
| 2 2 −9 | 1.3536 | 69.37 | 2 | 63.6 | 0.5 | 18.3 | 1.1 |
| 2 0 11 | 1.3478 | 69.71 | 2 | 65.6 | 0.5 | 18.2 | 1.1 |
| 0 2 11 | 1.3465 | 69.79 | 2 | 64.9 | 0.5 | 17.5 | 1.0 |

### Limits

As a test, six supercells were drawn from the harmonic phonons' own distribution of displacements, with zero-point motion. This is the rms force that the harmonic constants miss in them, as a share of the whole, at the first of 100, 300 and 600 K where it passes 40%. The test's supercell is smaller than the phonons', and has harmonic constants of its own. A large share need not shift an element's mean frequency much.

| T (K) | All atoms of S3 | O | Na | Cs |
| --- | --- | --- | --- | --- |
| 600 | 46% | 47% | 45% | 39% |

Texture, absorption, anomalous scattering and diffuse scattering are left out. With the force constants interpolated between the supercell's own wave vectors, S3 has imaginary modes down to 0.26i THz, which are left out of any sum that meets them. At q = (0, 0, 1/2) in the conventional cell's reciprocal axes, interpolation gives 0.26i THz, and a supercell that holds that wave vector gives 0.25 THz. So that mode is an artefact of the interpolation. In S3 46% of the rms force at 600 K isn't harmonic, so its values at that temperature and above are rough. No separate long-range electric term is added to the phonons, so the splitting of longitudinal from transverse optical modes is missing at Γ and rough near it.

## Local structure and the atoms' vibrations of polymorph S3

The phonons here are calculated in the learned interatomic potential that was used for the structure search.

Total scattering and X-ray absorption fine structure see distances between atoms, blurred by vibration. Neighbours tend to move together, so the blur is less than their separate motions would give. For two atoms joined by the unit vector d, the mean square relative displacement is σ² = d·U₁·d + d·U₂·d − 2⟨(d·u₁)(d·u₂)⟩, where U is an atom's own mean square displacement and the last term is summed over all the phonons with their phases.

### Polymorph S3

The phonons are the learned potential's, from a supercell of 1962 atoms and a mesh of 18×18×2 wave vectors. Distances are those of its static structure, with no thermal expansion.

#### Near contacts

Each row is a set of contacts that symmetry makes equal, in the first shell of its two elements. Two elements are listed if their shortest distance is within 1.25 times the larger of their nearest-neighbour distances. A shell ends at the widest gap in their distances that begins within 1.35 times the shortest. σ² is in Å². The last column is the share of the two atoms' separate motion at 300 K that their moving together removes.

| Pair | Length (Å) | In the primitive cell | σ² at 20 K | σ² at 100 K | σ² at 200 K | σ² at 300 K | σ² at 450 K | σ² at 600 K | Correlation |
| --- | --- | --- | --- | --- | --- | --- | --- | --- | --- |
| Na–O | 2.362 | 2 | 0.0063 | 0.0069 | 0.0091 | 0.0121 | 0.0170 | 0.0221 | 46% |
| Na–O | 2.368 | 2 | 0.0066 | 0.0073 | 0.0098 | 0.0131 | 0.0185 | 0.0241 | 42% |
| Na–O | 2.370 | 2 | 0.0066 | 0.0073 | 0.0098 | 0.0131 | 0.0185 | 0.0241 | 40% |
| Na–O | 2.371 | 2 | 0.0066 | 0.0073 | 0.0099 | 0.0132 | 0.0187 | 0.0243 | 41% |
| Na–O | 2.378 | 2 | 0.0071 | 0.0081 | 0.0113 | 0.0153 | 0.0219 | 0.0286 | 44% |
| Na–O | 2.392 | 6 | 0.0069 | 0.0077 | 0.0106 | 0.0143 | 0.0203 | 0.0265 | 37% |
| Na–O | 2.393 | 6 | 0.0069 | 0.0077 | 0.0105 | 0.0142 | 0.0201 | 0.0263 | 35% |
| Na–O | 2.393 | 6 | 0.0069 | 0.0077 | 0.0105 | 0.0142 | 0.0202 | 0.0264 | 35% |
| Na–O | 2.396 | 6 | 0.0070 | 0.0078 | 0.0108 | 0.0145 | 0.0207 | 0.0270 | 37% |
| Na–O | 2.401 | 6 | 0.0074 | 0.0085 | 0.0119 | 0.0162 | 0.0232 | 0.0304 | 40% |
| Cs–O | 2.764 | 6 | 0.0051 | 0.0064 | 0.0096 | 0.0133 | 0.0192 | 0.0253 | 52% |
| Na–Na | 2.750 | 6 | 0.0063 | 0.0070 | 0.0097 | 0.0132 | 0.0188 | 0.0246 | 53% |
| Na–Na | 2.754 | 6 | 0.0062 | 0.0069 | 0.0095 | 0.0129 | 0.0184 | 0.0241 | 49% |
| Na–Na | 2.758 | 6 | 0.0063 | 0.0070 | 0.0097 | 0.0132 | 0.0189 | 0.0247 | 50% |
| Na–Na | 2.760 | 3 | 0.0062 | 0.0069 | 0.0095 | 0.0129 | 0.0184 | 0.0241 | 49% |
| Na–Na | 2.760 | 6 | 0.0062 | 0.0069 | 0.0095 | 0.0129 | 0.0185 | 0.0242 | 50% |
| Cs–Na | 3.298 | 6 | 0.0048 | 0.0064 | 0.0102 | 0.0145 | 0.0212 | 0.0280 | 48% |

Where a shell is narrow, a measurement sees its thermal σ² and the static variance of its lengths added together. By kind, and split at any gap of over 0.2 Å, these are:

| Pair | Contacts in the primitive cell | Mean length (Å) | Static variance (Å²) | Thermal σ² at 20 K (Å²) | At 300 K | Range of lengths (Å) | Range of σ² at 300 K |
| --- | --- | --- | --- | --- | --- | --- | --- |
| Na–O | 40 | 2.389 | 0.0001 | 0.0069 | 0.0144 | 2.362 to 2.401 | 0.0121 to 0.0162 |
| Cs–O | 6 | 2.764 | 0.0000 | 0.0051 | 0.0133 | 2.764 to 2.764 | 0.0133 to 0.0133 |
| Na–Na | 27 | 2.756 | 0.0000 | 0.0062 | 0.0130 | 2.750 to 2.760 | 0.0129 to 0.0132 |
| Cs–Na | 6 | 3.298 | 0.0000 | 0.0048 | 0.0145 | 3.298 to 3.298 | 0.0145 to 0.0145 |

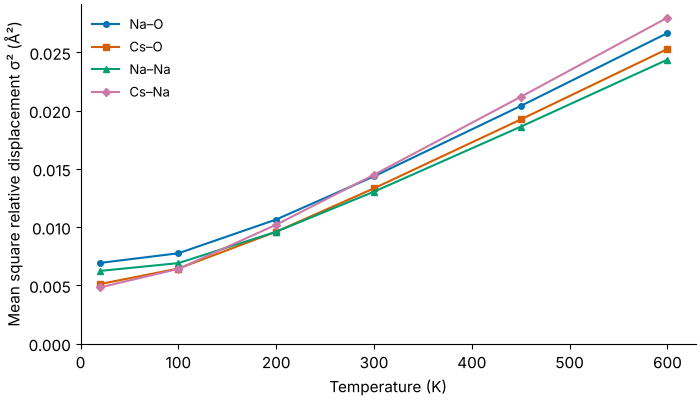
The mean σ² of each kind of near contact in S3. A stiff bond has a small value that rises slowly.

#### Pair distribution

Every pair within 13.5 Å adds a Gaussian of variance σ² at its distance. With ρᵢⱼ(r) the pairs of two elements per Å and per atom, each counted from both of its atoms, ρ the atoms per Å³ and w an element's weight, G(r) = Σ wᵢ·wⱼ·ρᵢⱼ(r)/(⟨w⟩²·r) − 4πr·ρ. Here ρ = 1/16.696. For X-rays w is taken as the atomic number, and for neutrons it is the natural element's scattering length in pymatgen's table. At 300 K, in 1/Å²:

| r (Å) | X-rays | neutrons |
| --- | --- | --- |
| 1.20 | −0.90 | −0.90 |
| 1.30 | −0.98 | −0.98 |
| 1.40 | −1.05 | −1.05 |
| 1.50 | −1.13 | −1.13 |
| 1.60 | −1.20 | −1.20 |
| 1.70 | −1.28 | −1.28 |
| 1.80 | −1.35 | −1.35 |
| 1.90 | −1.43 | −1.43 |
| 2.00 | −1.49 | −1.47 |
| 2.10 | −1.43 | −1.19 |
| 2.20 | −0.88 | 0.33 |
| 2.30 | 0.22 | 3.25 |
| 2.40 | 0.65 | 4.44 |
| 2.50 | −0.04 | 2.33 |
| 2.60 | 0.03 | 0.78 |
| 2.70 | 1.38 | 1.47 |
| 2.80 | 1.35 | 1.31 |
| 2.90 | −0.50 | −0.54 |
| 3.00 | −1.78 | −1.86 |
| 3.10 | −1.79 | −2.12 |
| 3.20 | −1.05 | −1.94 |
| 3.30 | −0.65 | −1.85 |
| 3.40 | −1.30 | −2.12 |
| 3.50 | −2.02 | −2.39 |
| 3.60 | −1.60 | −2.07 |
| 3.70 | 0.69 | −0.23 |
| 3.80 | 4.46 | 3.48 |
| 3.90 | 6.70 | 5.65 |
| 4.00 | 5.11 | 3.21 |
| 4.10 | 2.05 | −0.48 |
| 4.20 | 0.47 | −2.13 |
| 4.30 | 0.34 | −1.66 |
| 4.40 | 0.92 | 0.95 |
| 4.50 | 1.89 | 4.71 |
| 4.60 | 2.11 | 6.03 |
| 4.70 | 0.97 | 3.63 |
| 4.80 | −0.59 | 0.36 |
| 4.90 | −1.75 | −1.76 |
| 5.00 | −2.32 | −2.78 |
| 5.10 | −2.37 | −3.06 |
| 5.20 | −2.30 | −2.94 |
| 5.30 | −2.36 | −2.57 |
| 5.40 | −2.32 | −1.82 |
| 5.50 | −1.99 | −1.21 |
| 5.60 | −1.64 | −1.59 |
| 5.70 | −1.29 | −2.20 |
| 5.80 | −0.59 | −1.36 |
| 5.90 | 0.63 | 1.29 |
| 6.00 | 1.84 | 3.86 |
| 6.10 | 2.02 | 3.94 |
| 6.20 | 0.90 | 1.68 |
| 6.30 | −0.64 | −0.99 |
| 6.40 | −1.46 | −2.49 |
| 6.50 | −0.92 | −2.12 |
| 6.60 | 1.06 | 0.32 |
| 6.70 | 3.61 | 3.32 |
| 6.80 | 4.85 | 3.76 |
| 6.90 | 4.21 | 1.71 |
| 7.00 | 3.25 | 0.87 |
| 7.10 | 2.69 | 1.92 |
| 7.20 | 1.40 | 1.78 |
| 7.30 | −0.91 | −0.70 |
| 7.40 | −2.80 | −3.23 |
| 7.50 | −3.24 | −4.07 |
| 7.60 | −2.39 | −3.32 |
| 7.70 | −0.96 | −1.77 |
| 7.80 | 0.12 | −0.50 |
| 7.90 | 0.25 | 0.14 |
| 8.00 | −0.01 | 1.55 |

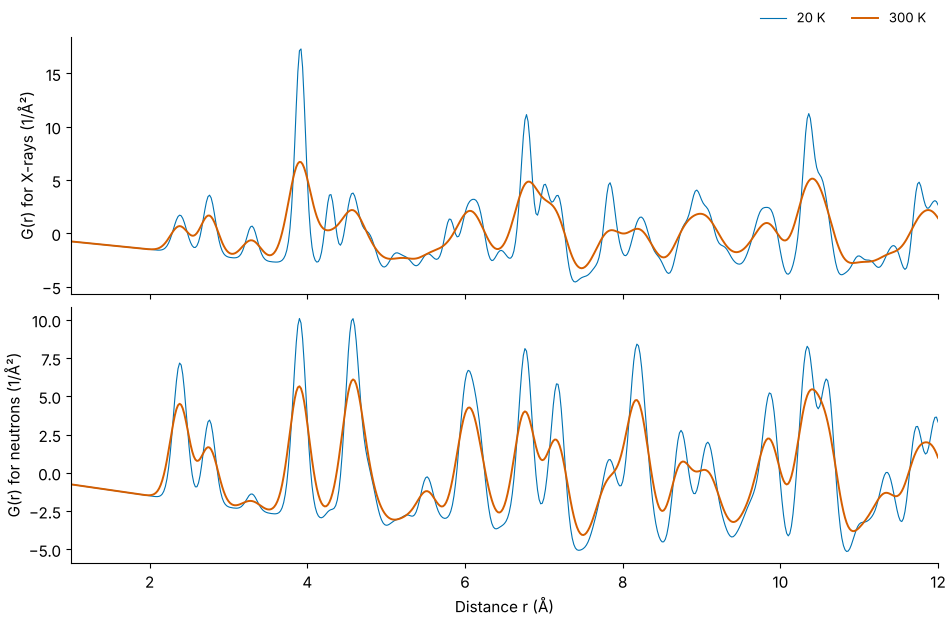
The reduced pair distribution function of S3 at 20 and 300 K, weighted for X-rays and for neutrons. The peaks' widths come from harmonic vibration alone, with no instrument's blur.

#### Kinetic energies and isotopes

An atom's kinetic energy K is half of its share of every mode's energy, and its mean force constant is its mass times its mean square angular frequency. K exceeds the classical 3kT/2 by an amount that, when hot, goes as the force constant over the mass, so among one element's sites the stiffest draws the heavy isotopes most. Modes too soft to count elsewhere are given their classical energy here. For a nominal isotope one unit heavier than the element's mean mass m, whether or not it has one, ln β = (K/kT − 3/2)/(m + 1), to first order in the mass. For the first site below at 300 K that is (44.538/25.852 − 1.5)/(16.00 + 1) = 13.11×10⁻³. Between two phases at equilibrium the difference of their 1000 ln β is the vibrational part of the fractionation, per thousand. In the heaviest elements the nucleus's size matters more.

| Element | Atoms | Nearest neighbour (Å) | K at 20 K (meV) | K at 300 K | K at 600 K | Force constant (N/m) | 1000 ln β at 300 K | At 600 K |
| --- | --- | --- | --- | --- | --- | --- | --- | --- |
| O | 2 | 2.378 | 25.548 | 44.538 | 80.513 | 76 | 13.11 | 3.36 |
| O | 2 | 2.370 | 28.477 | 45.847 | 81.205 | 94 | 16.09 | 4.15 |
| O | 2 | 2.362 | 28.501 | 45.863 | 81.213 | 94 | 16.12 | 4.16 |
| Na | 2 | 2.370 | 19.518 | 42.340 | 79.372 | 67 | 5.74 | 1.46 |
| Na | 2 | 2.368 | 19.523 | 42.343 | 79.373 | 67 | 5.75 | 1.47 |
| Na | 2 | 2.371 | 19.504 | 42.336 | 79.370 | 67 | 5.74 | 1.46 |
| Na | 2 | 2.378 | 19.230 | 42.249 | 79.325 | 65 | 5.60 | 1.43 |
| Na | 2 | 2.362 | 19.112 | 42.150 | 79.272 | 63 | 5.44 | 1.38 |
| Cs | 2 | 2.764 | 7.109 | 39.300 | 77.819 | 56 | 0.15 | 0.04 |

### Limits

As a test, six supercells were drawn from the harmonic phonons' own distribution of displacements, with zero-point motion. This is the rms force that the harmonic constants miss in them, as a share of the whole, at the first of 100, 300 and 600 K where it passes 40%. The test's supercell is smaller than the phonons', and has harmonic constants of its own. A large share need not shift an element's mean frequency much.

| T (K) | All atoms of S3 | O | Na | Cs |
| --- | --- | --- | --- | --- |
| 600 | 46% | 47% | 45% | 39% |

The motion is harmonic, so the peaks are symmetric. These values have no error bar of their own. With the force constants interpolated between the supercell's own wave vectors, S3 has imaginary modes down to 0.26i THz, which are left out of any sum that meets them. At q = (0, 0, 1/2) in the conventional cell's reciprocal axes, interpolation gives 0.26i THz, and a supercell that holds that wave vector gives 0.25 THz. So that mode is an artefact of the interpolation. In S3 46% of the rms force at 600 K isn't harmonic, so its values at that temperature and above are rough. No separate long-range electric term is added to the phonons, so the splitting of longitudinal from transverse optical modes is missing at Γ and rough near it.

## Optical properties of CsNa5O3 in polymorph S3

It is one ordered structure, in space group P-1.

#### Set-up

The cell has 18 atoms, and these vectors in Å, which fix the axes x, y and z and all fractional coordinates: a₁ = (3.8954, 0.0003, 0.0016); a₂ = (1.9471, 3.3743, 0.0032); a₃ = (1.8219, 1.0099, 22.6588). The ground state is that of r²SCAN+rVV10 in VASP, at 600 eV on a 7×7×1 mesh, with 124 valence electrons.

```
       N       E                     dE             d eps       ncg     rms          rms(c)
DAV:   1    -0.144595847747E+03   -0.14460E+03   -0.34278E+00  4936   0.161E+01    0.641E+00
DAV:   2    -0.144477416602E+03    0.11843E+00   -0.77172E-01  5424   0.756E+00    0.363E+00
DAV:   3    -0.144457987343E+03    0.19429E-01   -0.12860E-01  5336   0.349E+00    0.600E-01
DAV:   4    -0.144454626941E+03    0.33604E-02   -0.17414E-02  6192   0.115E+00    0.723E-01
DAV:   5    -0.144454542932E+03    0.84008E-04   -0.36402E-03  5976   0.807E-01    0.272E-01
DAV:   6    -0.144452521469E+03    0.20215E-02   -0.22356E-03  7312   0.967E-01    0.975E-02
DAV:   7    -0.144452366140E+03    0.15533E-03   -0.24154E-03  5712   0.351E-01    0.485E-02
DAV:   8    -0.144452360932E+03    0.52088E-05   -0.63065E-04  5440   0.184E-01    0.182E-02
DAV:   9    -0.144452347274E+03    0.13658E-04   -0.34474E-05  4104   0.109E-01    0.109E-02
DAV:  10    -0.144452306918E+03    0.40356E-04   -0.60181E-06  3376   0.195E-01    0.882E-03
DAV:  11    -0.144452304239E+03    0.26795E-05   -0.31677E-05  4440   0.335E-02
   1 F= -.14445230E+03 E0= -.14445230E+03  d E =-.182465E-26
```

Its density was then held while many empty bands were found on other meshes. ε₂ is the sum of the squared dipoles of all the vertical transitions at each energy, broadened by Gaussians of 0.1 eV, since tetrahedra need too much memory in so large a cell. This treats electrons and holes as independent, so it has no excitons, no local fields and no transitions that need a phonon. These are the optical run's main settings.

```
ENCUT = 600
NBANDS = 159
ISMEAR = 0
SIGMA = 0.1
METAGGA = R2SCAN
LUSE_VDW = True
BPARAM = 11.95
CPARAM = 0.0093
ICHARG = 11
LOPTICS = True
OMEGAMAX = 120
NEDOS = 12001
CSHIFT = 1e-06
```

#### Convergence

Both meshes are moved off Γ by half a step, along each axis that has more than one point. A point that lies right on a light band's edge gives that edge too much weight, and here the edge is at Γ.

On the 10×10×1 mesh VASP's real part begins with the static tensor:

```
  frequency dependent      REAL DIELECTRIC FUNCTION (independent particle, no local field effects) density-density
     E(ev)        X           Y           Z
    0.000000    3.359376    3.351018    3.419572
```

On the 13×13×2 mesh VASP's real part begins with the static tensor:

```
  frequency dependent      REAL DIELECTRIC FUNCTION (independent particle, no local field effects) density-density
     E(ev)        X           Y           Z
    0.000000    3.359668    3.351091    3.414738
```

| Mesh | Distinct points | Bands | Complete to (eV) | Least direct gap (eV) | ε₁(0) along x | Along y | Along z | Mean |
| --- | --- | --- | --- | --- | --- | --- | --- | --- |
| 10×10×1 | 50 | 160 | 24.2 | 1.986 | 3.359 | 3.350 | 3.419 | 3.376 |
| 13×13×2 | 169 | 160 | 24.23 | 1.966 | 3.359 | 3.351 | 3.414 | 3.375 |

A run is complete up to its top band's lowest level, measured from the valence top. VASP rounds the number of bands up to suit its processors, so two meshes can have unlike numbers. The finer mesh is the one used from here on. As a check, the static limit was also summed directly from the dipoles at the mesh's points, as ε = 1 + (8π e²/V) Σ w r²/ΔE, where r² is the squared dipole as a mean over x, y and z, with e² = 14.400 eV Å, V = 297.80 Å³ and w each point's weight with its spins. That gives 3.375, against 3.375 from VASP. Up to 22 eV, where both runs are complete, this sum is 3.306 on the coarser mesh and 3.304 on the finer. The table shows how this sum and the oscillator strengths build up with the transitions' energy.

| Up to (eV) | ε₁(0) so far | Electrons' worth of strength |
| --- | --- | --- |
| 2 | 1.002 | 0.00 |
| 3 | 1.222 | 0.35 |
| 4 | 1.528 | 1.12 |
| 5 | 1.951 | 2.95 |
| 6 | 2.205 | 4.62 |
| 7 | 2.428 | 6.65 |
| 8 | 2.487 | 7.37 |
| 9 | 2.587 | 8.94 |
| 10 | 2.667 | 10.49 |
| 12 | 2.870 | 15.94 |
| 14 | 3.064 | 22.75 |
| 16 | 3.165 | 27.65 |
| 18 | 3.235 | 31.94 |
| 20 | 3.275 | 35.04 |
| 22 | 3.304 | 37.83 |
| 24 | 3.330 | 40.77 |
| 26 | 3.343 | 42.48 |
| 28 | 3.346 | 42.97 |
| 30 | 3.349 | 43.51 |
| all | 3.375 | 51.61 |

A complete set of bands would give about the cell's 124 electrons, so 72 are missing, all in transitions above 24.23 eV. One electron's strength at the energy ΔE adds (4π e² ħ²/mV)/ΔE² = 4.63 eV²/ΔE² to the static permittivity. So the permittivity here is too low, by at most 72 × 4.63/24.23² = 0.57, and by less as far as those transitions lie higher.

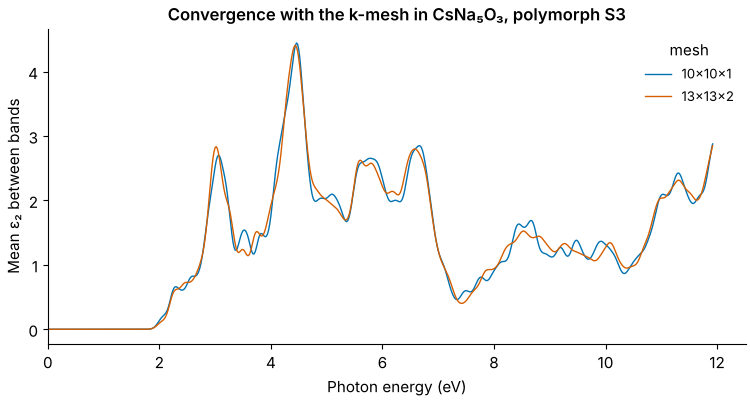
The mean ε₂ of transitions between bands on each k-mesh, as calculated, with no shift and no further smoothing.

#### The gap

The band edges were sought on the finer mesh and in a further run at the held density, at Γ and at the band edges' own points. These are VASP's levels in eV round the gap, where the edges and the least direct gap lie.

```
 k-point     2 :       0.0000    0.1429    0.0000
  band No.  band energies     occupation
     61       1.3975      2.00000
     62       1.4229      2.00000
     63       3.7518      0.00000
     64       4.9273      0.00000
 k-point     3 :       0.0000    0.0000    0.0000
  band No.  band energies     occupation
     61       1.4141      2.00000
     62       1.4149      2.00000
     63       3.3378      0.00000
     64       4.4085      0.00000
```

So r²SCAN+rVV10 has the valence top at (0, 0.143, 0) and the conduction bottom at Γ, and its gap is 3.3378 − 1.4229 = 1.915 eV. The least direct gap is 1.923 eV, at Γ.

A semilocal functional tends to make gaps too narrow, so the levels were calculated again in the hybrid HSE06. A gap needs fewer k-points than a spectrum does. It was run at 500 eV on a 5×5×1 mesh, with the band edges' own points added at no weight where the mesh lacks them. r²SCAN was run first with the same settings and no rVV10, to give the starting orbitals and a gap to compare with.

```
 k-point    14 :       0.0000    0.1429    0.0000
  band No.  band energies     occupation
     61       1.4321      2.00000
     62       1.4575      2.00000
     63       3.8510      0.00000
     64       5.0148      0.00000
 k-point     1 :       0.0000    0.0000    0.0000
  band No.  band energies     occupation
     61       1.4488      2.00000
     62       1.4496      2.00000
     63       3.4406      0.00000
     64       4.4990      0.00000
```

Its gap is 3.4406 − 1.4575 = 1.983 eV, and its least direct gap among these few points 1.991 eV. The hybrid then took these settings and cycles.

```
ENCUT = 500
NBANDS = 70
GGA = PE
LHFCALC = True
HFSCREEN = 0.20787
PRECFOCK = Fast
```

```
       N       E                     dE             d eps       ncg     rms          rms(c)
DAV:   1    -0.823423593513E+02   -0.82342E+02   -0.12873E+00  2054   0.762E+00    0.128E+01
DAV:   2    -0.823545533810E+02   -0.12194E-01   -0.66768E-02  2380   0.166E+00    0.110E+01
DAV:   3    -0.823531911125E+02    0.13623E-02   -0.32180E-03  1860   0.316E-01    0.944E+00
DAV:   4    -0.823523182614E+02    0.87285E-03   -0.81400E-04  1384   0.208E-01    0.726E+00
DAV:   5    -0.823519717700E+02    0.34649E-03   -0.55710E-04  1320   0.143E-01    0.559E+00
DAV:   6    -0.823518629218E+02    0.10885E-03   -0.30192E-04  1188   0.105E-01    0.430E+00
DAV:   7    -0.823518276168E+02    0.35305E-04   -0.16284E-04  1124   0.110E-01
   1 F= -.82351828E+02 E0= -.82351828E+02  d E =-.136582E-16
```

These are its levels at every point that was run.

```
 k-point     1 :       0.0000    0.0000    0.0000
  band No.  band energies     occupation
     61       0.7534      2.00000
     62       0.7542      2.00000
     63       3.3964      0.00000
     64       4.6151      0.00000
 k-point     2 :       0.2000    0.0000    0.0000
  band No.  band energies     occupation
     61       0.7172      2.00000
     62       0.7475      2.00000
     63       4.0433      0.00000
     64       5.5672      0.00000
 k-point     3 :       0.4000    0.0000    0.0000
  band No.  band energies     occupation
     61       0.6843      2.00000
     62       0.7082      2.00000
     63       4.3836      0.00000
     64       5.3230      0.00000
 k-point     4 :       0.0000    0.2000    0.0000
  band No.  band energies     occupation
     61       0.7174      2.00000
     62       0.7476      2.00000
     63       4.0436      0.00000
     64       5.5703      0.00000
 k-point     5 :       0.2000    0.2000    0.0000
  band No.  band energies     occupation
     61       0.7177      2.00000
     62       0.7473      2.00000
     63       4.0403      0.00000
     64       5.5645      0.00000
 k-point     6 :       0.4000    0.2000    0.0000
  band No.  band energies     occupation
     61       0.6520      2.00000
     62       0.7252      2.00000
     63       4.4482      0.00000
     64       5.8492      0.00000
 k-point     7 :      -0.4000    0.2000    0.0000
  band No.  band energies     occupation
     61       0.6473      2.00000
     62       0.6694      2.00000
     63       4.6654      0.00000
     64       5.5733      0.00000
 k-point     8 :      -0.2000    0.2000    0.0000
  band No.  band energies     occupation
     61       0.6549      2.00000
     62       0.7264      2.00000
     63       4.4899      0.00000
     64       5.7748      0.00000
 k-point     9 :       0.0000    0.4000    0.0000
  band No.  band energies     occupation
     61       0.6859      2.00000
     62       0.7083      2.00000
     63       4.3930      0.00000
     64       5.3029      0.00000
 k-point    10 :       0.2000    0.4000    0.0000
  band No.  band energies     occupation
     61       0.6518      2.00000
     62       0.7265      2.00000
     63       4.4562      0.00000
     64       5.8294      0.00000
 k-point    11 :       0.4000    0.4000    0.0000
  band No.  band energies     occupation
     61       0.6850      2.00000
     62       0.7094      2.00000
     63       4.3376      0.00000
     64       5.3825      0.00000
 k-point    12 :      -0.4000    0.4000    0.0000
  band No.  band energies     occupation
     61       0.6487      2.00000
     62       0.6729      2.00000
     63       4.6136      0.00000
     64       5.7041      0.00000
 k-point    13 :      -0.2000    0.4000    0.0000
  band No.  band energies     occupation
     61       0.6468      2.00000
     62       0.6715      2.00000
     63       4.6780      0.00000
     64       5.5428      0.00000
 k-point    14 :       0.0000    0.1429    0.0000
  band No.  band energies     occupation
     61       0.7284      2.00000
     62       0.7550      2.00000
     63       3.8092      0.00000
     64       5.1513      0.00000
```

The valence top lies at (0, 0.143, 0) and the conduction bottom at Γ, so the gap is 3.3964 − 0.7550 = 2.641 eV. Among these points the least direct gap is 2.642 eV, at Γ. At the same settings the hybrid thus changes the gap by +0.658 eV. Those settings, with no rVV10, a lower cutoff and fewer points, take the gap from r²SCAN+rVV10's 1.915 to 1.983 eV, which no error bar here covers. Against the gap of the spectrum's own bands, HSE06's lies 2.6414 − 1.9149 = 0.7265 eV higher. Moving all their empty levels up by that puts their least direct gap at 1.923 + 0.726 = 2.65 eV.

For an error bar both were run again on a 4×4×1 mesh. First r²SCAN, then HSE06:

```
 k-point    11 :       0.0000    0.1429    0.0000
  band No.  band energies     occupation
     61       1.4334      2.00000
     62       1.4587      2.00000
     63       3.8506      0.00000
     64       5.0152      0.00000
 k-point     1 :       0.0000    0.0000    0.0000
  band No.  band energies     occupation
     61       1.4501      2.00000
     62       1.4509      2.00000
     63       3.4402      0.00000
     64       4.4994      0.00000
```

```
 k-point    11 :       0.0000    0.1429    0.0000
  band No.  band energies     occupation
     61       0.7285      2.00000
     62       0.7550      2.00000
     63       3.8102      0.00000
     64       5.1523      0.00000
 k-point     1 :       0.0000    0.0000    0.0000
  band No.  band energies     occupation
     61       0.7531      2.00000
     62       0.7539      2.00000
     63       3.3982      0.00000
     64       4.6168      0.00000
```

Here the gaps are 3.4402 − 1.4587 = 1.981 eV and 3.3982 − 0.7550 = 2.643 eV, so the hybrid's change is +0.662 eV. HSE06's gaps on the two meshes differ by |2.6414 − 2.6432| = 0.0018 eV.

Heavy atoms' orbitals make up part of the band edges, so r²SCAN was also run with spinors and spin–orbit coupling, self-consistently on a 4×4×1 mesh with the band edges' own points added. Without the coupling it gave edges that are already printed above. These are the edges with it, where each level holds one electron.

```
 k-point     1 :       0.0000    0.0000    0.0000
  band No.  band energies     occupation
    121       1.4505      1.00000
    122       1.4505      1.00000
    123       1.4586      1.00000
    124       1.4586      1.00000
    125       3.4452      0.00000
    126       3.4452      0.00000
    127       4.4984      0.00000
    128       4.4984      0.00000
```

The gap goes from 3.4402 − 1.4587 = 1.981 eV to 3.4452 − 1.4586 = 1.987 eV, a change of +0.005 eV. Added to HSE06's gap, that gives 2.65 eV. The spectrum below leaves the coupling out.

#### Which transitions are allowed

A transition's oscillator strength along an axis is f = ΔE |r|² / (ħ²/2m), with r the dipole between its two states, read from VASP's file WAVEDER. It is added up over degenerate levels, for one spin. ħ²/2m is 3.810 eV Å². Here and below, physical constants are CODATA's. V1 is the highest filled band and C1 the lowest empty one. Here a transition counts as allowed if f reaches 0.05 along some axis, as forbidden if it stays under 0.001, and as weak in between. These are the lowest at the points of the further run, among those from at most the 11 highest filled bands to at most the 7 lowest empty ones, with r²SCAN+rVV10's own energies.

At (0.038, 0.038, 0.25):

| ΔE (eV) | From | To | r² along x, y, z (Å²) | f along x | f along y | f along z | Kind |
| --- | --- | --- | --- | --- | --- | --- | --- |
| 1.966 | V1 (O p 99%) | C1 (Cs s 52% and Cs p 28%) | 0.0017, 0.0075, 0.0002 | 0.0008 | 0.0039 | 0.0001 | weak |
| 1.975 | V2 (O p 98%) | C1 (Cs s 52% and Cs p 28%) | 0.0435, 0.0106, 0.0327 | 0.0226 | 0.0055 | 0.0170 | weak |
| 1.978 | V3 (O p 98%) | C1 (Cs s 52% and Cs p 28%) | 0.0419, 0.1175, 0.0000 | 0.0217 | 0.0610 | 0.0000 | allowed |
| 1.990 | V4+5 (O p 98%) | C1 (Cs s 52% and Cs p 28%) | 0.0103, 0.0249, 0.0004 | 0.0054 | 0.0130 | 0.0002 | weak |
| 1.997 | V6+7 (O p 98%) | C1 (Cs s 52% and Cs p 28%) | 0.0755, 0.0410, 0.0245 | 0.0396 | 0.0215 | 0.0129 | weak |
| 2.008 | V8 (O p 98%) | C1 (Cs s 52% and Cs p 28%) | 0.0155, 0.0062, 0.0003 | 0.0081 | 0.0033 | 0.0001 | weak |
| 2.055 | V9 (O p 96%) | C1 (Cs s 52% and Cs p 28%) | 0.0083, 0.0024, 0.5194 | 0.0045 | 0.0013 | 0.2802 | allowed |
| 2.227 | V10 (O p 92%) | C1 (Cs s 52% and Cs p 28%) | 0.4116, 1.2095, 0.0000 | 0.2407 | 0.7071 | 0.0000 | allowed |
| 2.240 | V11 (O p 92%) | C1 (Cs s 52% and Cs p 28%) | 0.0055, 0.0021, 0.0001 | 0.0033 | 0.0012 | 0.0001 | weak |
| 2.974 | V1 (O p 99%) | C2 (Na s 56%, O s 21% and O p 11%) | 0.3318, 0.9614, 0.0007 | 0.2590 | 0.7504 | 0.0006 | allowed |
| 2.983 | V2 (O p 98%) | C2 (Na s 56%, O s 21% and O p 11%) | 0.1593, 0.0280, 0.0977 | 0.1247 | 0.0219 | 0.0765 | allowed |
| 2.985 | V3 (O p 98%) | C2 (Na s 56%, O s 21% and O p 11%) | 0.1442, 0.3726, 0.0001 | 0.1130 | 0.2919 | 0.0001 | allowed |

At (0, 0.143, 0):

| ΔE (eV) | From | To | r² along x, y, z (Å²) | f along x | f along y | f along z | Kind |
| --- | --- | --- | --- | --- | --- | --- | --- |
| 2.329 | V1 (O p 99%) | C1 (Cs s 40%, Cs p 35% and O p 14%) | 0.0009, 0.0000, 0.0000 | 0.0006 | 0.0000 | 0.0000 | forbidden |
| 2.354 | V2 (O p 98%) | C1 (Cs s 40%, Cs p 35% and O p 14%) | 0.0223, 0.0000, 0.0000 | 0.0138 | 0.0000 | 0.0000 | weak |
| 2.358 | V3 (O p 98%) | C1 (Cs s 40%, Cs p 35% and O p 14%) | 0.0000, 0.0002, 0.0658 | 0.0000 | 0.0001 | 0.0407 | weak |
| 2.384 | V4 (O p 98%) | C1 (Cs s 40%, Cs p 35% and O p 14%) | 0.0406, 0.0000, 0.0000 | 0.0254 | 0.0000 | 0.0000 | weak |
| 2.407 | V5 (O p 97%) | C1 (Cs s 40%, Cs p 35% and O p 14%) | 0.0003, 0.0000, 0.0000 | 0.0002 | 0.0000 | 0.0000 | forbidden |
| 2.422 | V6 (O p 97%) | C1 (Cs s 40%, Cs p 35% and O p 14%) | 0.0000, 0.0392, 0.0077 | 0.0000 | 0.0249 | 0.0049 | weak |
| 2.483 | V7 (O p 95%) | C1 (Cs s 40%, Cs p 35% and O p 14%) | 0.0000, 0.0391, 0.0288 | 0.0000 | 0.0255 | 0.0187 | weak |
| 2.501 | V8 (O p 94%) | C1 (Cs s 40%, Cs p 35% and O p 14%) | 0.0001, 0.0158, 0.3244 | 0.0001 | 0.0104 | 0.2129 | allowed |
| 2.544 | V9 (O p 95%) | C1 (Cs s 40%, Cs p 35% and O p 14%) | 0.0000, 0.0028, 0.0069 | 0.0000 | 0.0019 | 0.0046 | weak |
| 2.576 | V10 (O p 92%) | C1 (Cs s 40%, Cs p 35% and O p 14%) | 1.0310, 0.0000, 0.0000 | 0.6969 | 0.0000 | 0.0000 | allowed |
| 2.588 | V11 (O p 92%) | C1 (Cs s 40%, Cs p 35% and O p 14%) | 0.0335, 0.0000, 0.0000 | 0.0227 | 0.0000 | 0.0000 | weak |
| 3.504 | V1 (O p 99%) | C2 (Na s 48%, O p 28% and O s 18%) | 0.4034, 0.0000, 0.0004 | 0.3710 | 0.0000 | 0.0004 | allowed |

At Γ:

| ΔE (eV) | From | To | r² along x, y, z (Å²) | f along x | f along y | f along z | Kind |
| --- | --- | --- | --- | --- | --- | --- | --- |
| 1.923 | V1+2 (O p 99%) | C1 (Cs s 53% and Cs p 27%) | 0.2179, 0.2103, 0.0001 | 0.1100 | 0.1062 | 0.0001 | allowed |
| 1.932 | V3+4 (O p 99%) | C1 (Cs s 53% and Cs p 27%) | 0.0000, 0.0000, 0.0000 | 0.0000 | 0.0000 | 0.0000 | forbidden |
| 1.940 | V5+6 (O p 98%) | C1 (Cs s 53% and Cs p 27%) | 0.0928, 0.1014, 0.0001 | 0.0473 | 0.0517 | 0.0001 | allowed |
| 1.945 | V7+8 (O p 98%) | C1 (Cs s 53% and Cs p 27%) | 0.0000, 0.0000, 0.0000 | 0.0000 | 0.0000 | 0.0000 | forbidden |
| 1.998 | V9 (O p 97%) | C1 (Cs s 53% and Cs p 27%) | 0.0000, 0.0000, 1.0462 | 0.0000 | 0.0000 | 0.5485 | allowed |
| 2.184 | V10+11 (O p 92%) | C1 (Cs s 53% and Cs p 27%) | 1.7447, 1.7232, 0.0000 | 1.0000 | 0.9877 | 0.0000 | allowed |
| 2.994 | V1+2 (O p 99%) | C2 (Na s 57%, O s 21% and O p 14%) | 1.8608, 1.8468, 0.0002 | 1.4623 | 1.4513 | 0.0001 | allowed |
| 3.002 | V3+4 (O p 99%) | C2 (Na s 57%, O s 21% and O p 14%) | 0.0000, 0.0000, 0.0000 | 0.0000 | 0.0000 | 0.0000 | forbidden |
| 3.011 | V5+6 (O p 98%) | C2 (Na s 57%, O s 21% and O p 14%) | 0.0330, 0.0478, 0.0001 | 0.0261 | 0.0378 | 0.0001 | weak |
| 3.016 | V7+8 (O p 98%) | C2 (Na s 57%, O s 21% and O p 14%) | 0.0000, 0.0000, 0.0000 | 0.0000 | 0.0000 | 0.0000 | forbidden |
| 3.068 | V9 (O p 97%) | C2 (Na s 57%, O s 21% and O p 14%) | 0.0000, 0.0002, 1.1972 | 0.0000 | 0.0001 | 0.9641 | allowed |
| 3.255 | V10+11 (O p 92%) | C2 (Na s 57%, O s 21% and O p 14%) | 0.0037, 0.0036, 0.0000 | 0.0032 | 0.0031 | 0.0000 | weak |

The lowest transition, at Γ, goes from O p 99% to Cs s 53% and Cs p 27%. It is allowed, with f = 0.110 along x.

#### The spectrum

These are rows of VASP's imaginary part, every 0.1 eV and then every 0.5, on the 13×13×2 mesh, from just under the gap, before any shift.

```
  frequency dependent IMAGINARY DIELECTRIC FUNCTION (independent particle, no local field effects) density-density
     E(ev)      X         Y         Z
    1.700000    0.000015    0.000021    0.000005
    1.800000    0.001588    0.002041    0.000694
    1.900000    0.025660    0.028738    0.019590
    2.000000    0.076958    0.073282    0.130336
    2.100000    0.129167    0.138991    0.228035
    2.200000    0.518666    0.502863    0.261416
    2.300000    0.768630    0.683185    0.435003
    2.400000    0.666489    0.791937    0.570015
    2.500000    0.767334    0.760143    0.670565
    2.600000    0.827438    0.663327    0.837259
    2.700000    0.834583    0.911524    1.099807
    2.800000    1.156026    1.130899    1.546405
    2.900000    1.934728    1.858183    2.529795
    3.000000    2.610685    2.412413    3.440893
    3.100000    2.170112    2.014145    3.365917
    3.200000    1.730004    1.707080    2.715144
    3.300000    1.465938    1.497188    1.984951
    3.400000    1.241703    1.036178    1.317684
    3.500000    1.153337    0.883631    1.673828
    3.600000    0.893055    0.960391    1.573257
    3.700000    1.278997    1.417640    1.628216
    3.800000    1.515180    1.438139    1.458609
    3.900000    1.816193    1.589693    1.234530
    4.000000    2.290950    2.016563    1.445521
    4.100000    2.479596    2.318360    2.025087
    4.200000    2.874836    2.936471    2.862037
    4.300000    3.561025    3.928564    3.841830
    4.400000    4.151582    4.524194    4.347688
    4.500000    4.129227    4.410675    4.028055
    4.600000    3.421245    3.542551    2.947711
    4.700000    2.655691    2.738178    2.115391
    4.800000    2.292285    2.351832    1.917537
    4.900000    2.163108    2.245796    1.817341
    5.000000    2.052172    2.174737    1.807467
    5.100000    1.897867    1.961765    1.940928
    5.200000    1.845914    1.883844    1.847130
    5.300000    1.761019    1.681148    1.715637
    5.400000    1.782615    1.708151    1.815659
    5.500000    2.378888    2.324221    2.157620
    5.600000    2.670831    2.725013    2.453284
    5.700000    2.614057    2.645338    2.342166
    5.800000    2.724512    2.615834    2.399909
    5.900000    2.424356    2.469998    2.417953
    6.000000    2.171589    2.209148    2.266344
    6.100000    2.124438    2.032616    2.206712
    6.200000    2.098020    2.083731    2.215045
    6.300000    1.998114    2.017892    2.268203
    6.400000    2.300269    2.281700    2.609624
    6.500000    2.670344    2.647401    2.887296
    6.600000    2.724196    2.731591    2.914772
    6.700000    2.591081    2.599864    2.754785
    6.800000    2.311564    2.281206    2.357009
    6.900000    1.701852    1.708458    1.721900
    7.000000    1.183632    1.215437    1.268829
    7.100000    0.910744    0.918328    1.096884
    7.200000    0.739240    0.716113    0.884572
    7.300000    0.532876    0.507762    0.545789
    7.400000    0.407378    0.431258    0.374307
    7.500000    0.473664    0.512334    0.333737
    7.600000    0.642145    0.633573    0.403946
    7.700000    0.734945    0.710435    0.555530
    7.800000    0.842970    0.827584    0.839334
    7.900000    0.858451    0.848270    1.059827
    8.000000    0.863896    0.886546    1.071367
    8.100000    1.005461    1.008607    1.152011
    8.200000    1.202098    1.211569    1.318446
    8.300000    1.362142    1.326390    1.298491
    8.400000    1.459726    1.452300    1.258347
    8.500000    1.661074    1.642036    1.252732
    8.600000    1.596657    1.577705    1.265620
    8.700000    1.419465    1.441571    1.399321
    8.800000    1.416265    1.385037    1.538267
    8.900000    1.354399    1.286858    1.464764
    9.000000    1.243335    1.209023    1.323728
    9.100000    1.203574    1.242238    1.189394
    9.200000    1.300237    1.346802    1.237415
    9.300000    1.394626    1.338646    1.210667
    9.400000    1.264350    1.257380    1.185086
    9.500000    1.203744    1.195625    1.188448
    9.600000    1.175131    1.121941    1.153873
    9.700000    1.110680    1.101161    1.107490
    9.800000    1.040395    1.107136    1.052997
    9.900000    1.127700    1.176097    1.097283
   10.000000    1.260528    1.267124    1.278373
   10.100000    1.314018    1.288826    1.422113
   10.200000    1.112293    1.109835    1.275622
   10.300000    0.944500    0.934185    1.096617
   10.400000    0.906061    0.895121    1.032909
   10.500000    0.935286    0.923277    1.095152
   10.600000    0.982779    0.986095    1.293387
   10.700000    1.153460    1.183301    1.585453
   10.800000    1.404280    1.485146    1.776216
   10.900000    1.840884    1.860420    1.944889
   11.000000    2.012397    1.975427    2.136166
   11.100000    2.059558    2.000447    2.169244
   11.200000    2.302958    2.187829    2.127756
   11.300000    2.372634    2.348368    2.219625
   11.400000    2.273404    2.199725    2.180198
   11.500000    2.140252    2.091072    2.166981
   11.600000    1.963891    1.897581    2.218401
   11.700000    1.942453    1.883336    2.380723
   11.800000    2.331011    2.314497    2.519187
   11.900000    2.799481    2.890023    2.631504
   12.000000    3.121783    3.302934    3.115225
   12.500000    2.541648    2.590287    1.989722
   13.000000    1.762836    1.759948    1.454641
   13.500000    1.383918    1.279844    1.266543
   14.000000    1.183003    1.164425    0.979439
   14.500000    1.468255    1.428702    1.316103
   15.000000    1.140411    1.218986    1.221143
   15.500000    1.062504    1.044809    0.902876
   16.000000    1.068260    1.048377    1.097638
   16.500000    1.024672    1.027230    1.039678
   17.000000    0.757288    0.772760    0.844919
   17.500000    0.585691    0.607853    1.240660
   18.000000    0.603784    0.570955    1.163811
   18.500000    0.677163    0.618752    0.621090
   19.000000    0.564698    0.608371    0.514862
   19.500000    0.557568    0.574352    0.494577
   20.000000    0.565910    0.589590    0.569431
   20.500000    0.541124    0.554020    0.521480
   21.000000    0.477601    0.464884    0.500185
   21.500000    0.410030    0.408888    0.451857
   22.000000    0.448303    0.464095    0.376639
   22.500000    0.424847    0.445341    0.442631
   23.000000    0.516427    0.513566    0.519417
   23.500000    0.509287    0.520212    0.481257
   24.000000    0.453164    0.432861    0.417214
```

Every transition under 30 eV was moved up by the 0.726 eV that brings the gap to HSE06's, with its dipole kept, and ε₁ was found again. That takes the mean static permittivity from 3.37 to 3.11, with principal values from 3.09 to 3.14.

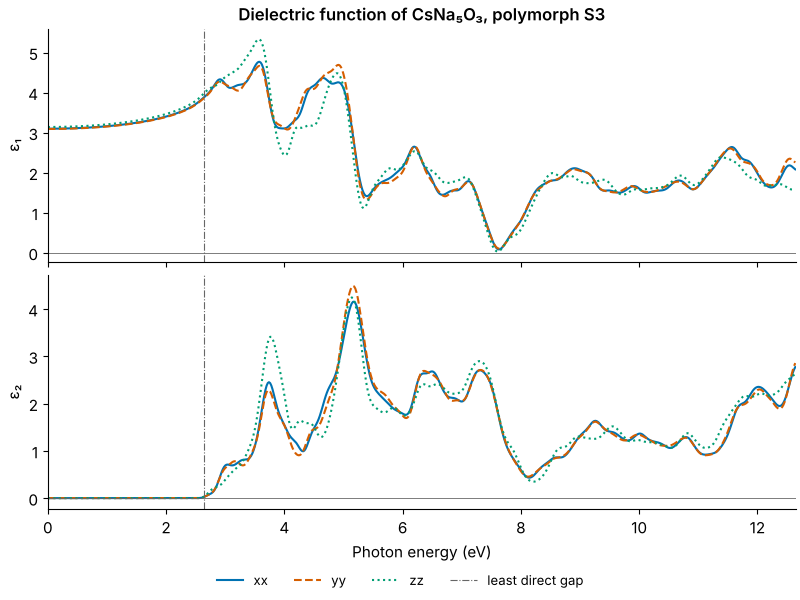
The real (top) and imaginary (bottom) diagonal parts of the dielectric tensor from independent transitions in r²SCAN+rVV10, moved up by 0.73 eV to HSE06's gap, smoothed by 0.05 eV.

The table gives the tensor that results, in the axes above, each value as a mean over 0.02 eV. The complex index is n + ik = √ε, the absorption coefficient is α = 4πk/λ, and the reflectance face on is |(√ε − 1)/(√ε + 1)|². In the table n, k and α are those of the mean of the tensor's diagonal, and R is the mean over its three principal polarisations.

| Energy (eV) | ε₁ xx | ε₁ yy | ε₁ zz | ε₁ xy | ε₁ xz | ε₁ yz | ε₂ xx | ε₂ yy | ε₂ zz | ε₂ xy | ε₂ xz | ε₂ yz | n | k | α (1/µm) | R (%) |
| --- | --- | --- | --- | --- | --- | --- | --- | --- | --- | --- | --- | --- | --- | --- | --- | --- |
| 0.0 | 3.10 | 3.09 | 3.14 | 0.00 | 0.00 | 0.00 | 0.00 | 0.00 | 0.00 | 0.00 | 0.00 | 0.00 | 1.763 | 0.000 | 0.00 | 7.6 |
| 0.5 | 3.11 | 3.10 | 3.15 | 0.00 | 0.00 | 0.00 | 0.00 | 0.00 | 0.00 | 0.00 | 0.00 | 0.00 | 1.767 | 0.000 | 0.00 | 7.7 |
| 1.0 | 3.16 | 3.15 | 3.21 | 0.00 | -0.01 | 0.00 | 0.00 | 0.00 | 0.00 | 0.00 | 0.00 | 0.00 | 1.781 | 0.000 | 0.00 | 7.9 |
| 1.5 | 3.25 | 3.24 | 3.30 | 0.01 | -0.01 | -0.01 | 0.00 | 0.00 | 0.00 | 0.00 | 0.00 | 0.00 | 1.806 | 0.000 | 0.00 | 8.2 |
| 1.7 | 3.30 | 3.29 | 3.35 | 0.01 | -0.01 | -0.01 | 0.00 | 0.00 | 0.00 | 0.00 | 0.00 | 0.00 | 1.820 | 0.000 | 0.00 | 8.5 |
| 1.8 | 3.33 | 3.32 | 3.39 | 0.01 | -0.01 | -0.01 | 0.00 | 0.00 | 0.00 | 0.00 | 0.00 | 0.00 | 1.829 | 0.000 | 0.00 | 8.6 |
| 1.9 | 3.36 | 3.35 | 3.42 | 0.01 | -0.01 | -0.01 | 0.00 | 0.00 | 0.00 | 0.00 | 0.00 | 0.00 | 1.838 | 0.000 | 0.00 | 8.7 |
| 2.0 | 3.40 | 3.39 | 3.46 | 0.01 | -0.01 | -0.01 | 0.00 | 0.00 | 0.00 | 0.00 | 0.00 | 0.00 | 1.849 | 0.000 | 0.00 | 8.9 |
| 2.1 | 3.44 | 3.43 | 3.51 | 0.01 | -0.01 | -0.01 | 0.00 | 0.00 | 0.00 | 0.00 | 0.00 | 0.00 | 1.860 | 0.000 | 0.00 | 9.0 |
| 2.2 | 3.49 | 3.48 | 3.56 | 0.01 | -0.01 | -0.01 | 0.00 | 0.00 | 0.00 | 0.00 | 0.00 | 0.00 | 1.874 | 0.000 | 0.00 | 9.2 |
| 2.3 | 3.55 | 3.54 | 3.62 | 0.01 | -0.01 | -0.01 | 0.00 | 0.00 | 0.00 | 0.00 | 0.00 | 0.00 | 1.889 | 0.000 | 0.00 | 9.5 |
| 2.4 | 3.62 | 3.61 | 3.70 | 0.01 | -0.01 | -0.01 | 0.00 | 0.00 | 0.00 | 0.00 | 0.00 | 0.00 | 1.908 | 0.000 | 0.00 | 9.7 |
| 2.5 | 3.71 | 3.69 | 3.79 | 0.01 | -0.01 | -0.01 | 0.00 | 0.00 | 0.00 | 0.00 | 0.00 | 0.00 | 1.931 | 0.000 | 0.00 | 10.1 |
| 2.6 | 3.83 | 3.81 | 3.91 | 0.01 | -0.01 | -0.01 | 0.00 | 0.00 | 0.00 | 0.00 | 0.00 | 0.00 | 1.962 | 0.000 | 0.00 | 10.5 |
| 2.7 | 3.96 | 3.93 | 4.08 | 0.02 | -0.02 | -0.01 | 0.07 | 0.07 | 0.09 | 0.00 | 0.00 | 0.00 | 1.997 | 0.019 | 0.51 | 11.1 |
| 2.8 | 4.13 | 4.12 | 4.14 | 0.00 | -0.02 | -0.01 | 0.11 | 0.11 | 0.22 | 0.00 | 0.00 | 0.00 | 2.033 | 0.036 | 1.04 | 11.6 |
| 2.9 | 4.39 | 4.32 | 4.24 | 0.05 | -0.03 | -0.02 | 0.40 | 0.41 | 0.24 | -0.02 | 0.00 | 0.00 | 2.080 | 0.085 | 2.49 | 12.4 |
| 3.0 | 4.20 | 4.18 | 4.40 | 0.01 | -0.03 | -0.02 | 0.75 | 0.66 | 0.39 | 0.08 | -0.02 | -0.01 | 2.069 | 0.145 | 4.40 | 12.4 |
| 3.1 | 4.09 | 4.16 | 4.48 | -0.06 | 0.00 | -0.01 | 0.67 | 0.75 | 0.53 | -0.07 | -0.01 | -0.01 | 2.065 | 0.157 | 4.93 | 12.3 |
| 3.2 | 4.19 | 4.01 | 4.55 | 0.15 | -0.05 | -0.04 | 0.73 | 0.79 | 0.66 | -0.06 | 0.02 | 0.01 | 2.070 | 0.176 | 5.70 | 12.4 |
| 3.3 | 4.19 | 4.13 | 4.76 | 0.04 | -0.05 | -0.04 | 0.83 | 0.65 | 0.76 | 0.16 | -0.05 | -0.03 | 2.096 | 0.178 | 5.95 | 12.8 |
| 3.4 | 4.34 | 4.41 | 4.95 | -0.09 | -0.02 | -0.02 | 0.80 | 0.82 | 1.04 | -0.02 | -0.01 | -0.01 | 2.147 | 0.206 | 7.11 | 13.6 |
| 3.5 | 4.67 | 4.54 | 5.23 | 0.09 | -0.12 | -0.09 | 1.04 | 1.07 | 1.38 | -0.04 | -0.04 | -0.03 | 2.209 | 0.264 | 9.36 | 14.8 |
| 3.6 | 4.84 | 4.77 | 5.41 | 0.05 | -0.03 | -0.04 | 1.70 | 1.61 | 2.25 | 0.05 | -0.18 | -0.13 | 2.274 | 0.407 | 14.86 | 16.4 |
| 3.7 | 4.28 | 4.16 | 4.76 | 0.09 | 0.08 | 0.04 | 2.51 | 2.38 | 3.27 | 0.09 | -0.10 | -0.11 | 2.188 | 0.622 | 23.31 | 17.0 |
| 3.8 | 3.29 | 3.35 | 3.46 | -0.06 | 0.10 | 0.09 | 2.36 | 2.15 | 3.49 | 0.15 | -0.07 | -0.07 | 1.957 | 0.681 | 26.23 | 15.0 |
| 3.9 | 3.10 | 3.20 | 2.71 | -0.09 | 0.11 | 0.09 | 1.78 | 1.72 | 2.85 | 0.02 | 0.01 | 0.00 | 1.827 | 0.580 | 22.91 | 12.5 |
| 4.0 | 3.08 | 3.11 | 2.35 | 0.00 | 0.03 | 0.04 | 1.56 | 1.58 | 2.22 | -0.07 | 0.06 | 0.03 | 1.762 | 0.507 | 20.55 | 10.9 |
| 4.1 | 3.19 | 3.06 | 2.65 | 0.15 | -0.03 | -0.01 | 1.27 | 1.16 | 1.39 | 0.07 | 0.00 | 0.00 | 1.761 | 0.362 | 15.04 | 9.2 |
| 4.2 | 3.32 | 3.42 | 3.23 | -0.06 | 0.06 | 0.04 | 1.21 | 0.91 | 1.58 | 0.25 | -0.06 | -0.04 | 1.852 | 0.332 | 14.15 | 10.3 |
| 4.3 | 3.56 | 3.85 | 3.06 | -0.24 | 0.07 | 0.05 | 0.92 | 0.90 | 1.64 | 0.03 | 0.05 | 0.03 | 1.894 | 0.304 | 13.25 | 10.7 |
| 4.4 | 4.10 | 4.16 | 3.22 | -0.06 | -0.03 | -0.01 | 1.15 | 1.31 | 1.58 | -0.14 | 0.07 | 0.04 | 1.985 | 0.340 | 15.15 | 12.1 |
| 4.5 | 4.15 | 4.04 | 3.12 | 0.08 | -0.06 | -0.03 | 1.50 | 1.47 | 1.54 | -0.02 | -0.01 | 0.00 | 1.978 | 0.380 | 17.33 | 12.2 |
| 4.6 | 4.35 | 4.29 | 3.41 | 0.07 | -0.04 | -0.03 | 1.70 | 1.52 | 1.25 | 0.07 | -0.04 | -0.03 | 2.037 | 0.365 | 17.02 | 12.9 |
| 4.7 | 4.36 | 4.49 | 3.95 | 0.01 | 0.01 | 0.01 | 2.20 | 1.90 | 1.37 | 0.20 | -0.10 | -0.07 | 2.110 | 0.432 | 20.59 | 14.4 |
| 4.8 | 4.19 | 4.52 | 4.35 | -0.20 | 0.08 | 0.05 | 2.43 | 2.23 | 1.86 | 0.22 | -0.03 | -0.02 | 2.147 | 0.506 | 24.64 | 15.5 |
| 4.9 | 4.28 | 4.74 | 4.55 | -0.37 | -0.01 | -0.01 | 2.71 | 2.70 | 2.62 | 0.03 | 0.00 | -0.01 | 2.211 | 0.605 | 30.04 | 17.2 |
| 5.0 | 4.16 | 4.54 | 4.21 | -0.27 | 0.03 | 0.02 | 3.38 | 3.69 | 3.59 | -0.26 | -0.13 | -0.13 | 2.224 | 0.799 | 40.51 | 19.3 |
| 5.1 | 3.57 | 3.69 | 3.25 | 0.01 | 0.20 | 0.19 | 4.02 | 4.39 | 4.26 | -0.26 | -0.05 | -0.08 | 2.120 | 0.997 | 51.51 | 21.0 |
| 5.2 | 2.47 | 2.42 | 1.96 | 0.06 | 0.15 | 0.19 | 4.23 | 4.55 | 4.22 | -0.13 | 0.08 | 0.09 | 1.895 | 1.144 | 60.28 | 21.8 |
| 5.3 | 1.59 | 1.46 | 1.05 | 0.05 | 0.11 | 0.08 | 3.64 | 3.80 | 3.27 | -0.08 | 0.14 | 0.17 | 1.611 | 1.108 | 59.50 | 19.9 |
| 5.4 | 1.35 | 1.27 | 1.19 | 0.05 | 0.01 | -0.03 | 2.82 | 2.91 | 2.24 | -0.06 | 0.17 | 0.15 | 1.451 | 0.916 | 50.14 | 15.2 |
| 5.5 | 1.59 | 1.52 | 1.64 | 0.03 | -0.06 | -0.08 | 2.35 | 2.41 | 1.94 | -0.02 | 0.16 | 0.10 | 1.470 | 0.760 | 42.35 | 12.0 |
| 5.6 | 1.73 | 1.72 | 1.82 | -0.02 | -0.18 | -0.12 | 2.20 | 2.26 | 1.86 | -0.05 | 0.06 | 0.02 | 1.499 | 0.702 | 39.87 | 11.1 |
| 5.7 | 1.80 | 1.75 | 2.02 | 0.04 | -0.09 | -0.04 | 2.07 | 2.21 | 1.79 | -0.10 | -0.09 | -0.06 | 1.517 | 0.667 | 38.53 | 10.5 |
| 5.8 | 1.87 | 1.75 | 2.14 | 0.07 | 0.01 | 0.01 | 1.94 | 2.01 | 1.91 | -0.04 | -0.07 | -0.02 | 1.526 | 0.640 | 37.62 | 10.2 |
| 5.9 | 2.01 | 1.88 | 2.04 | 0.08 | 0.03 | 0.00 | 1.84 | 1.89 | 1.90 | -0.05 | -0.05 | -0.01 | 1.533 | 0.612 | 36.63 | 9.7 |
| 6.0 | 2.12 | 1.98 | 2.15 | 0.10 | 0.09 | 0.04 | 1.79 | 1.74 | 1.73 | 0.04 | -0.02 | -0.01 | 1.550 | 0.565 | 34.37 | 9.1 |
| 6.1 | 2.42 | 2.38 | 2.39 | 0.03 | 0.08 | 0.03 | 1.73 | 1.66 | 1.78 | 0.06 | 0.13 | 0.07 | 1.636 | 0.526 | 32.52 | 9.4 |
| 6.2 | 2.75 | 2.75 | 2.59 | -0.01 | -0.12 | -0.07 | 2.19 | 2.13 | 2.03 | 0.06 | 0.12 | 0.06 | 1.750 | 0.606 | 38.06 | 11.7 |
| 6.3 | 2.37 | 2.41 | 2.39 | -0.06 | -0.15 | -0.07 | 2.67 | 2.70 | 2.43 | -0.02 | -0.07 | -0.04 | 1.721 | 0.755 | 48.23 | 13.7 |
| 6.4 | 2.06 | 1.98 | 2.09 | 0.05 | 0.01 | 0.01 | 2.61 | 2.68 | 2.38 | -0.06 | -0.14 | -0.07 | 1.630 | 0.784 | 50.84 | 13.4 |
| 6.5 | 1.85 | 1.78 | 2.06 | 0.04 | 0.12 | 0.06 | 2.73 | 2.62 | 2.36 | 0.07 | -0.04 | -0.02 | 1.595 | 0.806 | 53.09 | 13.6 |
| 6.6 | 1.47 | 1.54 | 1.89 | -0.06 | 0.06 | 0.03 | 2.53 | 2.52 | 2.44 | -0.01 | 0.08 | 0.05 | 1.519 | 0.821 | 54.92 | 13.5 |
| 6.7 | 1.43 | 1.38 | 1.74 | 0.05 | -0.03 | -0.02 | 2.23 | 2.29 | 2.31 | -0.06 | 0.05 | 0.03 | 1.458 | 0.781 | 53.05 | 12.4 |
| 6.8 | 1.55 | 1.49 | 1.75 | 0.06 | -0.04 | -0.02 | 2.11 | 2.03 | 2.21 | 0.06 | 0.01 | 0.00 | 1.456 | 0.727 | 50.07 | 11.2 |
| 6.9 | 1.55 | 1.59 | 1.79 | -0.04 | -0.03 | -0.01 | 2.12 | 2.09 | 2.21 | 0.04 | -0.02 | -0.01 | 1.473 | 0.727 | 50.82 | 11.3 |
| 7.0 | 1.61 | 1.61 | 1.84 | -0.01 | 0.00 | -0.01 | 2.00 | 2.03 | 2.23 | -0.03 | -0.04 | -0.02 | 1.478 | 0.706 | 50.11 | 11.0 |
| 7.1 | 1.84 | 1.81 | 1.92 | 0.02 | 0.04 | 0.02 | 2.18 | 2.17 | 2.51 | 0.00 | -0.02 | -0.02 | 1.550 | 0.738 | 53.12 | 12.0 |
| 7.2 | 1.67 | 1.67 | 1.61 | 0.01 | 0.04 | 0.03 | 2.59 | 2.56 | 2.83 | 0.02 | 0.02 | 0.02 | 1.547 | 0.861 | 62.80 | 14.4 |
| 7.3 | 1.22 | 1.25 | 1.18 | -0.02 | 0.00 | 0.00 | 2.74 | 2.74 | 2.92 | 0.01 | 0.03 | 0.01 | 1.461 | 0.958 | 70.88 | 16.2 |
| 7.4 | 0.80 | 0.78 | 0.69 | 0.00 | 0.00 | 0.02 | 2.63 | 2.66 | 2.82 | -0.02 | 0.00 | -0.01 | 1.335 | 1.013 | 75.98 | 17.6 |
| 7.5 | 0.37 | 0.35 | 0.21 | 0.01 | 0.02 | 0.02 | 2.43 | 2.39 | 2.49 | 0.02 | 0.01 | 0.02 | 1.176 | 1.036 | 78.74 | 19.0 |
| 7.6 | 0.04 | 0.07 | -0.02 | -0.02 | 0.03 | 0.01 | 1.87 | 1.86 | 1.88 | 0.00 | 0.04 | 0.03 | 0.975 | 0.959 | 73.89 | 19.1 |
| 7.7 | 0.14 | 0.15 | 0.14 | 0.00 | -0.04 | -0.03 | 1.30 | 1.33 | 1.36 | -0.02 | 0.06 | 0.04 | 0.859 | 0.773 | 60.30 | 15.2 |
| 7.8 | 0.39 | 0.37 | 0.37 | 0.02 | -0.05 | -0.03 | 0.97 | 0.98 | 1.13 | -0.01 | -0.01 | -0.01 | 0.857 | 0.598 | 47.29 | 9.9 |
| 7.9 | 0.61 | 0.58 | 0.42 | 0.02 | -0.01 | -0.01 | 0.78 | 0.77 | 0.97 | 0.01 | -0.03 | -0.02 | 0.875 | 0.479 | 38.38 | 6.6 |
| 8.0 | 0.79 | 0.80 | 0.55 | -0.01 | 0.01 | 0.01 | 0.59 | 0.56 | 0.63 | 0.03 | -0.01 | -0.01 | 0.905 | 0.328 | 26.57 | 3.3 |
| 8.1 | 1.09 | 1.12 | 0.88 | -0.03 | 0.01 | 0.00 | 0.42 | 0.43 | 0.40 | -0.01 | 0.00 | 0.00 | 1.035 | 0.203 | 16.64 | 1.1 |
| 8.2 | 1.43 | 1.42 | 1.22 | 0.00 | 0.02 | 0.01 | 0.44 | 0.48 | 0.33 | -0.03 | 0.00 | 0.00 | 1.178 | 0.179 | 14.84 | 1.4 |
| 8.3 | 1.64 | 1.60 | 1.54 | 0.03 | 0.00 | 0.00 | 0.60 | 0.61 | 0.38 | -0.01 | 0.02 | 0.01 | 1.278 | 0.207 | 17.42 | 2.3 |
| 8.4 | 1.72 | 1.70 | 1.80 | 0.01 | -0.01 | 0.00 | 0.71 | 0.68 | 0.51 | 0.02 | 0.00 | 0.00 | 1.340 | 0.236 | 20.11 | 3.1 |
| 8.5 | 1.81 | 1.81 | 2.00 | 0.00 | 0.01 | 0.01 | 0.81 | 0.79 | 0.76 | 0.00 | 0.01 | 0.00 | 1.398 | 0.281 | 24.21 | 4.1 |
| 8.6 | 1.80 | 1.81 | 1.96 | 0.01 | -0.01 | 0.01 | 0.87 | 0.86 | 1.03 | 0.01 | 0.01 | 0.01 | 1.402 | 0.329 | 28.64 | 4.6 |
| 8.7 | 1.90 | 1.91 | 1.86 | 0.00 | 0.03 | 0.02 | 0.85 | 0.87 | 1.07 | 0.00 | 0.02 | 0.03 | 1.414 | 0.329 | 29.01 | 4.7 |
| 8.8 | 2.06 | 2.03 | 1.92 | 0.01 | -0.01 | -0.01 | 0.96 | 0.97 | 1.11 | 0.00 | 0.05 | 0.04 | 1.458 | 0.346 | 30.90 | 5.4 |
| 8.9 | 2.12 | 2.10 | 1.90 | 0.01 | -0.04 | -0.02 | 1.15 | 1.16 | 1.29 | 0.00 | 0.04 | 0.03 | 1.485 | 0.403 | 36.36 | 6.3 |
| 9.0 | 2.07 | 2.04 | 1.76 | 0.02 | -0.05 | -0.04 | 1.33 | 1.30 | 1.30 | 0.02 | 0.01 | 0.02 | 1.469 | 0.447 | 40.79 | 6.7 |
| 9.1 | 2.01 | 2.02 | 1.73 | -0.02 | -0.04 | -0.04 | 1.42 | 1.40 | 1.27 | 0.01 | -0.02 | -0.01 | 1.464 | 0.467 | 43.07 | 6.9 |
| 9.2 | 1.93 | 1.91 | 1.74 | 0.02 | -0.01 | -0.01 | 1.61 | 1.60 | 1.25 | 0.00 | -0.02 | -0.01 | 1.456 | 0.512 | 47.71 | 7.5 |
| 9.3 | 1.64 | 1.64 | 1.79 | 0.00 | -0.02 | -0.02 | 1.64 | 1.62 | 1.25 | 0.02 | 0.01 | 0.01 | 1.405 | 0.535 | 50.46 | 7.5 |
| 9.4 | 1.53 | 1.54 | 1.84 | -0.01 | -0.05 | -0.04 | 1.45 | 1.47 | 1.36 | -0.02 | -0.01 | -0.01 | 1.380 | 0.517 | 49.24 | 7.0 |
| 9.5 | 1.57 | 1.52 | 1.75 | 0.05 | -0.01 | -0.01 | 1.41 | 1.40 | 1.52 | 0.00 | -0.05 | -0.04 | 1.374 | 0.524 | 50.49 | 7.0 |
| 9.6 | 1.51 | 1.50 | 1.53 | 0.01 | 0.01 | 0.01 | 1.38 | 1.32 | 1.51 | 0.06 | -0.02 | -0.01 | 1.337 | 0.525 | 51.05 | 6.8 |
| 9.7 | 1.49 | 1.54 | 1.44 | -0.04 | 0.02 | 0.01 | 1.27 | 1.23 | 1.37 | 0.04 | -0.02 | -0.01 | 1.316 | 0.490 | 48.16 | 6.1 |
| 9.8 | 1.59 | 1.64 | 1.47 | -0.06 | 0.02 | 0.01 | 1.20 | 1.21 | 1.20 | -0.01 | 0.03 | 0.02 | 1.331 | 0.453 | 45.02 | 5.6 |
| 9.9 | 1.68 | 1.67 | 1.60 | 0.01 | -0.04 | -0.02 | 1.27 | 1.32 | 1.21 | -0.06 | 0.02 | 0.01 | 1.366 | 0.463 | 46.46 | 6.0 |
| 10.0 | 1.61 | 1.57 | 1.56 | 0.04 | -0.05 | -0.03 | 1.39 | 1.36 | 1.24 | 0.03 | -0.01 | -0.01 | 1.350 | 0.492 | 49.90 | 6.3 |
| 10.1 | 1.48 | 1.51 | 1.58 | -0.03 | -0.04 | -0.02 | 1.30 | 1.28 | 1.18 | 0.02 | -0.06 | -0.04 | 1.323 | 0.474 | 48.54 | 5.9 |
| 10.2 | 1.52 | 1.51 | 1.61 | 0.01 | 0.03 | 0.01 | 1.21 | 1.22 | 1.18 | -0.01 | -0.06 | -0.04 | 1.325 | 0.454 | 46.94 | 5.6 |
| 10.3 | 1.55 | 1.55 | 1.61 | 0.00 | 0.04 | 0.02 | 1.19 | 1.14 | 1.17 | 0.04 | -0.02 | -0.01 | 1.327 | 0.438 | 45.77 | 5.3 |
| 10.4 | 1.55 | 1.62 | 1.64 | -0.06 | 0.04 | 0.02 | 1.14 | 1.11 | 1.12 | 0.02 | 0.02 | 0.00 | 1.335 | 0.421 | 44.35 | 5.1 |
| 10.5 | 1.63 | 1.69 | 1.70 | -0.04 | -0.02 | -0.01 | 1.05 | 1.10 | 1.07 | -0.05 | 0.04 | 0.02 | 1.352 | 0.396 | 42.18 | 4.9 |
| 10.6 | 1.79 | 1.77 | 1.85 | 0.02 | -0.05 | -0.03 | 1.09 | 1.15 | 1.07 | -0.05 | -0.03 | -0.02 | 1.400 | 0.394 | 42.35 | 5.3 |
| 10.7 | 1.81 | 1.77 | 1.95 | 0.04 | 0.01 | 0.01 | 1.23 | 1.24 | 1.23 | -0.01 | -0.07 | -0.04 | 1.426 | 0.432 | 46.88 | 6.1 |
| 10.8 | 1.70 | 1.68 | 1.84 | 0.02 | 0.07 | 0.04 | 1.32 | 1.30 | 1.41 | 0.03 | -0.03 | -0.01 | 1.403 | 0.479 | 52.38 | 6.5 |
| 10.9 | 1.55 | 1.56 | 1.67 | -0.01 | 0.05 | 0.03 | 1.18 | 1.17 | 1.31 | 0.01 | 0.04 | 0.02 | 1.341 | 0.454 | 50.19 | 5.7 |
| 11.0 | 1.65 | 1.64 | 1.72 | 0.00 | 0.00 | 0.00 | 0.97 | 0.97 | 1.14 | 0.01 | 0.05 | 0.03 | 1.347 | 0.381 | 42.49 | 4.7 |
| 11.1 | 1.85 | 1.85 | 1.89 | -0.01 | -0.03 | -0.02 | 0.91 | 0.90 | 1.05 | 0.01 | 0.01 | 0.01 | 1.405 | 0.338 | 38.05 | 4.7 |
| 11.2 | 2.01 | 2.02 | 2.09 | -0.02 | 0.00 | -0.01 | 0.93 | 0.92 | 1.08 | 0.02 | -0.03 | -0.01 | 1.467 | 0.333 | 37.77 | 5.3 |
| 11.3 | 2.20 | 2.23 | 2.33 | -0.03 | 0.03 | 0.02 | 0.96 | 0.95 | 1.21 | 0.00 | 0.01 | 0.00 | 1.538 | 0.338 | 38.72 | 6.2 |
| 11.4 | 2.42 | 2.45 | 2.40 | -0.03 | -0.01 | 0.00 | 1.10 | 1.12 | 1.53 | -0.03 | 0.02 | 0.01 | 1.605 | 0.390 | 45.03 | 7.5 |
| 11.5 | 2.60 | 2.61 | 2.35 | 0.00 | -0.03 | -0.02 | 1.32 | 1.39 | 1.72 | -0.06 | 0.00 | 0.00 | 1.649 | 0.448 | 52.19 | 8.7 |
| 11.6 | 2.67 | 2.59 | 2.28 | 0.07 | -0.01 | -0.01 | 1.73 | 1.78 | 1.90 | -0.03 | -0.04 | -0.02 | 1.675 | 0.538 | 63.28 | 10.1 |
| 11.7 | 2.39 | 2.33 | 2.18 | 0.04 | 0.04 | 0.03 | 2.01 | 1.98 | 2.09 | 0.02 | -0.04 | -0.03 | 1.638 | 0.618 | 73.34 | 10.8 |
| 11.8 | 2.32 | 2.25 | 1.96 | 0.05 | 0.06 | 0.04 | 2.01 | 1.97 | 2.18 | 0.04 | 0.02 | 0.01 | 1.607 | 0.639 | 76.40 | 10.8 |
| 11.9 | 2.24 | 2.21 | 1.85 | -0.01 | 0.00 | 0.00 | 2.25 | 2.13 | 2.13 | 0.09 | 0.05 | 0.03 | 1.601 | 0.678 | 81.77 | 11.4 |
| 12.0 | 1.98 | 2.04 | 1.83 | -0.06 | -0.01 | 0.00 | 2.37 | 2.32 | 2.20 | 0.01 | 0.00 | 0.00 | 1.574 | 0.729 | 88.67 | 12.0 |
| 12.1 | 1.74 | 1.75 | 1.67 | 0.01 | 0.00 | 0.00 | 2.32 | 2.26 | 2.22 | 0.02 | 0.01 | 0.01 | 1.511 | 0.750 | 91.95 | 12.0 |
| 12.2 | 1.62 | 1.69 | 1.67 | -0.04 | 0.02 | 0.01 | 2.17 | 2.12 | 2.15 | 0.03 | 0.01 | 0.01 | 1.479 | 0.727 | 89.87 | 11.4 |
| 12.3 | 1.64 | 1.69 | 1.69 | -0.02 | 0.00 | 0.00 | 2.00 | 1.95 | 2.20 | 0.02 | 0.05 | 0.03 | 1.469 | 0.698 | 86.99 | 10.7 |
| 12.4 | 1.88 | 1.99 | 1.73 | -0.06 | -0.04 | -0.02 | 1.91 | 1.85 | 2.32 | 0.04 | 0.03 | 0.01 | 1.520 | 0.667 | 83.78 | 10.6 |
| 12.5 | 2.20 | 2.36 | 1.62 | -0.09 | -0.01 | -0.01 | 2.18 | 2.16 | 2.50 | 0.02 | 0.02 | 0.03 | 1.602 | 0.712 | 90.18 | 12.2 |
| 12.6 | 2.14 | 2.32 | 1.57 | -0.11 | -0.09 | -0.07 | 2.70 | 2.77 | 2.57 | -0.04 | 0.06 | 0.03 | 1.637 | 0.818 | 104.49 | 14.2 |
| 13.0 | 0.93 | 0.70 | 0.32 | 0.15 | 0.05 | 0.05 | 3.07 | 3.07 | 2.46 | 0.08 | -0.07 | -0.06 | 1.340 | 1.069 | 140.90 | 19.2 |
| 13.5 | -0.17 | -0.15 | 0.16 | 0.00 | -0.01 | 0.02 | 2.57 | 2.50 | 2.67 | 0.07 | 0.05 | 0.06 | 1.124 | 1.147 | 156.99 | 22.9 |
| 14.0 | 0.23 | 0.11 | 0.20 | 0.10 | -0.08 | -0.06 | 1.42 | 1.44 | 1.19 | -0.05 | -0.03 | -0.01 | 0.879 | 0.769 | 109.17 | 14.8 |
| 14.5 | 0.48 | 0.46 | 0.34 | 0.02 | -0.05 | -0.03 | 1.01 | 1.06 | 1.01 | -0.04 | 0.02 | 0.01 | 0.878 | 0.584 | 85.80 | 9.3 |
| 15.0 | 0.54 | 0.65 | 0.71 | -0.11 | 0.00 | 0.00 | 1.56 | 1.58 | 1.19 | 0.00 | -0.06 | -0.04 | 1.051 | 0.687 | 104.49 | 10.2 |
| 15.5 | 0.34 | 0.26 | 0.42 | 0.06 | -0.08 | -0.05 | 1.46 | 1.36 | 1.27 | 0.09 | 0.01 | 0.02 | 0.935 | 0.730 | 114.75 | 12.6 |
| 16.0 | 0.24 | 0.17 | 0.44 | 0.06 | -0.05 | -0.03 | 0.96 | 0.93 | 0.85 | 0.03 | 0.03 | 0.03 | 0.788 | 0.580 | 93.99 | 11.0 |
| 16.5 | 0.41 | 0.40 | 0.69 | 0.02 | 0.00 | 0.00 | 1.09 | 1.10 | 1.13 | -0.03 | -0.02 | 0.00 | 0.925 | 0.596 | 99.62 | 9.1 |
| 17.0 | 0.28 | 0.20 | 0.56 | 0.06 | -0.09 | -0.07 | 1.15 | 1.15 | 0.95 | 0.00 | -0.02 | -0.01 | 0.864 | 0.629 | 108.36 | 10.9 |
| 17.5 | 0.15 | 0.17 | 0.49 | -0.03 | -0.01 | 0.00 | 0.92 | 0.93 | 1.00 | 0.00 | 0.00 | 0.00 | 0.794 | 0.600 | 106.40 | 11.7 |
| 18.0 | 0.19 | 0.19 | 0.72 | 0.00 | 0.00 | 0.00 | 0.80 | 0.82 | 1.04 | -0.01 | -0.01 | -0.01 | 0.814 | 0.544 | 99.19 | 10.3 |
| 18.5 | 0.40 | 0.35 | 0.25 | 0.03 | 0.05 | 0.03 | 0.63 | 0.60 | 1.48 | 0.02 | -0.05 | -0.03 | 0.805 | 0.560 | 105.04 | 9.8 |
| 19.0 | 0.49 | 0.48 | -0.09 | 0.02 | 0.00 | 0.00 | 0.60 | 0.59 | 0.75 | 0.01 | -0.02 | -0.01 | 0.708 | 0.456 | 87.87 | 10.5 |
| 19.5 | 0.37 | 0.41 | 0.23 | -0.04 | 0.02 | 0.02 | 0.68 | 0.69 | 0.56 | -0.01 | 0.00 | 0.00 | 0.728 | 0.440 | 87.03 | 8.7 |
| 20.0 | 0.48 | 0.47 | 0.35 | 0.01 | 0.01 | 0.00 | 0.56 | 0.55 | 0.51 | 0.01 | 0.00 | 0.00 | 0.750 | 0.360 | 72.90 | 6.1 |
| 20.5 | 0.47 | 0.45 | 0.48 | 0.02 | 0.00 | 0.00 | 0.61 | 0.59 | 0.49 | 0.02 | 0.01 | 0.00 | 0.775 | 0.363 | 75.41 | 5.6 |
| 21.0 | 0.45 | 0.44 | 0.42 | 0.01 | 0.00 | 0.01 | 0.61 | 0.60 | 0.52 | 0.01 | 0.01 | 0.01 | 0.763 | 0.379 | 80.70 | 6.2 |
| 21.5 | 0.42 | 0.41 | 0.47 | 0.01 | -0.01 | -0.01 | 0.48 | 0.48 | 0.51 | 0.00 | 0.00 | 0.00 | 0.737 | 0.332 | 72.32 | 5.8 |
| 22.0 | 0.45 | 0.45 | 0.45 | 0.00 | 0.00 | 0.00 | 0.44 | 0.43 | 0.47 | 0.00 | 0.00 | 0.00 | 0.735 | 0.305 | 67.93 | 5.3 |
| 22.5 | 0.53 | 0.53 | 0.43 | 0.01 | 0.00 | 0.00 | 0.41 | 0.40 | 0.38 | 0.00 | 0.01 | 0.00 | 0.755 | 0.263 | 60.08 | 4.2 |
| 23.0 | 0.49 | 0.51 | 0.55 | -0.02 | 0.01 | 0.00 | 0.40 | 0.40 | 0.41 | 0.00 | -0.01 | -0.01 | 0.768 | 0.263 | 61.41 | 3.9 |
| 23.5 | 0.58 | 0.57 | 0.51 | 0.01 | 0.00 | 0.00 | 0.45 | 0.44 | 0.47 | 0.01 | 0.01 | 0.00 | 0.796 | 0.286 | 68.09 | 3.7 |
| 24.0 | 0.51 | 0.51 | 0.48 | 0.00 | 0.00 | 0.00 | 0.47 | 0.47 | 0.49 | 0.00 | -0.01 | -0.01 | 0.772 | 0.308 | 74.84 | 4.5 |
| 24.5 | 0.41 | 0.40 | 0.40 | 0.02 | 0.00 | 0.00 | 0.50 | 0.50 | 0.45 | 0.00 | 0.01 | 0.00 | 0.720 | 0.335 | 83.24 | 6.2 |

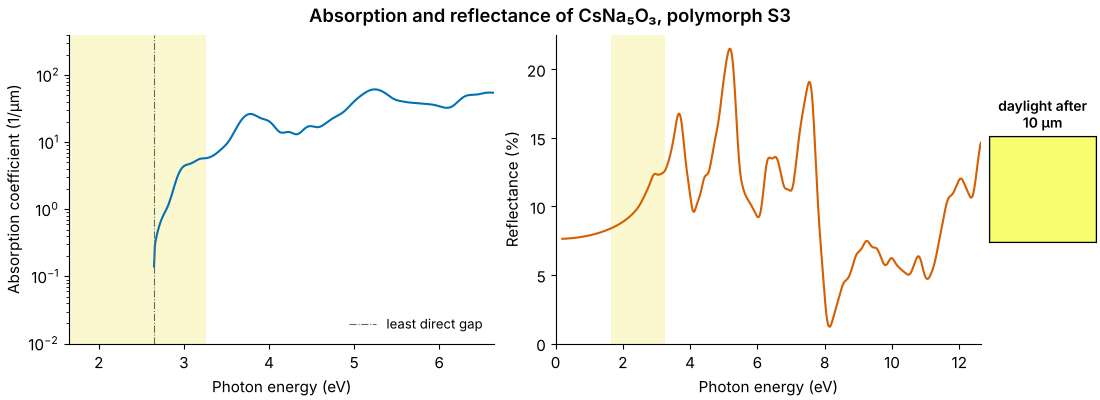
The absorption coefficient of the mean permittivity (left), and the reflectance face on as a mean over polarisations, smoothed by 0.05 eV (middle), moved up by 0.73 eV to HSE06's gap. Yellow marks the visible range. The square is the colour of daylight after 10 µm of the crystal, with no loss to reflection.

Daylight that has passed 10 µm of the crystal has the CIELAB coordinates L* 99, a* -25, b* 68, which is yellow-green. With no shift it has L* 17, a* 58, b* 29, which is dark red. Daylight and the eye are the CIE's standards, D65 and the observer of 1931.

These are the most prominent peaks of the mean ε₂ between bands below 13 eV, after smoothing by 0.1 eV. The shares are those of the transitions within 0.25 eV of each, by the shells on which they start and end.

| Energy (eV) | ε₂ | Largest shares |
| --- | --- | --- |
| 3.76 | 2.47 | O p → Cs d 27%, O p → Cs p 25% and O p → O p 14% |
| 5.16 | 4.03 | O p → Cs d 41%, O p → Cs p 14% and O p → O p 14% |
| 6.44 | 2.55 | O p → O p 31%, O p → Na p 21% and O p → Cs d 16% |
| 7.32 | 2.69 | O p → O p 34%, O p → Cs d 22% and O p → Na p 17% |
| 9.28 | 1.47 | O p → Cs d 43%, O p → Na s 17% and O p → O p 9% |

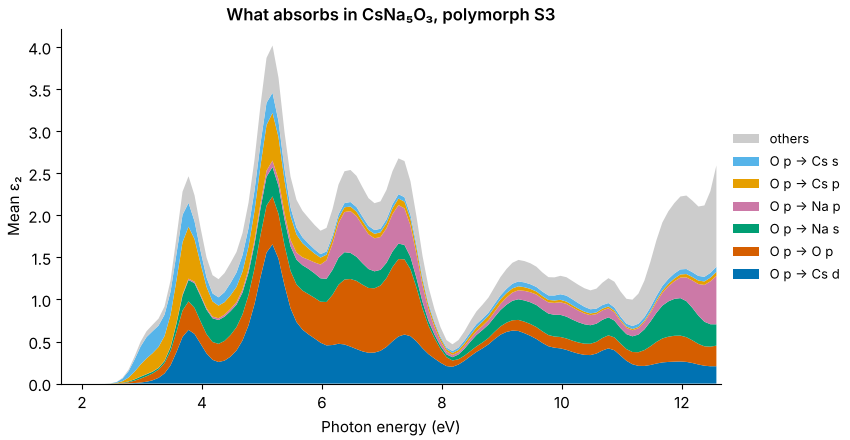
The mean ε₂, moved up by 0.73 eV to HSE06's gap, smoothed by 0.1 eV and split by the shells on which its transitions start and end. The shares are those at the coarser mesh's points, by the states' weights in the atoms' spheres.

#### Energy loss and films

A fast electron loses energy in proportion to −Im(1/ε), which peaks at a plasmon, where ε₁ passes through zero. A peak at which ε₁ stays far from zero comes from transitions between bands, and the main plasmon can lie above the range shown. Local fields, which are left out, move such peaks, and transitions above 30 eV count here only by their static part. The curve is highest near the end of its range, and isn't reliable there, since local fields can damp such a rise strongly and the calculated bands are running out.

A free-standing film of thickness d passes the share |(1 − r²) e^(iδ) / (1 − r² e^(2iδ))|² of the light, with r = (√ε − 1)/(√ε + 1) and δ = 2π √ε d/λ. The table gives it in %, for the mean permittivity.

| Wavelength (nm) | 50 nm | 200 nm | 1000 nm |
| --- | --- | --- | --- |
| 193 | 7.4 | 0.0 | 0.0 |
| 248 | 10.2 | 0.0 | 0.0 |
| 355 | 42.3 | 11.3 | 0.0 |
| 405 | 51.1 | 32.9 | 0.7 |
| 486 | 68.3 | 68.4 | 100.0 |
| 589 | 76.5 | 80.8 | 76.3 |
| 656 | 80.1 | 94.6 | 72.6 |
| 1064 | 91.3 | 78.3 | 76.4 |
| 1550 | 95.7 | 73.5 | 81.4 |
| 2500 | 98.3 | 82.1 | 74.9 |

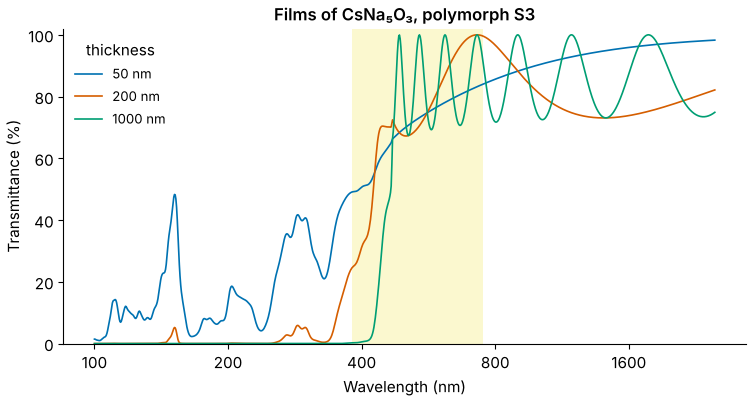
The transmittance of free-standing films of fine grains, with their interference fringes, moved up by 0.73 eV to HSE06's gap. Yellow marks the visible range.

#### Refractive index

Under the gap the principal indices are the roots of the tensor's eigenvalues, and the birefringence is the greatest less the least. The lattice's part, which lowers the index in the infrared, is left out.

| Wavelength (nm) | Least | Middle | Greatest | Mean | Birefringence |
| --- | --- | --- | --- | --- | --- |
| 589 | 1.852 | 1.856 | 1.874 | 1.861 | 0.022 |
| 656 | 1.829 | 1.833 | 1.849 | 1.837 | 0.020 |
| 1064 | 1.781 | 1.784 | 1.798 | 1.788 | 0.017 |
| 1550 | 1.768 | 1.771 | 1.784 | 1.774 | 0.016 |
| 2500 | 1.761 | 1.764 | 1.776 | 1.767 | 0.015 |
| 5000 | 1.758 | 1.761 | 1.773 | 1.764 | 0.015 |

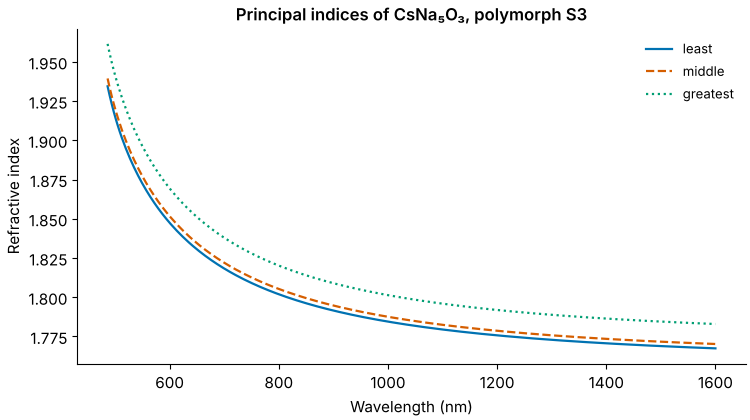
The three principal refractive indices where the crystal doesn't absorb by direct transitions, moved up by 0.73 eV to HSE06's gap. The lattice's part is left out.

Up to 1.99 eV the mean permittivity fits Sellmeier's form n² = 2.1143 + 0.9945 λ²/(λ² − 0.09077), with λ in µm, and misses by 1.6e-04 as a root mean square. From it come the group index, n − λ dn/dλ, and the dispersion of the group velocity, λ³/(2πc²) d²n/dλ². The lattice's part, which turns the dispersion negative in the infrared, is left out.

| Wavelength (nm) | Index | Group index | Dispersion (fs²/mm) |
| --- | --- | --- | --- |
| 656 | 1.837 | 2.020 | 846 |
| 1064 | 1.788 | 1.840 | 330 |
| 1550 | 1.774 | 1.797 | 197 |
| 2500 | 1.767 | 1.776 | 114 |

#### Excitons

The gap is indirect, so this is the exciton between the two band edges, and not the one that light makes directly. The band structure's run gave the edges' curvatures along x, y and z, as inverse masses in units of the free electron's: 0.425, 0.052, 0.000 for holes and 2.058, 2.058, 0.451 for electrons. Their means are 0.159 and 1.522, so the reduced mass is μ = 1/(0.159 + 1.522) = 0.595. With the electronic permittivity ε = 3.11, the hydrogen model binds an exciton by 13.606 eV × μ/ε² = 837 meV, at a radius of 0.529 Å × ε/μ = 2.8 Å. That radius is under 8 Å, the least at which the model is trusted here, so the number only says that the exciton is tightly bound.

#### As a solar absorber

A film of thickness d with a mirror behind it absorbs the share 1 − exp(−2αd) of each energy in the standard spectrum AM1.5G (ASTM G173, 1000 W/m²), which gives its short-circuit current J. Its dark current is taken as the emission of a perfect absorber with its gap of 2.6414 eV, without spin–orbit coupling, at 300 K: J₀ = 2πq (kT)³ (x² + 2x + 2) exp(−x)/(h³c²) = 1.23e-38 mA/cm², with q the electron's charge and x the gap over kT. So a weak edge lowers the current, and isn't allowed to raise the open-circuit voltage, V = kT ln(J/J₀ + 1)/q. The efficiency is the greatest power on the diode's curve, J × V × the fill factor, over the sunlight's. All the sunlight above the gap would give 4.6 mA/cm² and 9.9%, which is Shockley and Queisser's limit. Defects, reflection and transport are left out.

| Thickness (nm) | J (mA/cm²) | Share of the light above the gap (%) | V (V) | Fill factor | Efficiency (%) |
| --- | --- | --- | --- | --- | --- |
| 50 | 1.32 | 29 | 2.264 | 0.938 | 2.8 |
| 100 | 2.00 | 44 | 2.275 | 0.938 | 4.3 |
| 200 | 2.74 | 60 | 2.283 | 0.939 | 5.9 |
| 500 | 3.55 | 77 | 2.289 | 0.939 | 7.6 |
| 1000 | 4.01 | 87 | 2.293 | 0.939 | 8.6 |
| 2000 | 4.32 | 94 | 2.294 | 0.939 | 9.3 |
| 5000 | 4.48 | 98 | 2.295 | 0.939 | 9.7 |

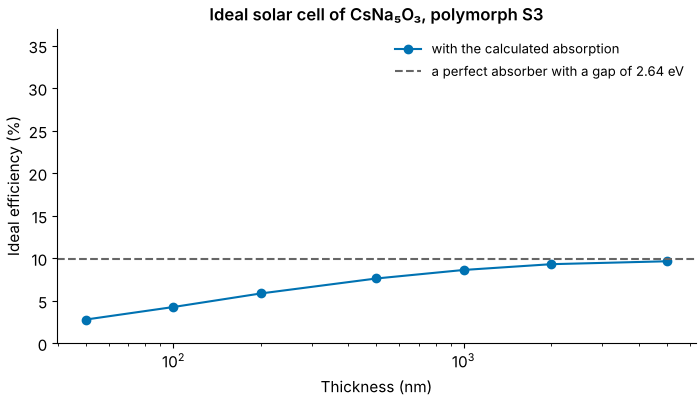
An ideal solar cell's efficiency against the film's thickness, with two passes of the light and a perfect absorber's dark current.

#### Error bars

Each value was found again from the coarser mesh's spectrum, and with the gap raised by its own error bar. Its error bar is the root of the sum of the two changes' squares. That covers the sampling of the Brillouin zone alone. The last column has each value with r²SCAN+rVV10's own gap, and so shows how much it hangs on the functional. Neither covers excitons, local fields or the lattice's motion.

|  | Finer mesh | Coarser mesh | Gap raised by its error bar | ± | With no shift |
| --- | --- | --- | --- | --- | --- |
| Mean electronic permittivity after the shift | 3.109 | 3.110 | 3.108 | 0.001 | 3.375 |
| Least principal permittivity | 3.088 | 3.088 | 3.088 | 0.001 | 3.348 |
| Greatest principal permittivity | 3.140 | 3.143 | 3.140 | 0.003 | 3.416 |
| Mean index at 589 nm | 1.8610 | 1.8619 | 1.8607 | 0.0010 | – |
| Birefringence at 589 nm without local fields | 0.0223 | 0.0250 | 0.0223 | 0.0026 | – |
| Energy at which absorption first reaches 1 per µm (eV) | 2.794 | 2.735 | 2.796 | 0.059 | 2.111 |
| Absorption 0.5 eV above the least direct gap (1/µm) | 5.38 | 4.75 | 5.38 | 0.63 | 4.09 |
| Absorption 1 eV above the least direct gap (1/µm) | 19.13 | 17.41 | 19.14 | 1.72 | 15.18 |
| Ideal solar efficiency of a 500 nm film (%) | 7.63 | 8.06 | 7.61 | 0.43 | 19.77 |
| Ideal solar efficiency of a 2 µm film (%) | 9.31 | 9.47 | 9.28 | 0.16 | 23.21 |
| Solar limit of a perfect absorber with the same gap (%) | 9.89 | 9.89 | 9.86 | 0.03 | 24.69 |
| Reflectance at 589 nm (%) | 9.06 | 9.07 | 9.05 | 0.01 | 12.30 |

The error bar of HSE06's gaps is the 0.0018 eV between its two meshes, and covers the mesh alone.

#### Limits

The shift rests on HSE06. Another hybrid can give another gap, which the error bars don't cover.

The exciton's radius is too small for the hydrogen model, so its binding is only a rough size.

Local fields differ between the axes, so they can change the birefringence by far more than its error bar here. A self-consistent response to a field includes them, and this spectrum doesn't.

Gaussians at a few k-points give the absorption just above the edge as separate bumps, and what they spill under the least direct gap is cut from ε₂ but kept in ε₁. So the onset and any thin film's efficiency are rough.

HSE06's gap may not have fully settled, since a run with more cycles gives a slightly different one. The error bars don't cover that.

```

mean index at 589 nm: 1.884, not 1.861 (1% more)
local fields are still left out, and the other values, tables and pictures keep the first bands
wall time: 343 s on 16 CPU cores (Intel(R) Xeon(R) Processor @ 2.80GHz)
```

Further known sources of error: the limited number of empty bands; the electrons' incomplete convergence.

## Carrier masses

The bands are VASP's, in r²SCAN, with a Hubbard U where the polymorph has one.

### Carrier masses of CsNa5O3 (S3)

State S3 stands for the polymorph. Values are also given for S2, which has no share of its own.

### Ordering S3

#### The bands

The cell, in Å, is the one relaxed in r²SCAN+rVV10, with 18 atoms. Tensors below are in its Cartesian frame, directions in square brackets are the nearest short multiples of its vectors, within 8°, and k-points are fractions of its reciprocal vectors.

```
    3.8954     0.0003     0.0016
    1.9471     3.3743     0.0032
    1.8219     1.0099    22.6588
```

The density was found in r²SCAN with spin–orbit coupling, in VASP, with plane waves to 500 eV on an 8×8×2 mesh. rVV10, which serves the forces, is left out.

VASP printed these iterations, with the energy, its change and the residuals:

```
       N       E                     dE             d eps       ncg     rms          rms(c)
DAV:   1    -0.149543582119E+03   -0.14954E+03   -0.27984E+00 26288   0.201E+01    0.585E+00
DAV:   2    -0.149554227312E+03   -0.10645E-01   -0.92415E-01 26016   0.610E+00    0.564E+00
DAV:   3    -0.149485080903E+03    0.69146E-01   -0.14196E-01 28400   0.227E+00    0.195E+00
DAV:   4    -0.149479457563E+03    0.56233E-02   -0.37263E-02 28776   0.106E+00    0.178E+00
DAV:   5    -0.149460718546E+03    0.18739E-01   -0.90263E-03 28368   0.896E-01    0.107E+00
DAV:   6    -0.149439187794E+03    0.21531E-01   -0.22044E-02 28576   0.161E+00    0.718E-01
DAV:   7    -0.149436017145E+03    0.31706E-02   -0.77955E-03 28544   0.839E-01    0.208E-01
DAV:   8    -0.149430730286E+03    0.52869E-02   -0.23479E-03 35960   0.128E+00    0.115E-01
DAV:   9    -0.149427769102E+03    0.29612E-02   -0.31951E-03 34984   0.203E+00    0.135E-01
DAV:  10    -0.149428368334E+03   -0.59923E-03   -0.67853E-03 30016   0.102E+00    0.263E-01
DAV:  11    -0.149428723660E+03   -0.35533E-03   -0.42166E-03 26560   0.473E-01    0.198E-01
DAV:  12    -0.149428752276E+03   -0.28616E-04   -0.93721E-05 19560   0.720E-02    0.175E-01
DAV:  13    -0.149428771399E+03   -0.19123E-04   -0.19930E-04 20896   0.298E-01    0.148E-01
DAV:  14    -0.149428791516E+03   -0.20117E-04   -0.26512E-04 24040   0.217E-01    0.643E-02
DAV:  15    -0.149428799564E+03   -0.80479E-05   -0.13698E-04 20504   0.161E-01    0.450E-02
DAV:  16    -0.149428793231E+03    0.63325E-05   -0.26509E-05 12800   0.475E-02    0.385E-02
DAV:  17    -0.149428794732E+03   -0.15013E-05   -0.10421E-05 12608   0.576E-02
   1 F= -.14942879E+03 E0= -.14942879E+03  d E =-.275224E-28  mag=     0.0000     0.0000     0.0000
```

Transport needs the bands' slopes within a few kT of each edge, which a uniform mesh smooths over where a valley is narrow. So the levels were found on a 12×12×2 mesh, and its spacing was then halved, up to three times, wherever a band bends sharply near an edge. That gave 215 distinct k-points, 148 of them on the uniform mesh. 18 valence and 2 conduction bands come within 1.2 eV of the edges, and BoltzTraP2 fitted each by a Fourier series that reaches 84 Å in real space. The density, the levels and the fit took 16615 s on 16 CPUs (AMD EPYC).

These are the levels in eV that VASP returned at the 160 k-points that come nearest to either edge, with the nearest first. V1 is the highest valence level and C1 the lowest conduction level, and each stands for a pair of spinors.

| k | V3 | V2 | V1 | C1 | C2 |
| --- | --- | --- | --- | --- | --- |
| (0, 0, 0) | 1.4397 | 1.4485 | 1.4574 | 3.4447 | 4.4976 |
| (0, 0.125, 0.5) | 1.4244 | 1.4360 | 1.4575 | 3.7819 | 4.8463 |
| (0, 0, 0.5) | 1.4394 | 1.4484 | 1.4574 | 3.4599 | 4.3733 |
| (0, 0, 0.25) | 1.4396 | 1.4484 | 1.4574 | 3.4522 | 4.4245 |
| (0, 0.125, 0) | 1.4242 | 1.4358 | 1.4574 | 3.7785 | 4.9009 |
| (0, 0.125, 0.25) | 1.4244 | 1.4360 | 1.4574 | 3.7794 | 4.8811 |
| (0, 0.125, −0.25) | 1.4241 | 1.4358 | 1.4574 | 3.7809 | 4.8615 |
| (0.125, 0, 0) | 1.4245 | 1.4356 | 1.4572 | 3.7785 | 4.9005 |
| (0.125, 0, 0.5) | 1.4246 | 1.4358 | 1.4572 | 3.7819 | 4.8461 |
| (0.125, 0, −0.25) | 1.4244 | 1.4355 | 1.4572 | 3.7809 | 4.8608 |
| (0.125, 0.125, 0.5) | 1.4243 | 1.4356 | 1.4572 | 3.7816 | 4.8453 |
| (0.125, 0, 0.25) | 1.4247 | 1.4358 | 1.4571 | 3.7794 | 4.8813 |
| (0.125, 0.125, 0) | 1.4244 | 1.4358 | 1.4571 | 3.7781 | 4.9000 |
| (0.125, 0.125, 0.25) | 1.4242 | 1.4356 | 1.4571 | 3.7793 | 4.8801 |
| (0.125, 0.125, −0.25) | 1.4246 | 1.4359 | 1.4571 | 3.7804 | 4.8603 |
| (0, 0.083, 0.25) | 1.4313 | 1.4400 | 1.4567 | 3.6163 | 4.6437 |
| (0, 0.083, 0) | 1.4313 | 1.4400 | 1.4566 | 3.6132 | 4.6853 |
| (0, 0.083, −0.25) | 1.4312 | 1.4399 | 1.4566 | 3.6180 | 4.6280 |
| (0, 0.083, 0.5) | 1.4313 | 1.4399 | 1.4565 | 3.6211 | 4.5982 |
| (0.083, 0, 0) | 1.4319 | 1.4399 | 1.4563 | 3.6133 | 4.6850 |
| (0.083, 0.083, 0.5) | 1.4315 | 1.4397 | 1.4563 | 3.6211 | 4.5984 |
| (0.083, 0, 0.25) | 1.4319 | 1.4399 | 1.4563 | 3.6164 | 4.6441 |
| (0.083, 0.083, 0.25) | 1.4315 | 1.4397 | 1.4563 | 3.6161 | 4.6476 |
| (0.083, 0.083, −0.25) | 1.4316 | 1.4398 | 1.4563 | 3.6184 | 4.6236 |
| (0.083, 0, 0.5) | 1.4318 | 1.4398 | 1.4562 | 3.6212 | 4.5981 |
| (0.083, 0.083, 0) | 1.4316 | 1.4398 | 1.4562 | 3.6135 | 4.6835 |
| (0.083, 0, −0.25) | 1.4318 | 1.4398 | 1.4562 | 3.6180 | 4.6275 |
| (0, 0.167, 0) | 1.4195 | 1.4312 | 1.4559 | 3.9491 | 5.1749 |
| (0, 0.167, 0.5) | 1.4198 | 1.4318 | 1.4559 | 3.9500 | 5.1477 |
| (0.167, 0, 0.5) | 1.4195 | 1.4316 | 1.4557 | 3.9498 | 5.1475 |
| (0.167, 0, 0) | 1.4192 | 1.4310 | 1.4556 | 3.9489 | 5.1740 |
| (0.167, 0.167, 0.5) | 1.4195 | 1.4314 | 1.4556 | 3.9482 | 5.1447 |
| (0.167, 0.167, 0) | 1.4194 | 1.4312 | 1.4555 | 3.9470 | 5.1747 |
| (0, 0.042, 0.25) | 1.4381 | 1.4465 | 1.4544 | 3.4963 | 4.4840 |
| (0, 0.042, 0) | 1.4381 | 1.4465 | 1.4543 | 3.4905 | 4.5460 |
| (0, 0.042, 0.5) | 1.4380 | 1.4466 | 1.4543 | 3.5034 | 4.4321 |
| (0, 0.042, −0.25) | 1.4379 | 1.4465 | 1.4543 | 3.4974 | 4.4753 |
| (0.042, 0.042, −0.25) | 1.4380 | 1.4467 | 1.4541 | 3.4980 | 4.4713 |
| (0.042, 0, 0.25) | 1.4379 | 1.4470 | 1.4540 | 3.4963 | 4.4842 |
| (0.042, 0, 0.5) | 1.4378 | 1.4470 | 1.4540 | 3.5034 | 4.4321 |
| (0.042, 0.042, 0) | 1.4380 | 1.4466 | 1.4540 | 3.4906 | 4.5452 |
| (0.042, 0.042, 0.25) | 1.4379 | 1.4468 | 1.4540 | 3.4959 | 4.4880 |
| (0.042, 0, 0) | 1.4379 | 1.4470 | 1.4539 | 3.4905 | 4.5459 |
| (0.042, 0, −0.25) | 1.4378 | 1.4469 | 1.4539 | 3.4975 | 4.4750 |
| (0.042, 0.042, 0.5) | 1.4379 | 1.4467 | 1.4539 | 3.5034 | 4.4323 |
| (0.083, 0.042, 0) | 1.4337 | 1.4444 | 1.4511 | 3.5748 | 4.6384 |
| (0.083, 0.042, 0.25) | 1.4336 | 1.4444 | 1.4511 | 3.5782 | 4.5962 |
| (0.042, −0.042, 0) | 1.4342 | 1.4446 | 1.4510 | 3.5746 | 4.6406 |
| (0.042, −0.042, 0.5) | 1.4338 | 1.4446 | 1.4510 | 3.5840 | 4.5441 |
| (0.083, 0.042, 0.5) | 1.4335 | 1.4443 | 1.4510 | 3.5839 | 4.5448 |
| (0.083, 0.042, −0.25) | 1.4336 | 1.4444 | 1.4510 | 3.5805 | 4.5741 |
| (0.042, −0.083, −0.25) | 1.4279 | 1.4369 | 1.4509 | 3.7203 | 4.7843 |
| (0.042, −0.042, 0.25) | 1.4339 | 1.4446 | 1.4509 | 3.5793 | 4.5854 |
| (0.042, −0.042, −0.25) | 1.4339 | 1.4446 | 1.4509 | 3.5793 | 4.5849 |
| (0.042, −0.083, 0) | 1.4278 | 1.4369 | 1.4508 | 3.7181 | 4.8184 |
| (0.042, −0.083, 0.5) | 1.4276 | 1.4366 | 1.4508 | 3.7231 | 4.7503 |
| (0.042, 0.083, 0) | 1.4344 | 1.4446 | 1.4507 | 3.5748 | 4.6386 |
| (0.042, 0.083, 0.25) | 1.4344 | 1.4446 | 1.4507 | 3.5781 | 4.5960 |
| (0.042, −0.083, 0.25) | 1.4276 | 1.4367 | 1.4507 | 3.7209 | 4.7767 |
| (0.042, 0.083, 0.5) | 1.4342 | 1.4445 | 1.4506 | 3.5839 | 4.5448 |
| (0.042, 0.083, −0.25) | 1.4343 | 1.4445 | 1.4506 | 3.5804 | 4.5745 |
| (0.042, 0.125, 0.5) | 1.4277 | 1.4370 | 1.4506 | 3.7225 | 4.7515 |
| (0.125, 0.083, 0) | 1.4279 | 1.4367 | 1.4506 | 3.7178 | 4.8154 |
| (0.125, 0.083, 0.25) | 1.4277 | 1.4366 | 1.4506 | 3.7193 | 4.7918 |
| (0.125, 0.083, 0.5) | 1.4276 | 1.4364 | 1.4506 | 3.7225 | 4.7510 |
| (0.125, 0.083, −0.25) | 1.4278 | 1.4365 | 1.4506 | 3.7210 | 4.7684 |
| (0.042, 0.125, 0) | 1.4276 | 1.4370 | 1.4505 | 3.7178 | 4.8158 |
| (0.042, 0.125, 0.25) | 1.4277 | 1.4370 | 1.4505 | 3.7192 | 4.7922 |
| (0.042, 0.125, −0.25) | 1.4275 | 1.4369 | 1.4505 | 3.7211 | 4.7690 |
| (0.125, 0.042, 0) | 1.4279 | 1.4368 | 1.4505 | 3.7178 | 4.8155 |
| (0.125, 0.042, 0.25) | 1.4280 | 1.4368 | 1.4505 | 3.7191 | 4.7924 |
| (0.125, 0.042, 0.5) | 1.4279 | 1.4367 | 1.4505 | 3.7224 | 4.7514 |
| (0.083, −0.042, 0) | 1.4282 | 1.4371 | 1.4504 | 3.7182 | 4.8183 |
| (0.083, −0.042, 0.25) | 1.4282 | 1.4371 | 1.4504 | 3.7203 | 4.7848 |
| (0.083, −0.042, 0.5) | 1.4280 | 1.4369 | 1.4504 | 3.7231 | 4.7503 |
| (0.125, 0.042, −0.25) | 1.4278 | 1.4367 | 1.4504 | 3.7210 | 4.7684 |
| (0.083, 0.125, −0.25) | 1.4279 | 1.4370 | 1.4503 | 3.7211 | 4.7687 |
| (0.083, −0.042, −0.25) | 1.4280 | 1.4369 | 1.4503 | 3.7210 | 4.7761 |
| (0.083, 0.125, 0) | 1.4280 | 1.4371 | 1.4502 | 3.7179 | 4.8156 |
| (0.083, 0.125, 0.25) | 1.4278 | 1.4370 | 1.4502 | 3.7193 | 4.7917 |
| (0.083, 0.125, 0.5) | 1.4277 | 1.4368 | 1.4502 | 3.7225 | 4.7511 |
| (0, 0.25, 0.5) | 1.4048 | 1.4231 | 1.4473 | 4.2035 | 5.5836 |
| (0, 0.25, 0) | 1.4050 | 1.4219 | 1.4472 | 4.2036 | 5.5787 |
| (0.25, 0, 0) | 1.4042 | 1.4214 | 1.4470 | 4.2018 | 5.5717 |
| (0.25, 0, 0.5) | 1.4040 | 1.4228 | 1.4470 | 4.2018 | 5.5766 |
| (0.25, 0.25, 0) | 1.4043 | 1.4212 | 1.4470 | 4.1907 | 5.5272 |
| (0.25, 0.25, 0.5) | 1.4049 | 1.4233 | 1.4470 | 4.1907 | 5.5291 |
| (0.167, 0.333, 0) | 1.3521 | 1.3688 | 1.4446 | 4.3089 | 5.7477 |
| (0.167, 0.333, 0.5) | 1.3530 | 1.3712 | 1.4442 | 4.3089 | 5.7471 |
| (0.167, −0.167, 0) | 1.3516 | 1.3686 | 1.4440 | 4.3341 | 5.7553 |
| (0.167, −0.167, 0.5) | 1.3544 | 1.3707 | 1.4434 | 4.3341 | 5.7540 |
| (0.333, 0.167, 0) | 1.3531 | 1.3688 | 1.4431 | 4.3028 | 5.7457 |
| (0.333, 0.167, 0.5) | 1.3540 | 1.3710 | 1.4426 | 4.3028 | 5.7451 |
| (0.083, 0.25, 0.5) | 1.3863 | 1.4211 | 1.4419 | 4.1413 | 5.5747 |
| (0.167, 0.25, 0) | 1.3873 | 1.4204 | 1.4418 | 4.1390 | 5.5676 |
| (0.167, 0.25, 0.5) | 1.3874 | 1.4205 | 1.4414 | 4.1391 | 5.5842 |
| (0.083, 0.25, 0) | 1.3887 | 1.4205 | 1.4412 | 4.1413 | 5.5921 |
| (0.167, −0.083, 0.5) | 1.3866 | 1.4209 | 1.4412 | 4.1498 | 5.5746 |
| (0.083, 0.167, 0) | 1.4253 | 1.4293 | 1.4411 | 3.8607 | 5.0222 |
| (0.083, −0.167, 0.5) | 1.3866 | 1.4216 | 1.4410 | 4.1499 | 5.5748 |
| (0.083, −0.083, 0) | 1.4255 | 1.4295 | 1.4410 | 3.8626 | 5.0255 |
| (0.083, 0.167, 0.5) | 1.4252 | 1.4294 | 1.4409 | 3.8627 | 4.9828 |
| (0.083, −0.083, 0.5) | 1.4254 | 1.4296 | 1.4408 | 3.8648 | 4.9814 |
| (0.167, −0.083, 0) | 1.3883 | 1.4205 | 1.4408 | 4.1497 | 5.5869 |
| (0.083, −0.167, 0) | 1.3884 | 1.4211 | 1.4407 | 4.1499 | 5.5897 |
| (0.167, 0.083, 0) | 1.4254 | 1.4294 | 1.4407 | 3.8603 | 5.0218 |
| (0.25, 0.083, 0.5) | 1.3867 | 1.4213 | 1.4407 | 4.1391 | 5.5739 |
| (0.167, 0.083, 0.5) | 1.4253 | 1.4294 | 1.4405 | 3.8623 | 4.9827 |
| (0.25, 0.167, 0) | 1.3876 | 1.4213 | 1.4403 | 4.1369 | 5.5682 |
| (0.25, 0.083, 0) | 1.3889 | 1.4207 | 1.4399 | 4.1390 | 5.5905 |
| (0.25, 0.167, 0.5) | 1.3878 | 1.4213 | 1.4399 | 4.1370 | 5.5839 |
| (0.083, 0.333, 0.5) | 1.3631 | 1.4063 | 1.4372 | 4.2994 | 5.5836 |
| (0.25, 0.333, 0.5) | 1.3610 | 1.4058 | 1.4372 | 4.2834 | 5.5505 |
| (0.25, −0.083, 0.5) | 1.3609 | 1.4062 | 1.4367 | 4.3126 | 5.5576 |
| (0.083, 0.333, 0) | 1.3642 | 1.4058 | 1.4366 | 4.2994 | 5.5835 |
| (0.083, −0.25, 0.5) | 1.3615 | 1.4071 | 1.4366 | 4.3147 | 5.5594 |
| (0.167, 0.417, 0.5) | 1.3429 | 1.3589 | 1.4366 | 4.4054 | 5.6435 |
| (0.25, 0.417, 0) | 1.3438 | 1.3579 | 1.4366 | 4.3898 | 5.6468 |
| (0.25, 0.333, 0) | 1.3655 | 1.4051 | 1.4365 | 4.2834 | 5.5505 |
| (0, 0.333, 0) | 1.3889 | 1.4120 | 1.4360 | 4.2946 | 5.3673 |
| (0, 0.333, 0.5) | 1.3875 | 1.4090 | 1.4357 | 4.2946 | 5.3673 |
| (0.333, 0.083, 0.5) | 1.3625 | 1.4064 | 1.4357 | 4.2933 | 5.5888 |
| (0.333, 0, 0) | 1.3879 | 1.4111 | 1.4356 | 4.2885 | 5.3762 |
| (0.333, 0.25, 0.5) | 1.3610 | 1.4069 | 1.4356 | 4.2795 | 5.5563 |
| (0.333, 0.333, 0) | 1.3871 | 1.4083 | 1.4355 | 4.2562 | 5.3855 |
| (0.083, −0.25, 0) | 1.3649 | 1.4061 | 1.4354 | 4.3147 | 5.5593 |
| (0.167, 0.417, 0) | 1.3502 | 1.3608 | 1.4354 | 4.4054 | 5.6435 |
| (0.25, −0.083, 0) | 1.3646 | 1.4052 | 1.4354 | 4.3126 | 5.5575 |
| (0.333, 0, 0.5) | 1.3866 | 1.4080 | 1.4354 | 4.2885 | 5.3762 |
| (0.333, 0.333, 0.5) | 1.3884 | 1.4118 | 1.4354 | 4.2561 | 5.3854 |
| (0.167, −0.25, 0) | 1.3507 | 1.3598 | 1.4352 | 4.4377 | 5.5963 |
| (0.25, 0.417, 0.5) | 1.3512 | 1.3609 | 1.4352 | 4.3898 | 5.6468 |
| (0.167, −0.25, 0.5) | 1.3432 | 1.3604 | 1.4351 | 4.4377 | 5.5963 |
| (0.25, −0.167, 0) | 1.3510 | 1.3590 | 1.4350 | 4.4352 | 5.5996 |
| (0.417, 0.25, 0) | 1.3436 | 1.3586 | 1.4350 | 4.3818 | 5.6617 |
| (0.25, −0.167, 0.5) | 1.3430 | 1.3601 | 1.4349 | 4.4352 | 5.5996 |
| (0.333, 0.083, 0) | 1.3637 | 1.4059 | 1.4349 | 4.2933 | 5.5887 |
| (0.333, 0.25, 0) | 1.3652 | 1.4062 | 1.4349 | 4.2795 | 5.5562 |
| (0.417, 0.167, 0.5) | 1.3424 | 1.3592 | 1.4348 | 4.3949 | 5.6631 |
| (0.417, 0.25, 0.5) | 1.3518 | 1.3616 | 1.4337 | 4.3818 | 5.6617 |
| (0.417, 0.167, 0) | 1.3509 | 1.3611 | 1.4335 | 4.3949 | 5.6631 |
| (0, 0.417, 0.5) | 1.3755 | 1.3984 | 1.4271 | 4.2824 | 5.2446 |
| (0.417, 0.417, 0) | 1.3748 | 1.3987 | 1.4269 | 4.2173 | 5.3392 |
| (0.417, 0, 0.5) | 1.3745 | 1.3969 | 1.4266 | 4.2711 | 5.2702 |
| (0, 0.417, 0) | 1.3780 | 1.3996 | 1.4263 | 4.2824 | 5.2446 |
| (0.083, 0.417, 0) | 1.3454 | 1.3939 | 1.4261 | 4.3361 | 5.3821 |
| (0.333, 0.417, 0.5) | 1.3423 | 1.3939 | 1.4261 | 4.2919 | 5.4279 |
| (0.417, 0, 0) | 1.3769 | 1.3980 | 1.4258 | 4.2711 | 5.2702 |
| (0.417, 0.417, 0.5) | 1.3777 | 1.3979 | 1.4256 | 4.2173 | 5.3392 |
| (0.083, 0.417, 0.5) | 1.3493 | 1.3932 | 1.4254 | 4.3361 | 5.3821 |
| (0.083, −0.333, 0) | 1.3472 | 1.3938 | 1.4252 | 4.3505 | 5.3612 |
| (0.083, −0.333, 0.5) | 1.3468 | 1.3942 | 1.4247 | 4.3505 | 5.3612 |
| (0.333, −0.083, 0) | 1.3470 | 1.3928 | 1.4247 | 4.3432 | 5.3750 |
| (0.417, 0.333, 0.5) | 1.3420 | 1.3950 | 1.4246 | 4.2882 | 5.4363 |
| (0.333, 0.417, 0) | 1.3518 | 1.3918 | 1.4245 | 4.2919 | 5.4279 |
| (0.333, −0.083, 0.5) | 1.3469 | 1.3933 | 1.4241 | 4.3432 | 5.3750 |
| (0.417, 0.083, 0) | 1.3449 | 1.3940 | 1.4240 | 4.3250 | 5.4044 |
| (0, 0.5, 0.5) | 1.3712 | 1.3953 | 1.4239 | 4.2646 | 5.2150 |
| (0.5, 0.5, 0) | 1.3707 | 1.3949 | 1.4236 | 4.1894 | 5.3594 |
| (0.5, 0, 0.5) | 1.3703 | 1.3938 | 1.4234 | 4.2512 | 5.2502 |

BoltzTraP2 returned 1.4579 eV for the valence band's top and 3.4447 eV for the conduction band's bottom. Their difference is a gap of 1.987 eV, against 1.896 eV in the run that relaxed the cell, which had rVV10 and other settings, and no spin–orbit coupling. A semilocal gap is too narrow, and a hybrid functional widens it by mixing in exact exchange. In separate runs in our DFT code, the dielectric-dependent hybrid of r²SCAN made this state's gap 1.990 eV wider than r²SCAN did, so for transport the two sides were moved that much further apart. That matters only for carriers that heat excites across it, and leaves the masses as they are.

A series can swing between its points, so 24 further k-points beside the edges were calculated and kept out of the fit:

| k | V1 calculated | V1 fitted | C1 calculated | C1 fitted |
| --- | --- | --- | --- | --- |
| (0.002, −0.006, −0.022) | 1.4571 | 1.4572 | 3.4463 | 3.4463 |
| (−0.013, −0.004, 0.056) | 1.4567 | 1.4570 | 3.4489 | 3.4489 |
| (−0.008, 0.016, −0.141) | 1.4554 | 1.4562 | 3.4595 | 3.4595 |
| (−0.034, 0.029, 0.114) | 1.4522 | 1.4523 | 3.5243 | 3.5244 |
| (0.002, −0.006, 0.478) | 1.4571 | 1.4572 | 3.4613 | 3.4613 |
| (−0.013, −0.004, −0.444) | 1.4567 | 1.4570 | 3.4628 | 3.4627 |
| (−0.008, 0.016, 0.359) | 1.4555 | 1.4562 | 3.4685 | 3.4685 |
| (−0.034, 0.029, −0.387) | 1.4523 | 1.4523 | 3.5329 | 3.5329 |
| (0.002, 0.077, −0.022) | 1.4562 | 1.4557 | 3.5884 | 3.5884 |
| (−0.013, 0.079, 0.056) | 1.4560 | 1.4560 | 3.6240 | 3.6240 |
| (−0.008, 0.099, −0.141) | 1.4570 | 1.4574 | 3.6920 | 3.6921 |
| (−0.034, 0.113, 0.114) | 1.4529 | 1.4520 | 3.8134 | 3.8134 |
| (0.002, 0.077, 0.478) | 1.4561 | 1.4556 | 3.5969 | 3.5969 |
| (−0.013, 0.079, −0.444) | 1.4560 | 1.4559 | 3.6316 | 3.6316 |
| (−0.008, 0.099, 0.359) | 1.4570 | 1.4575 | 3.6944 | 3.6944 |
| (−0.034, 0.113, −0.387) | 1.4528 | 1.4519 | 3.8162 | 3.8162 |
| (0.086, −0.006, −0.022) | 1.4564 | 1.4566 | 3.6337 | 3.6337 |
| (0.07, −0.004, 0.056) | 1.4555 | 1.4549 | 3.5758 | 3.5758 |
| (0.075, 0.016, −0.141) | 1.4544 | 1.4534 | 3.5659 | 3.5659 |
| (0.049, 0.029, 0.114) | 1.4531 | 1.4535 | 3.4942 | 3.4942 |
| (0.086, 0.077, −0.022) | 1.4559 | 1.4557 | 3.6085 | 3.6086 |
| (0.07, 0.079, 0.056) | 1.4554 | 1.4547 | 3.5842 | 3.5842 |
| (0.075, 0.099, −0.141) | 1.4539 | 1.4537 | 3.6390 | 3.6390 |
| (0.049, 0.113, 0.114) | 1.4484 | 1.4494 | 3.6685 | 3.6685 |

Over all the bands, weighted by how near each level is to its edge, the root mean square miss is 0.6 meV. The series doesn't overshoot the calculated edges.

#### Valleys and band edges

A valley is a minimum of a band's distance from the gap. Minima with a barrier of under 15 meV between them count as one valley, which is placed at a point of symmetry if it holds one, and its depth is that of its lowest point. These lie within 0.3 eV of their edge. Copies are those that symmetry makes, less any that are joined in that way, and more copies or bands hold more carriers at the same energy.

| Carriers | k | Depth (eV) | Copies | Bands |
| --- | --- | --- | --- | --- |
| holes | (0, 0, 0) | 0.000 | 1 | 7 |
| holes | (0, 0, 0.5) | 0.044 | 1 | 1 |
| holes | (0, 0, 0) | 0.087 | 1 | 1 |
| holes | (0.324, −0.287, 0) | 0.222 | 2 | 1 |
| holes | (0.278, 0.278, 0.5) | 0.225 | 2 | 1 |
| holes | (0, −0.278, 0) | 0.227 | 2 | 1 |
| holes | (0.278, 0, 0) | 0.227 | 2 | 1 |
| holes | (0, 0, 0) | 0.249 | 1 | 2 |
| holes | (0.333, −0.333, 0.5) | 0.252 | 2 | 1 |
| holes | (0, 0.5, 0) | 0.263 | 1 | 1 |
| electrons | (0, 0, 0) | 0.000 | 1 | 1 |

The highest valence band is 0.09 eV wide among the calculated points, and the lowest conduction band 1.21 eV.

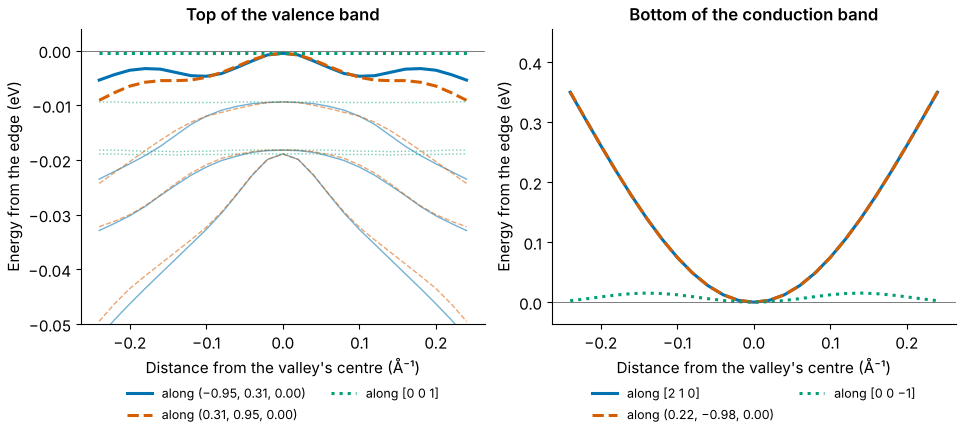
The interpolated bands of state S3 of CsNa5O3 near each edge, in r²SCAN with spin–orbit coupling, along the three principal axes of that side's conductivity. Thick lines are the band at the edge, and thin ones any of the next three that come into view. The two panels have their own scales.

The band at the holes' edge, in eV from that edge, through k = (0, 0, 0):

| Distance (Å⁻¹) | Along (−0.95, 0.31, 0.00) | Along (0.31, 0.95, 0.00) | Along [0 0 1] |
| --- | --- | --- | --- |
| −0.24 | −0.0054 | −0.0091 | −0.0005 |
| −0.22 | −0.0044 | −0.0077 | −0.0005 |
| −0.20 | −0.0036 | −0.0065 | −0.0005 |
| −0.18 | −0.0033 | −0.0058 | −0.0005 |
| −0.16 | −0.0034 | −0.0055 | −0.0005 |
| −0.14 | −0.0040 | −0.0055 | −0.0005 |
| −0.12 | −0.0046 | −0.0054 | −0.0005 |
| −0.10 | −0.0047 | −0.0049 | −0.0005 |
| −0.08 | −0.0042 | −0.0040 | −0.0005 |
| −0.06 | −0.0031 | −0.0029 | −0.0005 |
| −0.04 | −0.0019 | −0.0017 | −0.0005 |
| −0.02 | −0.0008 | −0.0008 | −0.0005 |
| 0.00 | −0.0005 | −0.0005 | −0.0005 |
| 0.02 | −0.0008 | −0.0008 | −0.0005 |
| 0.04 | −0.0019 | −0.0017 | −0.0005 |
| 0.06 | −0.0031 | −0.0029 | −0.0005 |
| 0.08 | −0.0042 | −0.0040 | −0.0005 |
| 0.10 | −0.0047 | −0.0049 | −0.0005 |
| 0.12 | −0.0046 | −0.0054 | −0.0005 |
| 0.14 | −0.0040 | −0.0055 | −0.0005 |
| 0.16 | −0.0034 | −0.0055 | −0.0005 |
| 0.18 | −0.0033 | −0.0058 | −0.0005 |
| 0.20 | −0.0036 | −0.0065 | −0.0005 |
| 0.22 | −0.0044 | −0.0077 | −0.0005 |
| 0.24 | −0.0054 | −0.0091 | −0.0005 |

Its rise is its mean move away from the gap at ±0.04 Å⁻¹, and a parabola has m/mₑ = 3.81 eV Å² × k² over that rise. These masses are the fitted series' at this one point, and the next section's average over all the warm carriers.

| Along | Rise (meV) | Mass (mₑ) |
| --- | --- | --- |
| (−0.95, 0.31, 0.00) | 1.40 | 4.4 |
| (0.31, 0.95, 0.00) | 1.20 | 5.1 |
| [0 0 1] | 0.00 | flat |

The band at the electrons' edge, in eV from that edge, through k = (0, 0, 0):

| Distance (Å⁻¹) | Along [2 1 0] | Along (0.22, −0.98, 0.00) | Along [0 0 −1] |
| --- | --- | --- | --- |
| −0.24 | 0.3500 | 0.3508 | 0.0025 |
| −0.22 | 0.3053 | 0.3057 | 0.0055 |
| −0.20 | 0.2613 | 0.2615 | 0.0089 |
| −0.18 | 0.2187 | 0.2187 | 0.0120 |
| −0.16 | 0.1780 | 0.1779 | 0.0143 |
| −0.14 | 0.1400 | 0.1399 | 0.0152 |
| −0.12 | 0.1054 | 0.1053 | 0.0145 |
| −0.10 | 0.0747 | 0.0746 | 0.0124 |
| −0.08 | 0.0486 | 0.0486 | 0.0093 |
| −0.06 | 0.0277 | 0.0277 | 0.0059 |
| −0.04 | 0.0124 | 0.0124 | 0.0029 |
| −0.02 | 0.0031 | 0.0031 | 0.0008 |
| 0.00 | 0.0000 | 0.0000 | 0.0000 |
| 0.02 | 0.0031 | 0.0031 | 0.0008 |
| 0.04 | 0.0124 | 0.0124 | 0.0029 |
| 0.06 | 0.0277 | 0.0277 | 0.0059 |
| 0.08 | 0.0486 | 0.0486 | 0.0093 |
| 0.10 | 0.0747 | 0.0746 | 0.0124 |
| 0.12 | 0.1054 | 0.1053 | 0.0145 |
| 0.14 | 0.1400 | 0.1399 | 0.0152 |
| 0.16 | 0.1780 | 0.1779 | 0.0143 |
| 0.18 | 0.2187 | 0.2187 | 0.0120 |
| 0.20 | 0.2613 | 0.2615 | 0.0089 |
| 0.22 | 0.3053 | 0.3057 | 0.0055 |
| 0.24 | 0.3500 | 0.3508 | 0.0025 |

Its rises and masses are found in the same way.

| Along | Rise (meV) | Mass (mₑ) |
| --- | --- | --- |
| [2 1 0] | 12.40 | 0.49 |
| (0.22, −0.98, 0.00) | 12.40 | 0.49 |
| [0 0 −1] | 2.90 | 2.1 |

#### Effective masses

The mass that counts for conduction averages over every valley and band that the carriers occupy. With one time τ between collisions, σ = ne²τ/m, so the calculated σ/τ and n give the tensor 1/m without any knowledge of τ.

For holes at 300 K, BoltzTraP2 returned these densities and conductivities, with σ/τ in 10¹⁶ S/(m s):

| Fermi level into the band (eV) | Holes per cm³ | xx | xy | xz | yy | yz | zz |
| --- | --- | --- | --- | --- | --- | --- | --- |
| −0.330 | 1.22×10¹⁶ | 0.0017 | 0.0000 | 0.0000 | 0.0017 | 0.0000 | 0.0000 |
| −0.310 | 2.64×10¹⁶ | 0.0037 | 0.0000 | 0.0000 | 0.0036 | 0.0000 | 0.0000 |
| −0.290 | 5.73×10¹⁶ | 0.0079 | 0.0000 | 0.0000 | 0.0078 | 0.0000 | 0.0001 |
| −0.270 | 1.24×10¹⁷ | 0.0172 | −0.0001 | 0.0000 | 0.0169 | 0.0000 | 0.0002 |
| −0.250 | 2.69×10¹⁷ | 0.0372 | −0.0002 | 0.0000 | 0.0367 | 0.0000 | 0.0004 |
| −0.230 | 5.84×10¹⁷ | 0.0807 | −0.0004 | 0.0000 | 0.0795 | 0.0000 | 0.0009 |
| −0.210 | 1.26×10¹⁸ | 0.1750 | −0.0009 | 0.0000 | 0.1724 | 0.0001 | 0.0019 |
| −0.190 | 2.74×10¹⁸ | 0.3793 | −0.0020 | 0.0000 | 0.3736 | 0.0002 | 0.0041 |
| −0.170 | 5.94×10¹⁸ | 0.8219 | −0.0044 | 0.0001 | 0.8096 | 0.0004 | 0.0089 |
| −0.150 | 1.29×10¹⁹ | 1.7802 | −0.0096 | 0.0002 | 1.7536 | 0.0010 | 0.0192 |
| −0.130 | 2.79×10¹⁹ | 3.8525 | −0.0207 | 0.0004 | 3.7952 | 0.0021 | 0.0416 |
| −0.110 | 6.02×10¹⁹ | 8.3217 | −0.0448 | 0.0010 | 8.1985 | 0.0045 | 0.0901 |

Between those rows, the 1.0×10¹⁷ holes per cm³ of a net doping of 10¹⁷ have this σ/τ, in the same unit:

```
    0.013835    -0.000075     0.000002
   -0.000075     0.013628     0.000007
    0.000002     0.000007     0.000149
```

Dividing by ne²/mₑ = 0.2818, also in that unit, gives 1/m in 1/mₑ:

```
    0.04910    -0.00026     0.00001
   -0.00026     0.04836     0.00003
    0.00001     0.00003     0.00053
```

Its principal masses are 20 along (0.95, −0.31, 0.00), 21 along (0.31, 0.95, 0.00) and over 30 along [0 0 1]. The conductivity mass of grains side by side is their harmonic mean, 30.6 mₑ, which says only that the band is flat and its carriers are localised. The Fermi level lies 0.276 eV from the edge, inside the gap, where one parabolic band of free electrons would hold 5.88×10¹⁴ per cm³. The density-of-states mass is therefore (1.00×10¹⁷/5.88×10¹⁴)^(2/3) = 30.7 mₑ.

With four different tenths of the k-points left out of the fit, though never the two at the edges, the conductivity mass is 30.76, 30.93, 31.24 and 30.87. Its largest change, 0.63 mₑ, is taken as the error from the sampling.

For electrons at 300 K, BoltzTraP2 returned these densities and conductivities, with σ/τ in 10¹⁶ S/(m s):

| Fermi level into the band (eV) | Electrons per cm³ | xx | xy | xz | yy | yz | zz |
| --- | --- | --- | --- | --- | --- | --- | --- |
| −0.190 | 1.20×10¹⁶ | 0.0638 | 0.0000 | 0.0000 | 0.0637 | 0.0000 | 0.0021 |
| −0.170 | 2.60×10¹⁶ | 0.1382 | 0.0000 | 0.0000 | 0.1381 | 0.0001 | 0.0046 |
| −0.150 | 5.64×10¹⁶ | 0.2993 | 0.0000 | 0.0001 | 0.2991 | 0.0002 | 0.0099 |
| −0.130 | 1.22×10¹⁷ | 0.6478 | 0.0001 | 0.0002 | 0.6473 | 0.0005 | 0.0213 |
| −0.110 | 2.64×10¹⁷ | 1.3998 | 0.0002 | 0.0005 | 1.3989 | 0.0010 | 0.0459 |
| −0.090 | 5.68×10¹⁷ | 3.0144 | 0.0005 | 0.0010 | 3.0123 | 0.0021 | 0.0983 |
| −0.070 | 1.22×10¹⁸ | 6.4431 | 0.0011 | 0.0022 | 6.4386 | 0.0045 | 0.2070 |
| −0.050 | 2.56×10¹⁸ | 13.5631 | 0.0024 | 0.0047 | 13.5534 | 0.0095 | 0.4230 |
| −0.030 | 5.24×10¹⁸ | 27.7174 | 0.0054 | 0.0097 | 27.6969 | 0.0194 | 0.8149 |
| −0.010 | 1.02×10¹⁹ | 53.7730 | 0.0124 | 0.0191 | 53.7311 | 0.0374 | 1.4196 |
| +0.010 | 1.85×10¹⁹ | 96.4820 | 0.0260 | 0.0352 | 96.4026 | 0.0666 | 2.1429 |
| +0.030 | 3.04×10¹⁹ | 157.2310 | 0.0424 | 0.0588 | 157.1020 | 0.1075 | 2.7518 |
| +0.050 | 4.56×10¹⁹ | 232.6080 | 0.0429 | 0.0893 | 232.4420 | 0.1583 | 3.0660 |
| +0.070 | 6.32×10¹⁹ | 316.8530 | 0.0076 | 0.1248 | 316.7000 | 0.2157 | 3.0883 |
| +0.090 | 8.23×10¹⁹ | 404.9640 | −0.0638 | 0.1626 | 404.8980 | 0.2769 | 2.9226 |

Between those rows, the 1.0×10¹⁷ electrons per cm³ of a net doping of 10¹⁷ have this σ/τ, in the same unit:

```
    0.5307     0.0001     0.0002
    0.0001     0.5304     0.0004
    0.0002     0.0004     0.0175
```

Dividing by ne²/mₑ = 0.2818, also in that unit, gives 1/m in 1/mₑ:

```
    1.883     0.000     0.001
    0.000     1.882     0.001
    0.001     0.001     0.062
```

Its principal masses are 0.53 along [2 1 0], 0.53 along (−0.21, 0.98, 0.00) and 16 along [0 0 1]. The conductivity mass of grains side by side is their harmonic mean, 0.784 mₑ. The Fermi level lies 0.135 eV from the edge, inside the gap, where one parabolic band of free electrons would hold 1.34×10¹⁷ per cm³. The density-of-states mass is therefore (1.00×10¹⁷/1.34×10¹⁷)^(2/3) = 0.821 mₑ.

With four different tenths of the k-points left out of the fit, though never the two at the edges, the conductivity mass is 0.7838, 0.7838, 0.7838 and 0.7840. Its largest change, 1.8×10⁻⁴ mₑ, is taken as the error from the sampling. BoltzTraP2's four fits and sums, for both carriers, took 39 s on 4 CPUs (Intel Xeon).

Hotter carriers reach further from the edge, where a band is no longer a parabola and other valleys begin:

| Carriers | T (K) | Lightest | Middle | Heaviest | Conductivity mass | Density-of-states mass |
| --- | --- | --- | --- | --- | --- | --- |
| holes | 300 | 20.3 | 20.7 | over 30 | over 30 | over 30 |
| holes | 600 | 24.5 | 24.8 | over 30 | over 30 | 26.5 |
| holes | 900 | 28.5 | 28.8 | over 30 | over 30 | 23.7 |
| electrons | 300 | 0.531 | 0.531 | 16.1 | 0.784 | 0.821 |
| electrons | 600 | 0.571 | 0.571 | over 30 | 0.850 | 0.729 |
| electrons | 900 | 0.617 | 0.618 | over 30 | 0.922 | 0.675 |

#### The undoped crystal

A band holds carriers as N = 2(m kT/2πħ²)^(3/2) levels at its edge would, with m the density-of-states mass above. Heat then excites nᵢ = √(N_c N_v) exp(−E_g/2kT) of each kind. The gap is 1.987 + 1.990 = 3.977 eV, with the correction from the dielectric-dependent hybrid of r²SCAN, and is kept at its value for atoms at rest. Hybrids differ in how much exact exchange they mix in, and so in the gap. In the calculation of this polymorph's optics, HSE06 widens it by 2.641 − 1.915 = 0.726 eV. That would multiply nᵢ at 300 K by exp((1.990 − 0.726) eV/2kT), which is about 4.1×10¹⁰, and shows how uncertain nᵢ is.

| T (K) | N_c (per cm³) | N_v (per cm³) | E_g/2kT | nᵢ (per cm³) | Fermi level above the valence top (eV) |
| --- | --- | --- | --- | --- | --- |
| 300 | 1.87×10¹⁹ | 4.27×10²¹ | 76.92 | 1.11×10⁻¹³ | 2.059 |
| 600 | 4.42×10¹⁹ | 9.70×10²¹ | 38.46 | 13000 | 2.128 |
| 900 | 7.24×10¹⁹ | 1.51×10²² | 25.64 | 7.66×10⁹ | 2.195 |

#### The Hall effect

With one kind of carrier alone, a Hall measurement gives n/r in place of the carriers' density n. With one time between collisions, the factor r is 1 for a single parabolic band, and departs from it where bands are warped or where light and heavy carriers conduct together. The sums were taken on a mesh of 147×147×21. For each carrier, S is the sum of v²(−∂f/∂E) along an axis, in 1/mₑ, and A is that of the slopes times the band's curvature in the plane of two axes, in 1/mₑ². For a field along axis 3, r₃ = A₁₂/(S₁S₂), and likewise for the others. None is given where the carriers would have to move along an axis with a mass over 3, since they would hop. A time that changes with energy would raise r. The fit and these sums took 32 s on 16 CPUs (Intel Xeon).

For electrons, axes 1, 2 and 3 lie along [−2 −1 0], (−0.34, 0.94, 0.00) and [0 0 1].

| T (K) | Per cm³ | S₁ | S₂ | S₃ | A₂₃ | A₁₃ | A₁₂ | r₃ |
| --- | --- | --- | --- | --- | --- | --- | --- | --- |
| 300 | 10¹⁷ | 1.883 | 1.881 | 0.06205 | 0.1272 | 0.1273 | 3.552 | 1.00 |
| 300 | 10¹⁹ | 1.868 | 1.867 | 0.04956 | 0.1020 | 0.1021 | 3.497 | 1.00 |
| 300 | 10²⁰ | 1.712 | 1.713 | 0.009587 | 0.02083 | 0.02089 | 2.943 | 1.00 |
| 600 | 10¹⁷ | 1.751 | 1.752 | 0.02653 | 0.05515 | 0.05521 | 3.099 | 1.01 |
| 600 | 10¹⁹ | 1.739 | 1.739 | 0.02338 | 0.04878 | 0.04883 | 3.056 | 1.01 |
| 600 | 10²⁰ | 1.611 | 1.614 | 0.008073 | 0.01744 | 0.01747 | 2.636 | 1.01 |
| 900 | 10¹⁷ | 1.618 | 1.621 | 0.01511 | 0.03174 | 0.03178 | 2.693 | 1.03 |
| 900 | 10¹⁹ | 1.606 | 1.609 | 0.01381 | 0.02908 | 0.02912 | 2.656 | 1.03 |
| 900 | 10²⁰ | 1.492 | 1.497 | 0.006279 | 0.01356 | 0.01357 | 2.311 | 1.03 |

### Ordering S2

#### The bands

The cell, in Å, is the one relaxed in r²SCAN+rVV10, with 18 atoms. Tensors below are in its Cartesian frame, directions in square brackets are the nearest short multiples of its vectors, within 8°, and k-points are fractions of its reciprocal vectors.

```
   -3.8937     0.0000     0.0000
    1.9469    -3.3721     0.0000
    1.9469     1.1240    22.6378
```

The density was found in r²SCAN with spin–orbit coupling, in VASP, with plane waves to 500 eV on an 8×8×8 mesh. rVV10, which serves the forces, is left out.

VASP printed these iterations, with the energy, its change and the residuals:

```
       N       E                     dE             d eps       ncg     rms          rms(c)
DAV:   1    -0.149536807974E+03   -0.14954E+03   -0.28009E+00 25192   0.203E+01    0.581E+00
DAV:   2    -0.149550886141E+03   -0.14078E-01   -0.93348E-01 24640   0.614E+00    0.562E+00
DAV:   3    -0.149483953579E+03    0.66933E-01   -0.12625E-01 27232   0.216E+00    0.209E+00
DAV:   4    -0.149476621949E+03    0.73316E-02   -0.30982E-02 28168   0.100E+00    0.181E+00
DAV:   5    -0.149456021067E+03    0.20601E-01   -0.98662E-03 27640   0.961E-01    0.985E-01
DAV:   6    -0.149435906197E+03    0.20115E-01   -0.20775E-02 27056   0.153E+00    0.689E-01
DAV:   7    -0.149432464017E+03    0.34422E-02   -0.73579E-03 27560   0.873E-01    0.154E-01
DAV:   8    -0.149427245894E+03    0.52181E-02   -0.23537E-03 34056   0.127E+00    0.117E-01
DAV:   9    -0.149424424011E+03    0.28219E-02   -0.31619E-03 33576   0.202E+00    0.124E-01
DAV:  10    -0.149425053002E+03   -0.62899E-03   -0.70369E-03 27472   0.937E-01    0.237E-01
DAV:  11    -0.149425391566E+03   -0.33856E-03   -0.38897E-03 25216   0.464E-01    0.185E-01
DAV:  12    -0.149425407881E+03   -0.16315E-04   -0.80324E-05 17400   0.687E-02    0.160E-01
DAV:  13    -0.149425441894E+03   -0.34013E-04   -0.21958E-04 20384   0.324E-01    0.122E-01
DAV:  14    -0.149425460371E+03   -0.18477E-04   -0.20018E-04 21304   0.192E-01    0.543E-02
DAV:  15    -0.149425472906E+03   -0.12535E-04   -0.13033E-04 19264   0.161E-01    0.387E-02
DAV:  16    -0.149425461957E+03    0.10949E-04   -0.23978E-05 12272   0.547E-02    0.328E-02
DAV:  17    -0.149425461180E+03    0.77663E-06   -0.10862E-05 12056   0.509E-02
   1 F= -.14942546E+03 E0= -.14942546E+03  d E =-.128308E-17  mag=    -0.0000     0.0000     0.0000
```

Transport needs the bands' slopes within a few kT of each edge, which a uniform mesh smooths over where a valley is narrow. So the levels were found on a 12×12×12 mesh. No band bends sharply enough near an edge to need a finer spacing there. The mesh has 189 distinct k-points. 18 valence and 2 conduction bands come within 1.2 eV of the edges, and BoltzTraP2 fitted each by a Fourier series that reaches 502 Å in real space. The density, the levels and the fit took 16425 s on 16 CPUs (Intel Xeon).

These are the levels in eV that VASP returned at the 160 k-points that come nearest to either edge, with the nearest first. V1 is the highest valence level and C1 the lowest conduction level, and each stands for a pair of spinors.

| k | V3 | V2 | V1 | C1 | C2 |
| --- | --- | --- | --- | --- | --- |
| (0, 0, 0) | 1.4439 | 1.4521 | 1.4594 | 3.4847 | 4.5100 |
| (0, 0, 0.083) | 1.4441 | 1.4522 | 1.4595 | 3.4857 | 4.4976 |
| (0, 0, 0.167) | 1.4441 | 1.4522 | 1.4595 | 3.4886 | 4.4686 |
| (0, 0, 0.25) | 1.4441 | 1.4522 | 1.4595 | 3.4925 | 4.4362 |
| (0, 0, 0.333) | 1.4440 | 1.4522 | 1.4594 | 3.4965 | 4.4087 |
| (0, 0, 0.417) | 1.4440 | 1.4521 | 1.4594 | 3.4995 | 4.3907 |
| (0, 0, 0.5) | 1.4440 | 1.4520 | 1.4594 | 3.5007 | 4.3844 |
| (0, 0.083, −0.417) | 1.4353 | 1.4437 | 1.4589 | 3.6622 | 4.6174 |
| (0, 0.083, 0) | 1.4353 | 1.4436 | 1.4588 | 3.6549 | 4.6967 |
| (0, 0.083, 0.083) | 1.4353 | 1.4436 | 1.4588 | 3.6559 | 4.6831 |
| (0, 0.083, 0.167) | 1.4352 | 1.4436 | 1.4588 | 3.6577 | 4.6610 |
| (0, 0.083, 0.25) | 1.4352 | 1.4435 | 1.4588 | 3.6599 | 4.6383 |
| (0, 0.083, 0.333) | 1.4352 | 1.4435 | 1.4588 | 3.6619 | 4.6203 |
| (0, 0.083, 0.417) | 1.4352 | 1.4436 | 1.4588 | 3.6631 | 4.6101 |
| (0, 0.083, 0.5) | 1.4353 | 1.4436 | 1.4588 | 3.6632 | 4.6091 |
| (0, 0.083, −0.333) | 1.4353 | 1.4437 | 1.4588 | 3.6603 | 4.6340 |
| (0, 0.083, −0.083) | 1.4353 | 1.4436 | 1.4588 | 3.6550 | 4.6949 |
| (0, 0.083, −0.25) | 1.4353 | 1.4437 | 1.4587 | 3.6581 | 4.6560 |
| (0, 0.083, −0.167) | 1.4353 | 1.4436 | 1.4587 | 3.6561 | 4.6788 |
| (0, 0.167, 0.25) | 1.4230 | 1.4349 | 1.4583 | 3.9937 | 5.1615 |
| (0, 0.167, 0) | 1.4229 | 1.4346 | 1.4582 | 3.9928 | 5.1846 |
| (0, 0.167, 0.083) | 1.4229 | 1.4346 | 1.4582 | 3.9930 | 5.1774 |
| (0, 0.167, 0.167) | 1.4229 | 1.4348 | 1.4582 | 3.9934 | 5.1689 |
| (0, 0.167, 0.333) | 1.4230 | 1.4350 | 1.4582 | 3.9938 | 5.1567 |
| (0, 0.167, 0.417) | 1.4232 | 1.4352 | 1.4582 | 3.9939 | 5.1556 |
| (0, 0.167, 0.5) | 1.4233 | 1.4353 | 1.4582 | 3.9937 | 5.1584 |
| (0, 0.167, −0.417) | 1.4233 | 1.4353 | 1.4582 | 3.9934 | 5.1646 |
| (0, 0.167, −0.333) | 1.4232 | 1.4351 | 1.4582 | 3.9931 | 5.1728 |
| (0, 0.167, −0.083) | 1.4229 | 1.4347 | 1.4582 | 3.9926 | 5.1882 |
| (0, 0.167, −0.25) | 1.4231 | 1.4350 | 1.4581 | 3.9928 | 5.1811 |
| (0, 0.167, −0.167) | 1.4230 | 1.4348 | 1.4581 | 3.9926 | 5.1869 |
| (0, 0.25, 0.333) | 1.4089 | 1.4267 | 1.4498 | 4.2413 | 5.5792 |
| (0, 0.25, 0.417) | 1.4088 | 1.4266 | 1.4497 | 4.2412 | 5.5799 |
| (0, 0.25, 0.5) | 1.4086 | 1.4262 | 1.4497 | 4.2412 | 5.5799 |
| (0, 0.25, −0.333) | 1.4084 | 1.4248 | 1.4497 | 4.2412 | 5.5781 |
| (0, 0.25, −0.167) | 1.4085 | 1.4242 | 1.4497 | 4.2412 | 5.5757 |
| (0, 0.25, 0) | 1.4088 | 1.4249 | 1.4496 | 4.2413 | 5.5751 |
| (0, 0.25, 0.167) | 1.4090 | 1.4260 | 1.4496 | 4.2413 | 5.5768 |
| (0, 0.25, 0.25) | 1.4090 | 1.4265 | 1.4496 | 4.2413 | 5.5780 |
| (0, 0.25, −0.417) | 1.4084 | 1.4254 | 1.4496 | 4.2412 | 5.5792 |
| (0, 0.25, −0.25) | 1.4084 | 1.4243 | 1.4496 | 4.2412 | 5.5768 |
| (0, 0.25, −0.083) | 1.4086 | 1.4243 | 1.4496 | 4.2413 | 5.5751 |
| (0, 0.25, 0.083) | 1.4089 | 1.4253 | 1.4495 | 4.2413 | 5.5757 |
| (0.167, 0.167, −0.25) | 1.3562 | 1.3756 | 1.4470 | 4.3562 | 5.7688 |
| (0.167, 0.167, −0.167) | 1.3558 | 1.3753 | 1.4469 | 4.3562 | 5.7689 |
| (0.167, 0.167, 0) | 1.3569 | 1.3760 | 1.4468 | 4.3562 | 5.7685 |
| (0.167, 0.167, 0.083) | 1.3576 | 1.3765 | 1.4466 | 4.3562 | 5.7680 |
| (0.167, 0.167, 0.167) | 1.3582 | 1.3769 | 1.4465 | 4.3562 | 5.7676 |
| (0.167, 0.167, 0.333) | 1.3589 | 1.3774 | 1.4465 | 4.3562 | 5.7672 |
| (0.167, 0.167, 0.25) | 1.3587 | 1.3773 | 1.4464 | 4.3562 | 5.7673 |
| (0.083, 0.167, −0.417) | 1.3901 | 1.4242 | 1.4443 | 4.1871 | 5.5836 |
| (0.083, 0.167, −0.333) | 1.3907 | 1.4240 | 1.4442 | 4.1871 | 5.5856 |
| (0.083, 0.167, 0.5) | 1.3899 | 1.4243 | 1.4441 | 4.1872 | 5.5834 |
| (0.083, 0.167, 0.417) | 1.3902 | 1.4243 | 1.4440 | 4.1872 | 5.5852 |
| (0.083, 0.167, −0.25) | 1.3914 | 1.4238 | 1.4440 | 4.1871 | 5.5889 |
| (0.083, 0.167, 0.333) | 1.3908 | 1.4242 | 1.4438 | 4.1872 | 5.5888 |
| (0.083, 0.167, −0.167) | 1.3920 | 1.4237 | 1.4438 | 4.1871 | 5.5930 |
| (0.083, 0.083, 0) | 1.4285 | 1.4323 | 1.4437 | 3.9051 | 5.0329 |
| (0.083, 0.083, 0.083) | 1.4285 | 1.4324 | 1.4436 | 3.9055 | 5.0238 |
| (0.083, 0.083, −0.083) | 1.4286 | 1.4323 | 1.4436 | 3.9049 | 5.0365 |
| (0.083, 0.083, 0.167) | 1.4284 | 1.4324 | 1.4435 | 3.9061 | 5.0123 |
| (0.083, 0.083, 0.25) | 1.4285 | 1.4324 | 1.4435 | 3.9067 | 5.0016 |
| (0.083, 0.167, 0.25) | 1.3915 | 1.4240 | 1.4435 | 4.1872 | 5.5935 |
| (0.083, 0.167, −0.083) | 1.3925 | 1.4236 | 1.4435 | 4.1871 | 5.5969 |
| (0.083, 0.083, 0.333) | 1.4284 | 1.4325 | 1.4434 | 3.9072 | 4.9943 |
| (0.083, 0.083, 0.417) | 1.4285 | 1.4325 | 1.4434 | 3.9074 | 4.9917 |
| (0.083, 0.167, 0) | 1.3927 | 1.4236 | 1.4434 | 4.1871 | 5.5997 |
| (0.083, 0.167, 0.167) | 1.3922 | 1.4239 | 1.4434 | 4.1872 | 5.5979 |
| (0.083, 0.167, 0.083) | 1.3926 | 1.4237 | 1.4433 | 4.1872 | 5.6002 |
| (0.083, 0.25, 0.333) | 1.3659 | 1.4098 | 1.4397 | 4.3358 | 5.5895 |
| (0.083, 0.25, 0.417) | 1.3666 | 1.4097 | 1.4397 | 4.3358 | 5.5896 |
| (0.083, 0.25, 0.25) | 1.3657 | 1.4098 | 1.4396 | 4.3358 | 5.5895 |
| (0.083, 0.25, 0.5) | 1.3677 | 1.4094 | 1.4394 | 4.3358 | 5.5896 |
| (0.083, 0.25, 0.167) | 1.3664 | 1.4096 | 1.4393 | 4.3358 | 5.5894 |
| (0.083, 0.25, −0.417) | 1.3692 | 1.4092 | 1.4391 | 4.3358 | 5.5896 |
| (0.083, 0.25, 0.083) | 1.3677 | 1.4093 | 1.4390 | 4.3358 | 5.5894 |
| (0.167, 0.25, −0.417) | 1.3526 | 1.3631 | 1.4389 | 4.4404 | 5.6679 |
| (0.167, 0.25, 0.5) | 1.3505 | 1.3634 | 1.4388 | 4.4404 | 5.6679 |
| (0.167, 0.25, −0.333) | 1.3550 | 1.3631 | 1.4388 | 4.4404 | 5.6679 |
| (0.083, 0.25, −0.333) | 1.3704 | 1.4089 | 1.4387 | 4.3358 | 5.5895 |
| (0, 0.333, −0.167) | 1.3923 | 1.4132 | 1.4386 | 4.3128 | 5.4057 |
| (0, 0.333, −0.083) | 1.3927 | 1.4142 | 1.4386 | 4.3128 | 5.4057 |
| (0.083, 0.25, 0) | 1.3691 | 1.4090 | 1.4386 | 4.3358 | 5.5894 |
| (0.167, 0.25, −0.25) | 1.3572 | 1.3636 | 1.4385 | 4.4404 | 5.6679 |
| (0, 0.333, 0) | 1.3929 | 1.4149 | 1.4384 | 4.3128 | 5.4056 |
| (0, 0.333, −0.333) | 1.3915 | 1.4115 | 1.4384 | 4.3128 | 5.4057 |
| (0, 0.333, −0.25) | 1.3918 | 1.4122 | 1.4384 | 4.3128 | 5.4057 |
| (0.167, 0.25, 0.417) | 1.3500 | 1.3640 | 1.4384 | 4.4404 | 5.6679 |
| (0, 0.333, 0.083) | 1.3929 | 1.4151 | 1.4383 | 4.3128 | 5.4056 |
| (0, 0.333, −0.417) | 1.3913 | 1.4112 | 1.4383 | 4.3128 | 5.4057 |
| (0.083, 0.25, −0.25) | 1.3711 | 1.4086 | 1.4383 | 4.3358 | 5.5895 |
| (0, 0.333, 0.167) | 1.3928 | 1.4149 | 1.4382 | 4.3128 | 5.4056 |
| (0, 0.333, 0.5) | 1.3913 | 1.4115 | 1.4382 | 4.3128 | 5.4057 |
| (0.083, 0.25, −0.083) | 1.3704 | 1.4087 | 1.4382 | 4.3358 | 5.5894 |
| (0, 0.333, 0.25) | 1.3924 | 1.4144 | 1.4381 | 4.3128 | 5.4057 |
| (0, 0.333, 0.417) | 1.3916 | 1.4123 | 1.4381 | 4.3128 | 5.4057 |
| (0.083, 0.25, −0.167) | 1.3712 | 1.4085 | 1.4381 | 4.3358 | 5.5894 |
| (0.167, 0.25, 0.333) | 1.3518 | 1.3647 | 1.4381 | 4.4404 | 5.6679 |
| (0.167, 0.25, −0.167) | 1.3585 | 1.3643 | 1.4381 | 4.4404 | 5.6679 |
| (0, 0.333, 0.333) | 1.3920 | 1.4133 | 1.4380 | 4.3128 | 5.4057 |
| (0.167, 0.25, 0.25) | 1.3544 | 1.3654 | 1.4377 | 4.4404 | 5.6679 |
| (0.167, 0.25, −0.083) | 1.3591 | 1.3651 | 1.4377 | 4.4404 | 5.6679 |
| (0.167, 0.25, 0.167) | 1.3567 | 1.3659 | 1.4375 | 4.4404 | 5.6679 |
| (0.167, 0.25, 0) | 1.3591 | 1.3657 | 1.4374 | 4.4404 | 5.6679 |
| (0.167, 0.25, 0.083) | 1.3584 | 1.3660 | 1.4374 | 4.4404 | 5.6679 |
| (0, 0.417, −0.417) | 1.3795 | 1.4017 | 1.4299 | 4.2795 | 5.3253 |
| (0, 0.417, −0.333) | 1.3798 | 1.4024 | 1.4299 | 4.2795 | 5.3253 |
| (0, 0.417, −0.25) | 1.3805 | 1.4029 | 1.4298 | 4.2795 | 5.3253 |
| (0, 0.417, 0.5) | 1.3796 | 1.4009 | 1.4297 | 4.2796 | 5.3253 |
| (0, 0.417, 0.417) | 1.3800 | 1.4002 | 1.4294 | 4.2795 | 5.3253 |
| (0, 0.417, −0.167) | 1.3813 | 1.4030 | 1.4294 | 4.2795 | 5.3253 |
| (0, 0.417, −0.083) | 1.3821 | 1.4027 | 1.4291 | 4.2795 | 5.3253 |
| (0, 0.417, 0.333) | 1.3807 | 1.3997 | 1.4290 | 4.2796 | 5.3253 |
| (0, 0.417, 0) | 1.3824 | 1.4021 | 1.4287 | 4.2795 | 5.3253 |
| (0, 0.417, 0.25) | 1.3814 | 1.3997 | 1.4287 | 4.2796 | 5.3253 |
| (0, 0.417, 0.083) | 1.3824 | 1.4012 | 1.4285 | 4.2795 | 5.3253 |
| (0, 0.417, 0.167) | 1.3821 | 1.4003 | 1.4285 | 4.2795 | 5.3253 |
| (0.083, 0.333, 0.083) | 1.3478 | 1.3977 | 1.4284 | 4.3503 | 5.4339 |
| (0.083, 0.333, 0.167) | 1.3473 | 1.3980 | 1.4284 | 4.3503 | 5.4339 |
| (0.083, 0.333, 0) | 1.3495 | 1.3971 | 1.4282 | 4.3503 | 5.4339 |
| (0.083, 0.333, 0.25) | 1.3480 | 1.3979 | 1.4282 | 4.3503 | 5.4339 |
| (0.083, 0.333, 0.333) | 1.3499 | 1.3976 | 1.4279 | 4.3503 | 5.4340 |
| (0.083, 0.333, −0.083) | 1.3519 | 1.3964 | 1.4279 | 4.3503 | 5.4339 |
| (0.083, 0.333, −0.167) | 1.3543 | 1.3957 | 1.4276 | 4.3503 | 5.4339 |
| (0.083, 0.333, 0.417) | 1.3523 | 1.3969 | 1.4275 | 4.3503 | 5.4340 |
| (0.083, 0.333, 0.5) | 1.3546 | 1.3962 | 1.4272 | 4.3503 | 5.4340 |
| (0.083, 0.333, −0.25) | 1.3560 | 1.3952 | 1.4272 | 4.3503 | 5.4339 |
| (0.083, 0.333, −0.333) | 1.3568 | 1.3952 | 1.4270 | 4.3503 | 5.4340 |
| (0.083, 0.333, −0.417) | 1.3562 | 1.3955 | 1.4269 | 4.3503 | 5.4340 |
| (0, 0.5, 0.5) | 1.3753 | 1.3978 | 1.4266 | 4.2538 | 5.3181 |
| (0, 0.5, 0.417) | 1.3756 | 1.3976 | 1.4264 | 4.2538 | 5.3181 |
| (0, 0.5, 0.333) | 1.3764 | 1.3970 | 1.4262 | 4.2538 | 5.3181 |
| (0, 0.5, 0.25) | 1.3775 | 1.3962 | 1.4257 | 4.2538 | 5.3180 |
| (0, 0.5, 0.167) | 1.3787 | 1.3953 | 1.4252 | 4.2538 | 5.3180 |
| (0, 0.5, 0.083) | 1.3794 | 1.3946 | 1.4249 | 4.2538 | 5.3180 |
| (0, 0.5, 0) | 1.3797 | 1.3943 | 1.4247 | 4.2538 | 5.3180 |
| (0.25, 0.25, −0.25) | 1.3459 | 1.3591 | 1.4231 | 4.5389 | 5.7034 |
| (0.25, 0.25, −0.333) | 1.3459 | 1.3590 | 1.4228 | 4.5389 | 5.7034 |
| (0.25, 0.25, −0.417) | 1.3459 | 1.3591 | 1.4220 | 4.5389 | 5.7034 |
| (0.167, 0.333, 0.333) | 1.3351 | 1.3665 | 1.4214 | 4.4646 | 5.5715 |
| (0.167, 0.333, 0.25) | 1.3330 | 1.3674 | 1.4212 | 4.4646 | 5.5715 |
| (0.167, 0.333, 0.417) | 1.3382 | 1.3661 | 1.4212 | 4.4646 | 5.5715 |
| (0.25, 0.25, 0) | 1.3454 | 1.3596 | 1.4210 | 4.5389 | 5.7034 |
| (0.167, 0.333, 0.167) | 1.3334 | 1.3684 | 1.4208 | 4.4646 | 5.5715 |
| (0.167, 0.333, 0.5) | 1.3412 | 1.3663 | 1.4208 | 4.4646 | 5.5715 |
| (0.167, 0.333, −0.417) | 1.3438 | 1.3671 | 1.4202 | 4.4646 | 5.5715 |
| (0.167, 0.333, 0.083) | 1.3361 | 1.3692 | 1.4201 | 4.4646 | 5.5715 |
| (0.25, 0.25, 0.083) | 1.3441 | 1.3605 | 1.4200 | 4.5389 | 5.7034 |
| (0.167, 0.333, −0.333) | 1.3452 | 1.3681 | 1.4196 | 4.4646 | 5.5715 |
| (0.167, 0.333, 0) | 1.3397 | 1.3698 | 1.4195 | 4.4646 | 5.5715 |
| (0.167, 0.333, −0.083) | 1.3428 | 1.3701 | 1.4192 | 4.4646 | 5.5715 |
| (0.25, 0.25, 0.167) | 1.3428 | 1.3614 | 1.4192 | 4.5389 | 5.7034 |
| (0.167, 0.333, −0.25) | 1.3456 | 1.3691 | 1.4191 | 4.4646 | 5.5715 |
| (0.167, 0.333, −0.167) | 1.3448 | 1.3698 | 1.4190 | 4.4646 | 5.5715 |
| (0.25, 0.25, 0.25) | 1.3422 | 1.3619 | 1.4189 | 4.5389 | 5.7034 |
| (0.083, 0.417, 0) | 1.3367 | 1.3942 | 1.4178 | 4.3214 | 5.3886 |
| (0.083, 0.417, 0.083) | 1.3372 | 1.3942 | 1.4177 | 4.3214 | 5.3886 |
| (0.083, 0.417, −0.083) | 1.3374 | 1.3936 | 1.4177 | 4.3214 | 5.3886 |
| (0.083, 0.417, −0.167) | 1.3394 | 1.3927 | 1.4175 | 4.3214 | 5.3886 |
| (0.083, 0.417, 0.167) | 1.3388 | 1.3938 | 1.4174 | 4.3214 | 5.3886 |

BoltzTraP2 returned 1.4606 eV for the valence band's top and 3.4847 eV for the conduction band's bottom. Their difference is a gap of 2.024 eV, against 1.950 eV in the run that relaxed the cell, which had rVV10 and other settings, and no spin–orbit coupling. A semilocal gap is too narrow, and a hybrid functional widens it by mixing in exact exchange. In separate runs in our DFT code, the dielectric-dependent hybrid of r²SCAN made this state's gap 1.997 eV wider than r²SCAN did, so for transport the two sides were moved that much further apart. That matters only for carriers that heat excites across it, and leaves the masses as they are.

A series can swing between its points, so 20 further k-points beside the edges were calculated and kept out of the fit:

| k | V1 calculated | V1 fitted | C1 calculated | C1 fitted |
| --- | --- | --- | --- | --- |
| (0.003, −0.006, 0.006) | 1.4593 | 1.4595 | 3.4854 | 3.4855 |
| (0.017, −0.004, −0.023) | 1.4581 | 1.4598 | 3.4914 | 3.4917 |
| (−0.008, 0.016, 0.015) | 1.4584 | 1.4597 | 3.4899 | 3.4902 |
| (0.005, 0.029, −0.053) | 1.4561 | 1.4603 | 3.5125 | 3.5133 |
| (0.003, −0.006, 0.089) | 1.4594 | 1.4595 | 3.4866 | 3.4866 |
| (0.017, −0.004, 0.061) | 1.4582 | 1.4598 | 3.4921 | 3.4924 |
| (−0.008, 0.016, 0.099) | 1.4584 | 1.4597 | 3.4913 | 3.4915 |
| (0.005, 0.029, 0.03) | 1.4562 | 1.4603 | 3.5125 | 3.5133 |
| (0.003, −0.006, 0.173) | 1.4593 | 1.4595 | 3.4896 | 3.4896 |
| (0.017, −0.004, 0.144) | 1.4582 | 1.4598 | 3.4947 | 3.4949 |
| (−0.008, 0.016, 0.182) | 1.4584 | 1.4597 | 3.4944 | 3.4945 |
| (0.005, 0.029, 0.114) | 1.4562 | 1.4603 | 3.5144 | 3.5150 |
| (0.003, −0.006, 0.256) | 1.4593 | 1.4595 | 3.4935 | 3.4935 |
| (0.017, −0.004, 0.228) | 1.4582 | 1.4597 | 3.4985 | 3.4986 |
| (−0.008, 0.016, 0.266) | 1.4584 | 1.4597 | 3.4984 | 3.4984 |
| (0.005, 0.029, 0.197) | 1.4562 | 1.4602 | 3.5176 | 3.5180 |
| (0.003, −0.006, 0.339) | 1.4593 | 1.4594 | 3.4975 | 3.4975 |
| (0.017, −0.004, 0.311) | 1.4582 | 1.4597 | 3.5025 | 3.5024 |
| (−0.008, 0.016, 0.349) | 1.4584 | 1.4596 | 3.5022 | 3.5021 |
| (0.005, 0.029, 0.28) | 1.4562 | 1.4601 | 3.5214 | 3.5215 |

Over all the bands, weighted by how near each level is to its edge, the root mean square miss is 1.1 meV. The series overshoots the calculated edges by 1 meV at most.

#### Valleys and band edges

A valley is a minimum of a band's distance from the gap. Minima with a barrier of under 15 meV between them count as one valley, which is placed at a point of symmetry if it holds one, and its depth is that of its lowest point. These lie within 0.3 eV of their edge. Copies are those that symmetry makes, less any that are joined in that way, and more copies or bands hold more carriers at the same energy.

| Carriers | k | Depth (eV) | Copies | Bands |
| --- | --- | --- | --- | --- |
| holes | (0, 0, 0.5) | 0.000 | 1 | 1 |
| holes | (0, 0, 0) | 0.008 | 1 | 4 |
| holes | (0, 0, 0.5) | 0.016 | 1 | 2 |
| holes | (0, 0, 0.5) | 0.043 | 1 | 1 |
| holes | (0, 0, 0) | 0.087 | 1 | 1 |
| holes | (0.25, 0.5, 0.5) | 0.182 | 2 | 1 |
| holes | (−0.306, −0.389, 0) | 0.209 | 2 | 1 |
| holes | (0.278, −0.278, 0.12) | 0.217 | 6 | 1 |
| holes | (0.333, 0.333, 0.167) | 0.245 | 2 | 1 |
| holes | (0.148, 0, 0.148) | 0.250 | 1 | 1 |
| electrons | (0, 0, 0) | 0.000 | 1 | 1 |

The highest valence band is 0.09 eV wide among the calculated points, and the lowest conduction band 1.19 eV.

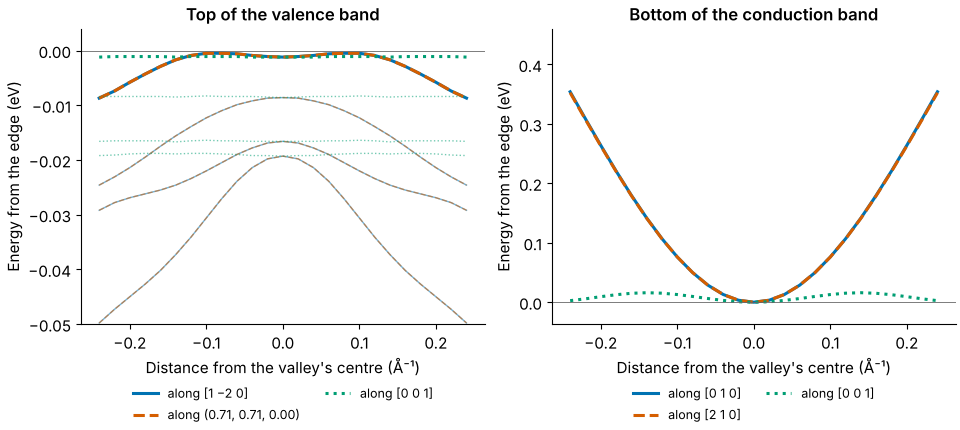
The interpolated bands of state S2 of CsNa5O3 (S3) near each edge, in r²SCAN with spin–orbit coupling, along the three principal axes of that side's conductivity. Thick lines are the band at the edge, and thin ones any of the next three that come into view. The two panels have their own scales.

The band at the holes' edge, in eV from that edge, through k = (0, 0, 0.5):

| Distance (Å⁻¹) | Along [1 −2 0] | Along (0.71, 0.71, 0.00) | Along [0 0 1] |
| --- | --- | --- | --- |
| −0.24 | −0.0087 | −0.0087 | −0.0012 |
| −0.22 | −0.0074 | −0.0074 | −0.0011 |
| −0.20 | −0.0058 | −0.0058 | −0.0011 |
| −0.18 | −0.0043 | −0.0043 | −0.0011 |
| −0.16 | −0.0029 | −0.0029 | −0.0011 |
| −0.14 | −0.0017 | −0.0017 | −0.0012 |
| −0.12 | −0.0009 | −0.0009 | −0.0011 |
| −0.10 | −0.0005 | −0.0005 | −0.0011 |
| −0.08 | −0.0005 | −0.0005 | −0.0011 |
| −0.06 | −0.0006 | −0.0006 | −0.0011 |
| −0.04 | −0.0009 | −0.0009 | −0.0012 |
| −0.02 | −0.0011 | −0.0011 | −0.0012 |
| 0.00 | −0.0012 | −0.0012 | −0.0012 |
| 0.02 | −0.0011 | −0.0011 | −0.0012 |
| 0.04 | −0.0009 | −0.0009 | −0.0012 |
| 0.06 | −0.0006 | −0.0006 | −0.0011 |
| 0.08 | −0.0005 | −0.0005 | −0.0011 |
| 0.10 | −0.0005 | −0.0005 | −0.0011 |
| 0.12 | −0.0009 | −0.0009 | −0.0011 |
| 0.14 | −0.0017 | −0.0017 | −0.0012 |
| 0.16 | −0.0029 | −0.0029 | −0.0011 |
| 0.18 | −0.0043 | −0.0043 | −0.0011 |
| 0.20 | −0.0058 | −0.0058 | −0.0011 |
| 0.22 | −0.0074 | −0.0074 | −0.0011 |
| 0.24 | −0.0087 | −0.0087 | −0.0012 |

Its rise is its mean move away from the gap at ±0.04 Å⁻¹, and a parabola has m/mₑ = 3.81 eV Å² × k² over that rise. These masses are the fitted series' at this one point, and the next section's average over all the warm carriers.

| Along | Rise (meV) | Mass (mₑ) |
| --- | --- | --- |
| [1 −2 0] | −0.30 | bends towards the gap |
| (0.71, 0.71, 0.00) | −0.30 | bends towards the gap |
| [0 0 1] | 0.00 | flat |

The band at the electrons' edge, in eV from that edge, through k = (0, 0, 0):

| Distance (Å⁻¹) | Along [0 1 0] | Along [2 1 0] | Along [0 0 1] |
| --- | --- | --- | --- |
| −0.24 | 0.3541 | 0.3525 | 0.0026 |
| −0.22 | 0.3086 | 0.3074 | 0.0057 |
| −0.20 | 0.2640 | 0.2631 | 0.0093 |
| −0.18 | 0.2209 | 0.2202 | 0.0126 |
| −0.16 | 0.1799 | 0.1794 | 0.0150 |
| −0.14 | 0.1417 | 0.1413 | 0.0160 |
| −0.12 | 0.1069 | 0.1067 | 0.0152 |
| −0.10 | 0.0761 | 0.0761 | 0.0129 |
| −0.08 | 0.0499 | 0.0499 | 0.0097 |
| −0.06 | 0.0287 | 0.0287 | 0.0062 |
| −0.04 | 0.0130 | 0.0130 | 0.0030 |
| −0.02 | 0.0033 | 0.0033 | 0.0007 |
| 0.00 | 0.0000 | 0.0000 | 0.0000 |
| 0.02 | 0.0033 | 0.0033 | 0.0007 |
| 0.04 | 0.0130 | 0.0130 | 0.0030 |
| 0.06 | 0.0287 | 0.0287 | 0.0062 |
| 0.08 | 0.0499 | 0.0499 | 0.0097 |
| 0.10 | 0.0761 | 0.0761 | 0.0129 |
| 0.12 | 0.1069 | 0.1067 | 0.0152 |
| 0.14 | 0.1417 | 0.1413 | 0.0160 |
| 0.16 | 0.1799 | 0.1794 | 0.0150 |
| 0.18 | 0.2209 | 0.2202 | 0.0126 |
| 0.20 | 0.2640 | 0.2631 | 0.0093 |
| 0.22 | 0.3086 | 0.3074 | 0.0057 |
| 0.24 | 0.3541 | 0.3525 | 0.0026 |

Its rises and masses are found in the same way.

| Along | Rise (meV) | Mass (mₑ) |
| --- | --- | --- |
| [0 1 0] | 13.00 | 0.47 |
| [2 1 0] | 13.00 | 0.47 |
| [0 0 1] | 3.00 | 2.0 |

#### Effective masses

The mass that counts for conduction averages over every valley and band that the carriers occupy. With one time τ between collisions, σ = ne²τ/m, so the calculated σ/τ and n give the tensor 1/m without any knowledge of τ.

For holes at 300 K, BoltzTraP2 returned these densities and conductivities, with σ/τ in 10¹⁶ S/(m s):

| Fermi level into the band (eV) | Holes per cm³ | xx | xy | xz | yy | yz | zz |
| --- | --- | --- | --- | --- | --- | --- | --- |
| −0.330 | 1.25×10¹⁶ | 0.0017 | 0.0000 | 0.0000 | 0.0017 | 0.0000 | 0.0000 |
| −0.310 | 2.71×10¹⁶ | 0.0036 | 0.0000 | 0.0000 | 0.0036 | 0.0000 | 0.0001 |
| −0.290 | 5.86×10¹⁶ | 0.0078 | 0.0000 | 0.0000 | 0.0078 | 0.0000 | 0.0002 |
| −0.270 | 1.27×10¹⁷ | 0.0168 | 0.0000 | 0.0000 | 0.0168 | 0.0000 | 0.0004 |
| −0.250 | 2.76×10¹⁷ | 0.0365 | 0.0000 | 0.0000 | 0.0365 | 0.0000 | 0.0010 |
| −0.230 | 5.97×10¹⁷ | 0.0791 | 0.0000 | 0.0000 | 0.0791 | 0.0000 | 0.0021 |
| −0.210 | 1.29×10¹⁸ | 0.1715 | 0.0000 | 0.0000 | 0.1715 | 0.0000 | 0.0045 |
| −0.190 | 2.81×10¹⁸ | 0.3716 | 0.0000 | 0.0000 | 0.3716 | 0.0000 | 0.0098 |
| −0.170 | 6.08×10¹⁸ | 0.8053 | 0.0000 | 0.0000 | 0.8053 | 0.0000 | 0.0213 |
| −0.150 | 1.32×10¹⁹ | 1.7444 | 0.0000 | 0.0000 | 1.7444 | 0.0000 | 0.0461 |
| −0.130 | 2.85×10¹⁹ | 3.7753 | 0.0000 | 0.0000 | 3.7753 | 0.0000 | 0.0999 |
| −0.110 | 6.16×10¹⁹ | 8.1562 | 0.0000 | 0.0000 | 8.1562 | 0.0000 | 0.2162 |

Between those rows, the 1.0×10¹⁷ holes per cm³ of a net doping of 10¹⁷ have this σ/τ, in the same unit:

```
    0.013246     0.000000     0.000000
    0.000000     0.013246     0.000000
    0.000000     0.000000     0.000350
```

Dividing by ne²/mₑ = 0.2818, also in that unit, gives 1/m in 1/mₑ:

```
    0.04701     0.00000     0.00000
    0.00000     0.04701     0.00000
    0.00000     0.00000     0.00124
```

Its principal masses are 21 along [−1 2 0], 21 along (0.71, 0.71, 0.00) and over 30 along [0 0 1]. The conductivity mass of grains side by side is their harmonic mean, 31.5 mₑ, which says only that the band is flat and its carriers are localised. The Fermi level lies 0.276 eV from the edge, inside the gap, where one parabolic band of free electrons would hold 5.75×10¹⁴ per cm³. The density-of-states mass is therefore (1.00×10¹⁷/5.75×10¹⁴)^(2/3) = 31.2 mₑ.

With four different tenths of the k-points left out of the fit, though never the two at the edges, the conductivity mass is 31.51, 31.50, 31.50 and 31.50. Its largest change, 0.020 mₑ, is taken as the error from the sampling.

For electrons at 300 K, BoltzTraP2 returned these densities and conductivities, with σ/τ in 10¹⁶ S/(m s):

| Fermi level into the band (eV) | Electrons per cm³ | xx | xy | xz | yy | yz | zz |
| --- | --- | --- | --- | --- | --- | --- | --- |
| −0.190 | 1.17×10¹⁶ | 0.0628 | 0.0000 | 0.0000 | 0.0628 | 0.0000 | 0.0020 |
| −0.170 | 2.54×10¹⁶ | 0.1361 | 0.0000 | 0.0000 | 0.1361 | 0.0000 | 0.0044 |
| −0.150 | 5.50×10¹⁶ | 0.2949 | 0.0000 | 0.0000 | 0.2949 | 0.0000 | 0.0095 |
| −0.130 | 1.19×10¹⁷ | 0.6383 | 0.0000 | 0.0000 | 0.6383 | 0.0000 | 0.0204 |
| −0.110 | 2.57×10¹⁷ | 1.3793 | 0.0000 | 0.0000 | 1.3793 | 0.0000 | 0.0440 |
| −0.090 | 5.54×10¹⁷ | 2.9704 | 0.0001 | 0.0000 | 2.9703 | 0.0000 | 0.0942 |
| −0.070 | 1.18×10¹⁸ | 6.3496 | 0.0002 | 0.0001 | 6.3494 | 0.0000 | 0.1983 |
| −0.050 | 2.50×10¹⁸ | 13.3689 | 0.0004 | 0.0001 | 13.3685 | 0.0001 | 0.4047 |
| −0.030 | 5.12×10¹⁸ | 27.3314 | 0.0008 | 0.0001 | 27.3305 | 0.0001 | 0.7779 |
| −0.010 | 9.98×10¹⁸ | 53.0627 | 0.0019 | 0.0000 | 53.0605 | 0.0000 | 1.3496 |
| +0.010 | 1.81×10¹⁹ | 95.3163 | 0.0037 | −0.0004 | 95.3121 | −0.0002 | 2.0230 |
| +0.030 | 2.98×10¹⁹ | 155.5630 | 0.0055 | −0.0008 | 155.5570 | −0.0005 | 2.5739 |
| +0.050 | 4.48×10¹⁹ | 230.5140 | 0.0055 | −0.0007 | 230.5070 | −0.0004 | 2.8432 |
| +0.070 | 6.22×10¹⁹ | 314.4860 | 0.0032 | −0.0002 | 314.4830 | −0.0001 | 2.8541 |
| +0.090 | 8.12×10¹⁹ | 402.5120 | 0.0004 | 0.0002 | 402.5110 | 0.0001 | 2.7150 |

Between those rows, the 1.0×10¹⁷ electrons per cm³ of a net doping of 10¹⁷ have this σ/τ, in the same unit:

```
    0.5366     0.0000     0.0000
    0.0000     0.5366     0.0000
    0.0000     0.0000     0.0172
```

Dividing by ne²/mₑ = 0.2818, also in that unit, gives 1/m in 1/mₑ:

```
    1.904     0.000     0.000
    0.000     1.904     0.000
    0.000     0.000     0.061
```

Its principal masses are 0.53 along [−2 −1 0], 0.53 along [0 −1 0] and 16 along [0 0 1]. The conductivity mass of grains side by side is their harmonic mean, 0.775 mₑ. The Fermi level lies 0.134 eV from the edge, inside the gap, where one parabolic band of free electrons would hold 1.38×10¹⁷ per cm³. The density-of-states mass is therefore (1.00×10¹⁷/1.38×10¹⁷)^(2/3) = 0.807 mₑ.

With four different tenths of the k-points left out of the fit, though never the two at the edges, the conductivity mass is 0.7753, 0.7754, 0.7754 and 0.7753. Its largest change, 4.4×10⁻⁵ mₑ, is taken as the error from the sampling. BoltzTraP2's four fits and sums, for both carriers, took 421 s on 4 CPUs (Intel Xeon).

Hotter carriers reach further from the edge, where a band is no longer a parabola and other valleys begin:

| Carriers | T (K) | Lightest | Middle | Heaviest | Conductivity mass | Density-of-states mass |
| --- | --- | --- | --- | --- | --- | --- |
| holes | 300 | 21.3 | 21.3 | over 30 | over 30 | over 30 |
| holes | 600 | 25.3 | 25.3 | over 30 | over 30 | 27.0 |
| holes | 900 | 28.9 | 28.9 | over 30 | over 30 | 24.1 |
| electrons | 300 | 0.525 | 0.525 | 16.4 | 0.775 | 0.807 |
| electrons | 600 | 0.566 | 0.566 | over 30 | 0.843 | 0.721 |
| electrons | 900 | 0.612 | 0.612 | over 30 | 0.914 | 0.669 |

#### The undoped crystal

A band holds carriers as N = 2(m kT/2πħ²)^(3/2) levels at its edge would, with m the density-of-states mass above. Heat then excites nᵢ = √(N_c N_v) exp(−E_g/2kT) of each kind. The gap is 2.024 + 1.997 = 4.021 eV, with the correction from the dielectric-dependent hybrid of r²SCAN, and is kept at its value for atoms at rest. Hybrids differ in how much exact exchange they mix in, and so in the gap. In the calculation of this polymorph's optics, HSE06 widens it by 2.641 − 1.915 = 0.726 eV. That would multiply nᵢ at 300 K by exp((1.997 − 0.726) eV/2kT), which is about 4.7×10¹⁰, and shows how uncertain nᵢ is.

| T (K) | N_c (per cm³) | N_v (per cm³) | E_g/2kT | nᵢ (per cm³) | Fermi level above the valence top (eV) |
| --- | --- | --- | --- | --- | --- |
| 300 | 1.82×10¹⁹ | 4.37×10²¹ | 77.77 | 4.72×10⁻¹⁴ | 2.081 |
| 600 | 4.35×10¹⁹ | 9.93×10²¹ | 38.89 | 8500 | 2.151 |
| 900 | 7.13×10¹⁹ | 1.54×10²² | 25.92 | 5.78×10⁹ | 2.219 |

#### The Hall effect

With one kind of carrier alone, a Hall measurement gives n/r in place of the carriers' density n. With one time between collisions, the factor r is 1 for a single parabolic band, and departs from it where bands are warped or where light and heavy carriers conduct together. The sums were taken on a mesh of 315×315×45. For each carrier, S is the sum of v²(−∂f/∂E) along an axis, in 1/mₑ, and A is that of the slopes times the band's curvature in the plane of two axes, in 1/mₑ². For a field along axis 3, r₃ = A₁₂/(S₁S₂), and likewise for the others. None is given where the carriers would have to move along an axis with a mass over 3, since they would hop. A time that changes with energy would raise r. The fit and these sums took 390 s on 16 CPUs (Intel Xeon).

For electrons, axes 1, 2 and 3 lie along [1 2 0], [1 0 0] and [0 0 1].

| T (K) | Per cm³ | S₁ | S₂ | S₃ | A₂₃ | A₁₃ | A₁₂ | r₃ |
| --- | --- | --- | --- | --- | --- | --- | --- | --- |
| 300 | 10¹⁷ | 1.904 | 1.904 | 0.06102 | 0.1294 | 0.1294 | 3.636 | 1.00 |
| 300 | 10¹⁹ | 1.887 | 1.887 | 0.04797 | 0.1018 | 0.1018 | 3.571 | 1.00 |
| 300 | 10²⁰ | 1.724 | 1.724 | 0.008973 | 0.01880 | 0.01881 | 2.982 | 1.00 |
| 600 | 10¹⁷ | 1.767 | 1.767 | 0.02557 | 0.05423 | 0.05423 | 3.156 | 1.01 |
| 600 | 10¹⁹ | 1.754 | 1.754 | 0.02243 | 0.04756 | 0.04756 | 3.110 | 1.01 |
| 600 | 10²⁰ | 1.625 | 1.625 | 0.007700 | 0.01630 | 0.01630 | 2.676 | 1.01 |
| 900 | 10¹⁷ | 1.634 | 1.634 | 0.01454 | 0.03085 | 0.03085 | 2.741 | 1.03 |
| 900 | 10¹⁹ | 1.622 | 1.622 | 0.01327 | 0.02815 | 0.02815 | 2.703 | 1.03 |
| 900 | 10²⁰ | 1.507 | 1.507 | 0.006052 | 0.01288 | 0.01288 | 2.350 | 1.03 |

#### Limits

A mass's error bar is its largest change when a tenth of the k-points is left out of the fit. That covers the sampling alone, and not the functional or the model. Along [0 0 1] the electrons' mass is over 3, so their motion that way would be by hopping, and band transport's values along it aren't to be believed. No Boltzmann mobility of S3 is given for holes. The holes' conductivity mass is over 3 electron masses, so they would go only about an atomic spacing between collisions, and band transport doesn't describe them. No Boltzmann mobility of S3 is given for electrons. It would need the static permittivity and the elastic constants of this cell from DFT. Whether the crystal can be doped is a question for its defects.

## Thermoelectric transport

The bands are VASP's, in r²SCAN, with a Hubbard U where the polymorph has one.

### Thermoelectric transport in CsNa5O3 (S3)

State S3 stands for the polymorph. Values are also given for S2, which has no share of its own. The bands, and any rates of scattering, are those of the calculation of the carriers.

### Ordering S3

#### From the bands alone

The Seebeck coefficient S is the mean entropy that a carrier takes with it, over its charge. It depends on how the time between collisions changes with energy, and not on its size, so with few carriers, all of one kind, the bands nearly settle it. Rigid bands are filled to each doping. Two simple models show how much it hangs on the scattering: one time for all carriers, and a rate in proportion to the density of states, as sound waves give. σ/τ is the conductivity for each second of that one time. A mean S is tr(σS)/tr σ, in which each direction counts by its conductivity, so off-diagonal terms can put it outside the three entries shown. The second model's rate can turn the sign of S, which is that model's doing and no prediction. Where heat excites about as many carriers as the doping gives, electrons and holes cancel in S, which then hangs on the gap and on the ratio of their times.

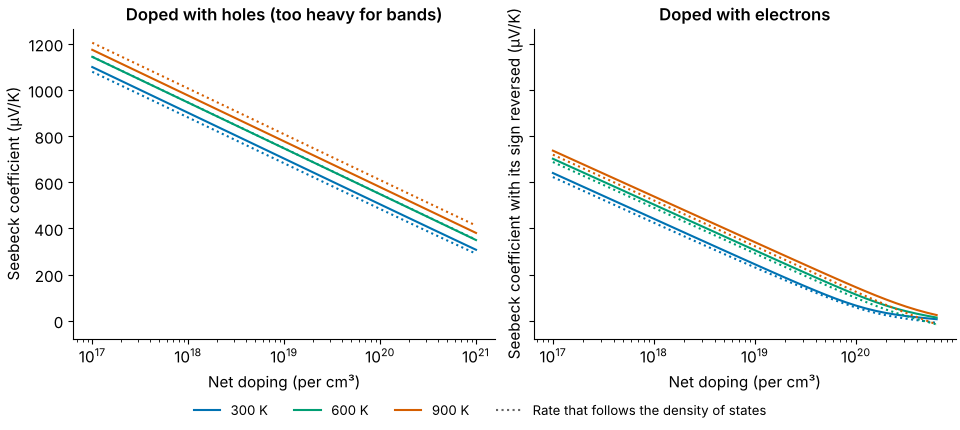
The Seebeck coefficient of state S3 of CsNa5O3 from its bands alone, for grains side by side. Solid lines give every carrier the same time between collisions, and dotted ones a rate of scattering in proportion to the density of states. Where the carriers are too heavy for bands, the values are only formal.

With holes, which are too heavy for band transport, so that these are formal values, BoltzTraP2's sums give the following, with S in μV/K:

| T (K) | Net doping per cm³ | Fermi level into the band (eV) | S xx | S yy | S zz | Mean S | Mean S in the second model | σ/τ (S/(m s)) |
| --- | --- | --- | --- | --- | --- | --- | --- | --- |
| 300 | 10¹⁷ | −0.276 | +1098 | +1100 | +1248 | +1100 | +1079 | 9.20×10¹³ |
| 300 | 3×10¹⁷ | −0.247 | +1003 | +1005 | +1153 | +1005 | +985 | 2.76×10¹⁴ |
| 300 | 10¹⁸ | −0.216 | +900 | +901 | +1049 | +901 | +881 | 9.20×10¹⁴ |
| 300 | 3×10¹⁸ | −0.188 | +805 | +807 | +955 | +807 | +786 | 2.76×10¹⁵ |
| 300 | 10¹⁹ | −0.157 | +701 | +703 | +851 | +703 | +682 | 9.20×10¹⁵ |
| 300 | 3×10¹⁹ | −0.128 | +607 | +608 | +756 | +608 | +588 | 2.76×10¹⁶ |
| 300 | 10²⁰ | −0.097 | +503 | +505 | +652 | +505 | +485 | 9.19×10¹⁶ |
| 300 | 3×10²⁰ | −0.068 | +409 | +410 | +558 | +410 | +391 | 2.75×10¹⁷ |
| 300 | 10²¹ | −0.035 | +306 | +307 | +454 | +308 | +291 | 9.10×10¹⁷ |
| 600 | 10¹⁷ | −0.594 | +1141 | +1142 | +1268 | +1144 | +1144 | 7.76×10¹³ |
| 600 | 3×10¹⁷ | −0.537 | +1047 | +1047 | +1173 | +1049 | +1050 | 2.33×10¹⁴ |
| 600 | 10¹⁸ | −0.475 | +943 | +944 | +1070 | +945 | +946 | 7.76×10¹⁴ |
| 600 | 3×10¹⁸ | −0.418 | +848 | +849 | +975 | +851 | +851 | 2.33×10¹⁵ |
| 600 | 10¹⁹ | −0.356 | +744 | +745 | +871 | +747 | +748 | 7.76×10¹⁵ |
| 600 | 3×10¹⁹ | −0.299 | +650 | +651 | +776 | +652 | +653 | 2.33×10¹⁶ |
| 600 | 10²⁰ | −0.236 | +546 | +547 | +673 | +549 | +549 | 7.75×10¹⁶ |
| 600 | 3×10²⁰ | −0.179 | +451 | +452 | +578 | +454 | +455 | 2.32×10¹⁷ |
| 600 | 10²¹ | −0.115 | +347 | +348 | +472 | +350 | +351 | 7.69×10¹⁷ |
| 900 | 10¹⁷ | −0.925 | +1172 | +1172 | +1255 | +1174 | +1205 | 6.75×10¹³ |
| 900 | 3×10¹⁷ | −0.839 | +1077 | +1078 | +1160 | +1080 | +1110 | 2.03×10¹⁴ |
| 900 | 10¹⁸ | −0.746 | +973 | +974 | +1056 | +976 | +1007 | 6.75×10¹⁴ |
| 900 | 3×10¹⁸ | −0.661 | +879 | +879 | +962 | +881 | +912 | 2.03×10¹⁵ |
| 900 | 10¹⁹ | −0.567 | +775 | +775 | +858 | +778 | +808 | 6.75×10¹⁵ |
| 900 | 3×10¹⁹ | −0.482 | +680 | +681 | +763 | +683 | +714 | 2.02×10¹⁶ |
| 900 | 10²⁰ | −0.389 | +576 | +577 | +659 | +579 | +610 | 6.75×10¹⁶ |
| 900 | 3×10²⁰ | −0.303 | +482 | +482 | +564 | +484 | +515 | 2.02×10¹⁷ |
| 900 | 10²¹ | −0.208 | +378 | +378 | +460 | +381 | +412 | 6.70×10¹⁷ |

With four different tenths of the k-points left out of the fit, the mean S at 300 K and 10¹⁹ holes per cm³ is +703.1, +703.3, +703.0 and +703.3.

With electrons, BoltzTraP2's sums give the following, with S in μV/K:

| T (K) | Net doping per cm³ | Fermi level into the band (eV) | S xx | S yy | S zz | Mean S | Mean S in the second model | σ/τ (S/(m s)) |
| --- | --- | --- | --- | --- | --- | --- | --- | --- |
| 300 | 10¹⁷ | −0.135 | −642 | −642 | −549 | −640 | −623 | 3.60×10¹⁵ |
| 300 | 3×10¹⁷ | −0.107 | −547 | −547 | −454 | −546 | −528 | 1.08×10¹⁶ |
| 300 | 10¹⁸ | −0.075 | −443 | −443 | −350 | −442 | −425 | 3.59×10¹⁶ |
| 300 | 3×10¹⁸ | −0.046 | −349 | −349 | −255 | −348 | −331 | 1.07×10¹⁷ |
| 300 | 10¹⁹ | −0.011 | −246 | −246 | −151 | −245 | −231 | 3.56×10¹⁷ |
| 300 | 3×10¹⁹ | +0.029 | −154 | −154 | −55 | −153 | −143 | 1.04×10¹⁸ |
| 300 | 10²⁰ | +0.108 | −66 | −66 | +30 | −66 | −57 | 3.23×10¹⁸ |
| 300 | 3×10²⁰ | +0.277 | −21 | −21 | +60 | −21 | −10 | 7.67×10¹⁸ |
| 600 | 10¹⁷ | −0.315 | −703 | −703 | −602 | −702 | −688 | 3.32×10¹⁵ |
| 600 | 3×10¹⁷ | −0.258 | −608 | −608 | −507 | −607 | −593 | 9.95×10¹⁵ |
| 600 | 10¹⁸ | −0.195 | −504 | −505 | −403 | −504 | −490 | 3.31×10¹⁶ |
| 600 | 3×10¹⁸ | −0.138 | −410 | −410 | −308 | −409 | −395 | 9.92×10¹⁶ |
| 600 | 10¹⁹ | −0.072 | −306 | −306 | −203 | −306 | −292 | 3.29×10¹⁷ |
| 600 | 3×10¹⁹ | −0.005 | −212 | −212 | −105 | −212 | −198 | 9.70×10¹⁷ |
| 600 | 10²⁰ | +0.096 | −114 | −114 | +5 | −113 | −99 | 3.04×10¹⁸ |
| 600 | 3×10²⁰ | +0.271 | −43 | −44 | +97 | −43 | −23 | 7.39×10¹⁸ |
| 900 | 10¹⁷ | −0.511 | −738 | −738 | −633 | −737 | −720 | 3.06×10¹⁵ |
| 900 | 3×10¹⁷ | −0.425 | −643 | −643 | −538 | −643 | −625 | 9.17×10¹⁵ |
| 900 | 10¹⁸ | −0.332 | −539 | −540 | −434 | −539 | −521 | 3.05×10¹⁶ |
| 900 | 3×10¹⁸ | −0.245 | −445 | −445 | −339 | −444 | −427 | 9.15×10¹⁶ |
| 900 | 10¹⁹ | −0.149 | −341 | −341 | −234 | −341 | −323 | 3.03×10¹⁷ |
| 900 | 3×10¹⁹ | −0.054 | −247 | −247 | −137 | −246 | −229 | 8.96×10¹⁷ |
| 900 | 10²⁰ | +0.073 | −145 | −146 | −23 | −145 | −126 | 2.81×10¹⁸ |
| 900 | 3×10²⁰ | +0.259 | −64 | −65 | +77 | −64 | −37 | 6.93×10¹⁸ |

With four different tenths of the k-points left out of the fit, the mean S at 300 K and 10¹⁹ electrons per cm³ is −244.7, −244.7, −244.7 and −244.7.

### Ordering S2

#### From the bands alone

The Seebeck coefficient S is the mean entropy that a carrier takes with it, over its charge. It depends on how the time between collisions changes with energy, and not on its size, so with few carriers, all of one kind, the bands nearly settle it. Rigid bands are filled to each doping. Two simple models show how much it hangs on the scattering: one time for all carriers, and a rate in proportion to the density of states, as sound waves give. σ/τ is the conductivity for each second of that one time. A mean S is tr(σS)/tr σ, in which each direction counts by its conductivity, so off-diagonal terms can put it outside the three entries shown. The second model's rate can turn the sign of S, which is that model's doing and no prediction. Where heat excites about as many carriers as the doping gives, electrons and holes cancel in S, which then hangs on the gap and on the ratio of their times.

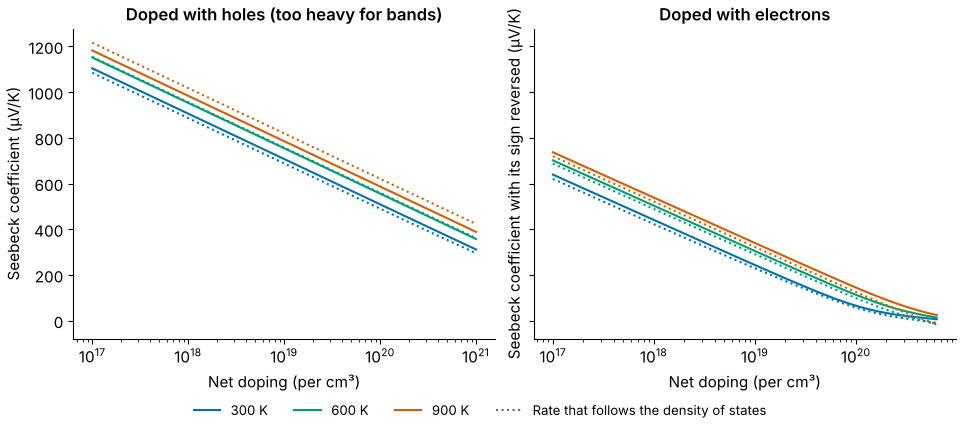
The Seebeck coefficient of state S2 of CsNa5O3 (S3) from its bands alone, for grains side by side. Solid lines give every carrier the same time between collisions, and dotted ones a rate of scattering in proportion to the density of states. Where the carriers are too heavy for bands, the values are only formal.

With holes, which are too heavy for band transport, so that these are formal values, BoltzTraP2's sums give the following, with S in μV/K:

| T (K) | Net doping per cm³ | Fermi level into the band (eV) | S xx | S yy | S zz | Mean S | Mean S in the second model | σ/τ (S/(m s)) |
| --- | --- | --- | --- | --- | --- | --- | --- | --- |
| 300 | 10¹⁷ | −0.276 | +1102 | +1102 | +1246 | +1104 | +1085 | 8.95×10¹³ |
| 300 | 3×10¹⁷ | −0.248 | +1008 | +1008 | +1152 | +1009 | +990 | 2.68×10¹⁴ |
| 300 | 10¹⁸ | −0.217 | +904 | +904 | +1048 | +906 | +886 | 8.95×10¹⁴ |
| 300 | 3×10¹⁸ | −0.188 | +809 | +809 | +953 | +811 | +792 | 2.68×10¹⁵ |
| 300 | 10¹⁹ | −0.157 | +705 | +705 | +850 | +707 | +688 | 8.95×10¹⁵ |
| 300 | 3×10¹⁹ | −0.129 | +611 | +611 | +755 | +613 | +593 | 2.68×10¹⁶ |
| 300 | 10²⁰ | −0.097 | +507 | +507 | +651 | +509 | +490 | 8.94×10¹⁶ |
| 300 | 3×10²⁰ | −0.069 | +413 | +413 | +556 | +414 | +396 | 2.68×10¹⁷ |
| 300 | 10²¹ | −0.036 | +309 | +309 | +453 | +311 | +295 | 8.88×10¹⁷ |
| 600 | 10¹⁷ | −0.595 | +1146 | +1146 | +1269 | +1151 | +1154 | 7.75×10¹³ |
| 600 | 3×10¹⁷ | −0.538 | +1051 | +1051 | +1174 | +1056 | +1059 | 2.33×10¹⁴ |
| 600 | 10¹⁸ | −0.476 | +948 | +948 | +1071 | +953 | +956 | 7.75×10¹⁴ |
| 600 | 3×10¹⁸ | −0.419 | +853 | +853 | +976 | +858 | +861 | 2.33×10¹⁵ |
| 600 | 10¹⁹ | −0.357 | +749 | +749 | +872 | +754 | +757 | 7.75×10¹⁵ |
| 600 | 3×10¹⁹ | −0.300 | +655 | +655 | +777 | +660 | +663 | 2.33×10¹⁶ |
| 600 | 10²⁰ | −0.238 | +551 | +551 | +674 | +556 | +559 | 7.75×10¹⁶ |
| 600 | 3×10²⁰ | −0.180 | +456 | +456 | +578 | +461 | +464 | 2.32×10¹⁷ |
| 600 | 10²¹ | −0.116 | +352 | +352 | +473 | +357 | +361 | 7.70×10¹⁷ |
| 900 | 10¹⁷ | −0.926 | +1177 | +1177 | +1254 | +1182 | +1216 | 6.94×10¹³ |
| 900 | 3×10¹⁷ | −0.841 | +1083 | +1083 | +1159 | +1087 | +1121 | 2.08×10¹⁴ |
| 900 | 10¹⁸ | −0.748 | +979 | +979 | +1055 | +984 | +1018 | 6.94×10¹⁴ |
| 900 | 3×10¹⁸ | −0.663 | +884 | +884 | +960 | +889 | +923 | 2.08×10¹⁵ |
| 900 | 10¹⁹ | −0.569 | +780 | +780 | +857 | +785 | +819 | 6.94×10¹⁵ |
| 900 | 3×10¹⁹ | −0.484 | +686 | +686 | +762 | +691 | +725 | 2.08×10¹⁶ |
| 900 | 10²⁰ | −0.390 | +582 | +582 | +658 | +587 | +621 | 6.93×10¹⁶ |
| 900 | 3×10²⁰ | −0.305 | +487 | +487 | +563 | +492 | +526 | 2.08×10¹⁷ |
| 900 | 10²¹ | −0.210 | +384 | +384 | +458 | +388 | +423 | 6.89×10¹⁷ |

With four different tenths of the k-points left out of the fit, the mean S at 300 K and 10¹⁹ holes per cm³ is +707.3, +707.3, +707.3 and +707.2.

With electrons, BoltzTraP2's sums give the following, with S in μV/K:

| T (K) | Net doping per cm³ | Fermi level into the band (eV) | S xx | S yy | S zz | Mean S | Mean S in the second model | σ/τ (S/(m s)) |
| --- | --- | --- | --- | --- | --- | --- | --- | --- |
| 300 | 10¹⁷ | −0.134 | −640 | −640 | −544 | −639 | −620 | 3.63×10¹⁵ |
| 300 | 3×10¹⁷ | −0.106 | −546 | −546 | −450 | −544 | −526 | 1.09×10¹⁶ |
| 300 | 10¹⁸ | −0.074 | −442 | −442 | −346 | −441 | −422 | 3.63×10¹⁶ |
| 300 | 3×10¹⁸ | −0.045 | −348 | −348 | −251 | −346 | −329 | 1.09×10¹⁷ |
| 300 | 10¹⁹ | −0.010 | −245 | −245 | −146 | −243 | −229 | 3.59×10¹⁷ |
| 300 | 3×10¹⁹ | +0.030 | −153 | −153 | −52 | −152 | −142 | 1.05×10¹⁸ |
| 300 | 10²⁰ | +0.109 | −66 | −66 | +25 | −65 | −57 | 3.25×10¹⁸ |
| 300 | 3×10²⁰ | +0.279 | −21 | −21 | +55 | −21 | −10 | 7.74×10¹⁸ |
| 600 | 10¹⁷ | −0.314 | −702 | −702 | −600 | −701 | −687 | 3.34×10¹⁵ |
| 600 | 3×10¹⁷ | −0.257 | −607 | −607 | −505 | −607 | −592 | 1.00×10¹⁶ |
| 600 | 10¹⁸ | −0.195 | −504 | −504 | −402 | −503 | −488 | 3.34×10¹⁶ |
| 600 | 3×10¹⁸ | −0.137 | −409 | −409 | −307 | −408 | −394 | 1.00×10¹⁷ |
| 600 | 10¹⁹ | −0.071 | −306 | −306 | −202 | −305 | −291 | 3.32×10¹⁷ |
| 600 | 3×10¹⁹ | −0.004 | −212 | −212 | −105 | −211 | −198 | 9.78×10¹⁷ |
| 600 | 10²⁰ | +0.098 | −113 | −113 | +2 | −113 | −99 | 3.06×10¹⁸ |
| 600 | 3×10²⁰ | +0.273 | −43 | −43 | +87 | −43 | −23 | 7.45×10¹⁸ |
| 900 | 10¹⁷ | −0.510 | −737 | −737 | −633 | −737 | −719 | 3.08×10¹⁵ |
| 900 | 3×10¹⁷ | −0.424 | −642 | −642 | −538 | −642 | −625 | 9.25×10¹⁵ |
| 900 | 10¹⁸ | −0.331 | −539 | −539 | −434 | −538 | −521 | 3.08×10¹⁶ |
| 900 | 3×10¹⁸ | −0.244 | −444 | −444 | −339 | −444 | −426 | 9.23×10¹⁶ |
| 900 | 10¹⁹ | −0.148 | −340 | −340 | −234 | −340 | −322 | 3.06×10¹⁷ |
| 900 | 3×10¹⁹ | −0.053 | −246 | −246 | −137 | −246 | −228 | 9.03×10¹⁷ |
| 900 | 10²⁰ | +0.075 | −145 | −145 | −27 | −145 | −125 | 2.84×10¹⁸ |
| 900 | 3×10²⁰ | +0.261 | −64 | −64 | +65 | −64 | −37 | 6.98×10¹⁸ |

With four different tenths of the k-points left out of the fit, the mean S at 300 K and 10¹⁹ electrons per cm³ is −243.5, −243.5, −243.5 and −243.5.

#### Limits

The error bar on a Seebeck coefficient from the bands alone is its largest change when a tenth of the k-points is left out of the fit. That covers the sampling alone, and not the functional or the model. Along [0 0 1] the electrons' mass is over 3, so their motion that way would be by hopping, and band transport's values along it aren't to be believed. No power factor of S3 is given for holes. The holes' conductivity mass is over 3 electron masses, so they would go only about an atomic spacing between collisions, and band transport doesn't describe them. No power factor of S3 is given for electrons. It would need the static permittivity and the elastic constants of this cell from DFT. The holes are so heavy that they may hop, and the Seebeck coefficient of a band then doesn't apply. The bands are taken as rigid, and as they are at 0 K. Whether the crystal can be doped so far, or survives these temperatures, isn't decided here.

## The gap against temperature of CsNa5O3 in polymorph S3

Structure: S3 (P-1), 18 atoms

Atoms move even at 0 K, and that moves the band edges. The shift is found here by freezing the motion. In a supercell every phonon is given its root mean square amplitude at a temperature, with a random sign, and DFT gives the levels of that one arrangement. Each pattern of signs is calculated forward and reversed, which cancels every term that is odd in the displacements, and several patterns show how much is left of the cross terms between modes. The same signs serve at every temperature. Freezing the atoms is sound between levels that lie far more than a phonon's energy apart, and is rough for closer ones.

The levels are from VASP with r²SCAN+rVV10 at a cutoff of 500 eV. The density is summed at the one wave vector (¼, ¼, ¼) of the supercell, which can split degenerate levels a little, and the wave vectors of the band edges are added with no weight. The weighted point alone sets the Fermi level, so the occupations that VASP prints at the others mean nothing, and the edges are found by counting bands. Only differences from the same supercell at rest are used. A single edge's shift is measured from the cell's mean electrostatic potential, and only the gap's is free of that reference.

### The supercells and their phonons

A displaced supercell samples only the phonons whose waves fit it, so it should be wide in every direction. Among the multiples of the cell of its size, the roundest was taken, and a smaller one to show how much the size matters.

| Supercell | Atoms | Rows, in the cell's vectors | Lengths (Å) | Volume (Å³) |
| --- | --- | --- | --- | --- |
| Main | 126 | −1 −2 0; 3 −1 0; 0 0 1 | 10.31, 10.31, 22.75 | 2085 |
| Small | 54 | −1 −1 0; −2 1 0; 0 0 −1 | 6.75, 6.75, 22.75 | 893 |

The phonons come from PET-MAD, a potential learned from r²SCAN, which is the one meant here unless another is named, by displacements of 0.02 Å at DFT's lattice. Its atoms were first relaxed, and moved by at most 0.030 Å. The modes are then laid on DFT's own positions. All of that took 72 s of wall time on 16 virtual x86-64 CPUs (AMD EPYC), loading included. The main supercell has 375 modes besides the translations, all real. Their frequencies in THz are:

```
0.66 0.69 1.38 1.38 1.38 1.90 1.90 1.90 1.90 1.90 1.90 1.92 1.92 1.93 1.93 1.96
1.96 2.06 2.06 2.08 2.08 2.09 2.09 2.13 2.13 2.17 2.17 2.18 2.18 2.18 2.19 2.28
2.51 2.51 2.52 2.52 2.53 2.53 2.64 2.64 2.65 2.65 2.66 2.66 3.06 3.07 3.31 3.31
3.31 3.31 3.32 3.32 3.63 3.63 3.63 3.63 3.64 3.64 3.66 3.71 3.71 3.71 3.71 3.71
3.71 3.85 3.85 3.85 3.85 3.86 3.86 3.88 3.88 3.89 3.89 3.89 3.89 3.89 3.90 3.97
3.97 3.97 3.97 3.98 3.98 4.18 4.18 4.18 4.18 4.19 4.19 4.27 4.27 4.27 4.27 4.27
4.27 4.49 4.49 4.50 4.50 4.51 4.51 4.60 4.60 4.60 4.60 4.60 4.60 4.60 4.61 4.84
4.85 4.97 5.10 5.10 5.10 5.10 5.11 5.11 5.18 5.18 5.18 5.18 5.19 5.19 5.59 5.59
5.59 5.59 5.59 5.59 5.77 5.77 5.77 5.77 5.77 5.77 5.85 5.85 5.85 5.85 5.85 5.85
6.04 6.30 6.30 6.31 6.31 6.32 6.32 6.45 6.45 6.45 6.45 6.46 6.46 6.47 6.49 6.63
6.63 6.64 6.64 6.64 6.64 6.78 6.78 6.78 6.79 6.79 6.79 6.79 6.81 7.06 7.07 7.07
7.07 7.07 7.07 7.07 7.09 7.10 7.10 7.11 7.11 7.12 7.12 7.22 7.23 7.25 7.26 7.29
7.29 7.29 7.29 7.29 7.29 7.33 7.41 7.41 7.42 7.42 7.42 7.42 7.43 7.50 7.50 7.50
7.50 7.51 7.51 7.53 7.54 7.61 7.61 7.61 7.61 7.62 7.62 7.68 7.69 7.71 7.72 7.72
7.73 7.73 7.73 7.73 7.74 7.85 7.85 7.86 7.86 7.86 7.86 7.94 7.94 7.95 7.95 7.95
7.95 8.05 8.05 8.05 8.05 8.06 8.06 8.12 8.12 8.12 8.12 8.13 8.13 8.23 8.23 8.25
8.25 8.25 8.25 8.46 8.46 8.46 8.46 8.46 8.46 8.55 8.55 8.55 8.55 8.56 8.56 8.62
8.64 8.66 8.67 8.71 8.73 8.74 8.77 8.81 8.81 8.82 8.82 8.82 8.82 8.86 8.86 8.86
8.86 8.87 8.87 8.90 8.90 8.90 8.90 8.91 8.91 8.97 8.97 8.98 8.98 8.98 8.98 9.00
9.00 9.00 9.00 9.00 9.00 9.10 9.10 9.11 9.11 9.11 9.11 9.13 9.13 9.13 9.13 9.13
9.13 9.38 9.38 9.38 9.38 9.39 9.39 9.63 9.64 9.64 9.64 9.64 9.66 9.66 9.81 9.81
9.82 9.82 9.86 9.86 10.28 10.28 10.31 10.31 10.32 10.32 10.81 10.81 10.81 10.81 10.83 10.83
11.12 11.33 11.33 11.33 11.33 11.35 11.35 11.40 11.64 11.66 11.66 11.67 11.67 11.68 11.68 11.83
11.83 11.83 11.83 11.84 11.84 12.08 12.20
```

A mode of angular frequency ω has the mean square amplitude σ² = (ħ/2ω) coth(ħω/2kT), in coordinates weighted by the square root of the mass. Summed over the modes, that gives each element's root mean square displacement along one axis, in pm:

| T (K) | O | Na | Cs |
| --- | --- | --- | --- |
| 0 | 6.4 | 6.3 | 4.2 |
| 75 | 6.8 | 6.9 | 6.0 |
| 150 | 7.8 | 8.3 | 8.2 |
| 300 | 10.0 | 11.0 | 11.5 |
| 600 | 13.7 | 15.2 | 16.2 |

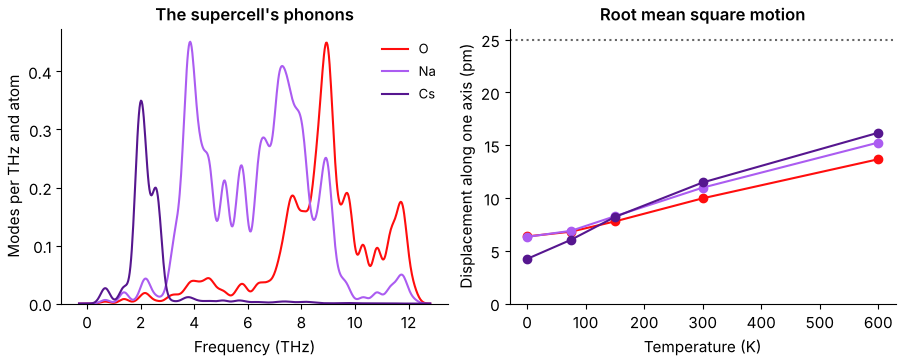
The phonons from which the supercell of 126 atoms is displaced, divided among the elements by their shares of each mode's kinetic energy (left), and each element's harmonic motion (right). Temperatures at which any element passes the dotted line aren't used.

Harmonic motion is taken as a guide only up to 25 pm, and the supercells are displaced as at 0, 300 and 600 K.

### The main supercell, of 126 atoms

At rest its 868 electrons fill 434 bands. VASP's settings, its cycles and its levels round the gap were:

```
ENCUT = 500
EDIFF = 3.78e-05
NBANDS = 548
ISMEAR = 0
SIGMA = 0.02
METAGGA = R2SCAN
LUSE_VDW = True
BPARAM = 11.95
CPARAM = 0.0093
ISYM = -1
```

```
       N       E                     dE             d eps       ncg     rms          rms(c)
DAV:   1    -0.101185542822E+04   -0.10119E+04   -0.20629E+01  3735   0.150E+01    0.111E+01
DAV:   2    -0.101150314996E+04    0.35228E+00   -0.32790E+00  4065   0.570E+00    0.873E+00
DAV:   3    -0.101138255535E+04    0.12059E+00   -0.73059E-01  4560   0.326E+00    0.133E+00
DAV:   4    -0.101136838880E+04    0.14167E-01   -0.11592E-01  4875   0.120E+00    0.168E+00
DAV:   5    -0.101136644305E+04    0.19457E-02   -0.19619E-02  4665   0.525E-01    0.890E-01
DAV:   6    -0.101135723520E+04    0.92079E-02   -0.10986E-02  5910   0.109E+00    0.564E-01
DAV:   7    -0.101135627592E+04    0.95927E-03   -0.95441E-03  4470   0.326E-01    0.139E-01
DAV:   8    -0.101135617852E+04    0.97398E-04   -0.24312E-03  4095   0.896E-02    0.581E-02
DAV:   9    -0.101135611149E+04    0.67037E-04   -0.69835E-05  2745   0.584E-02    0.544E-02
DAV:  10    -0.101135568257E+04    0.42892E-03   -0.12502E-04  3345   0.240E-01    0.808E-02
DAV:  11    -0.101135578099E+04   -0.98418E-04   -0.30330E-04  3750   0.618E-02    0.254E-02
DAV:  12    -0.101135577865E+04    0.23310E-05   -0.25983E-05  2055   0.122E-02
   1 F= -.10113558E+04 E0= -.10113558E+04  d E =-.249458E-11
```

```
 k-point     2 :      -0.2858   -0.1429    0.0000
  band No.  band energies     occupation
    429       1.3924      2.00000
    430       1.3950      2.00000
    431       1.3961      2.00000
    432       1.4048      2.00000
    433       1.4099      2.00000
    434       1.4213      2.00000
    435       3.7526      0.00000
    436       4.1197      0.00000
    437       4.1251      0.00000
    438       4.1638      0.00000
    439       4.2935      0.00000
    440       4.3375      0.00000
 k-point     3 :       0.0000    0.0000    0.0000
  band No.  band energies     occupation
    429       1.3971      2.00000
    430       1.3973      2.00000
    431       1.4033      2.00000
    432       1.4051      2.00000
    433       1.4113      2.00000
    434       1.4131      2.00000
    435       3.3383      0.00000
    436       4.2689      0.00000
    437       4.2689      0.00000
    438       4.3052      0.00000
    439       4.3052      0.00000
    440       4.3282      0.00000
```
The first 48 valence levels, from the gap outwards: 1.4213 1.4099 1.4048 1.3961 1.3950 1.3924 1.3866 1.3836 1.3765 1.3685 1.3665 1.3648 1.3631 1.3485 1.3437 1.3416 1.3391 1.3386 1.3321 1.3275 1.3265 1.3151 1.3150 1.3102 1.3075 1.3032 1.2909 1.2884 1.2878 1.2845 1.2758 1.2749 1.2748 1.2665 1.2631 1.2590 1.2536 1.2511 1.2492 1.2481 1.2458 1.2443 1.2349 1.2332 1.2294 1.2239 1.2170 1.2153

In the supercell's zone the valence edge lies at (−0.286, −0.143, 0), and the conduction edge at Γ. The gap at rest is 3.3383 − 1.4213 = 1.9170 eV, the energy is −1011.3558 eV, and the root mean square force 0.012 eV/Å.

Vibrations mix levels that are closer than a phonon's energy, which here reaches 50 meV. So each edge is followed as the mean of a group of levels, cut off at the widest spacing that starts within 50 meV of the edge and ends beyond 35 meV. That is the mean of 9 levels within 0.045 eV for the valence edge, at 1.3962 eV, and one level for the conduction edge, at 3.3383 eV. Their separation at rest is 1.9421 eV, and its change is taken as the gap's shift.

#### Main supercell at 0 K

Pattern 1, forward: 12 cycles, energy −1008.5880 eV, root mean square force 0.300 eV/Å.

```
 k-point     2 :      -0.2858   -0.1429    0.0000
  band No.  band energies     occupation
    429       1.5827      2.00000
    430       1.6063      2.00000
    431       1.6177      2.00000
    432       1.6494      2.00000
    433       1.6765      2.00000
    434       1.7211      2.00000
    435       3.7515      0.00000
    436       4.0976      0.00000
    437       4.1240      0.00000
    438       4.2182      0.00000
    439       4.3177      0.00000
    440       4.3898      0.00000
 k-point     3 :       0.0000    0.0000    0.0000
  band No.  band energies     occupation
    429       1.5820      2.00000
    430       1.6130      2.00000
    431       1.6466      2.00000
    432       1.6480      2.00000
    433       1.6803      2.00000
    434       1.7242      2.00000
    435       3.3375      0.00000
    436       4.2174      0.00000
    437       4.2294      0.00000
    438       4.3271      0.00000
    439       4.3528      0.00000
    440       4.3865      0.00000
```
The first 48 valence levels, from the gap outwards: 1.7211 1.6765 1.6494 1.6177 1.6063 1.5827 1.5470 1.5229 1.4985 1.4910 1.4776 1.4726 1.4606 1.4423 1.4335 1.4223 1.4164 1.4080 1.3984 1.3883 1.3817 1.3762 1.3600 1.3507 1.3411 1.3311 1.3254 1.3197 1.3037 1.2927 1.2898 1.2805 1.2696 1.2647 1.2566 1.2457 1.2444 1.2380 1.2319 1.2268 1.2266 1.2108 1.2079 1.1999 1.1943 1.1918 1.1860 1.1795

Pattern 1, reversed: 12 cycles, energy −1008.6145 eV, root mean square force 0.296 eV/Å.

```
 k-point     2 :      -0.2858   -0.1429    0.0000
  band No.  band energies     occupation
    429       1.5282      2.00000
    430       1.5477      2.00000
    431       1.5686      2.00000
    432       1.5853      2.00000
    433       1.5983      2.00000
    434       1.6015      2.00000
    435       3.7328      0.00000
    436       4.0617      0.00000
    437       4.1146      0.00000
    438       4.1672      0.00000
    439       4.2956      0.00000
    440       4.3346      0.00000
 k-point     3 :       0.0000    0.0000    0.0000
  band No.  band energies     occupation
    429       1.5341      2.00000
    430       1.5585      2.00000
    431       1.5795      2.00000
    432       1.5946      2.00000
    433       1.6013      2.00000
    434       1.6057      2.00000
    435       3.3299      0.00000
    436       4.1758      0.00000
    437       4.2407      0.00000
    438       4.2789      0.00000
    439       4.3074      0.00000
    440       4.3233      0.00000
```
The first 48 valence levels, from the gap outwards: 1.6015 1.5983 1.5853 1.5686 1.5477 1.5282 1.5168 1.4810 1.4704 1.4636 1.4534 1.4467 1.4340 1.4262 1.4217 1.4163 1.4034 1.3968 1.3927 1.3872 1.3790 1.3750 1.3674 1.3589 1.3499 1.3440 1.3381 1.3310 1.3274 1.3227 1.3113 1.3093 1.3035 1.2972 1.2895 1.2800 1.2755 1.2745 1.2649 1.2608 1.2540 1.2506 1.2416 1.2366 1.2312 1.2258 1.2213 1.2183

Pattern 2, forward: 12 cycles, energy −1008.5951 eV, root mean square force 0.302 eV/Å.

```
 k-point     2 :      -0.2858   -0.1429    0.0000
  band No.  band energies     occupation
    429       1.4378      2.00000
    430       1.4440      2.00000
    431       1.4562      2.00000
    432       1.4645      2.00000
    433       1.4795      2.00000
    434       1.5032      2.00000
    435       3.9098      0.00000
    436       4.2450      0.00000
    437       4.2912      0.00000
    438       4.3627      0.00000
    439       4.4547      0.00000
    440       4.4940      0.00000
 k-point     3 :       0.0000    0.0000    0.0000
  band No.  band energies     occupation
    429       1.4475      2.00000
    430       1.4499      2.00000
    431       1.4573      2.00000
    432       1.4674      2.00000
    433       1.4779      2.00000
    434       1.5032      2.00000
    435       3.4801      0.00000
    436       4.3034      0.00000
    437       4.3450      0.00000
    438       4.4059      0.00000
    439       4.4774      0.00000
    440       4.4894      0.00000
```
The first 48 valence levels, from the gap outwards: 1.5032 1.4795 1.4645 1.4562 1.4440 1.4378 1.4311 1.4261 1.4223 1.4176 1.4095 1.3976 1.3939 1.3861 1.3820 1.3765 1.3696 1.3627 1.3564 1.3487 1.3397 1.3377 1.3332 1.3308 1.3262 1.3202 1.3138 1.3079 1.3010 1.2925 1.2887 1.2811 1.2758 1.2731 1.2666 1.2629 1.2591 1.2547 1.2474 1.2423 1.2375 1.2283 1.2254 1.2189 1.2144 1.2046 1.1976 1.1945

Pattern 2, reversed: 12 cycles, energy −1008.6020 eV, root mean square force 0.297 eV/Å.

```
 k-point     2 :      -0.2858   -0.1429    0.0000
  band No.  band energies     occupation
    429       1.5765      2.00000
    430       1.5826      2.00000
    431       1.5982      2.00000
    432       1.6192      2.00000
    433       1.6265      2.00000
    434       1.6471      2.00000
    435       3.5974      0.00000
    436       3.9473      0.00000
    437       3.9833      0.00000
    438       4.0254      0.00000
    439       4.1626      0.00000
    440       4.2337      0.00000
 k-point     3 :       0.0000    0.0000    0.0000
  band No.  band energies     occupation
    429       1.5774      2.00000
    430       1.5865      2.00000
    431       1.5954      2.00000
    432       1.6216      2.00000
    433       1.6416      2.00000
    434       1.6530      2.00000
    435       3.2015      0.00000
    436       4.0792      0.00000
    437       4.1177      0.00000
    438       4.1335      0.00000
    439       4.1688      0.00000
    440       4.2402      0.00000
```
The first 48 valence levels, from the gap outwards: 1.6471 1.6265 1.6192 1.5982 1.5826 1.5765 1.5645 1.5447 1.5390 1.5284 1.5177 1.5092 1.4897 1.4844 1.4794 1.4660 1.4594 1.4509 1.4426 1.4371 1.4296 1.4196 1.4057 1.3998 1.3861 1.3815 1.3704 1.3588 1.3485 1.3409 1.3339 1.3297 1.3250 1.3141 1.3066 1.2965 1.2895 1.2809 1.2713 1.2666 1.2612 1.2528 1.2472 1.2412 1.2339 1.2210 1.2161 1.2033

Pattern 3, forward: 13 cycles, energy −1008.6041 eV, root mean square force 0.297 eV/Å.

```
 k-point     2 :      -0.2858   -0.1429    0.0000
  band No.  band energies     occupation
    429       1.5290      2.00000
    430       1.5388      2.00000
    431       1.5427      2.00000
    432       1.5465      2.00000
    433       1.5672      2.00000
    434       1.5870      2.00000
    435       3.6506      0.00000
    436       3.9767      0.00000
    437       4.0092      0.00000
    438       4.0853      0.00000
    439       4.2001      0.00000
    440       4.2451      0.00000
 k-point     3 :       0.0000    0.0000    0.0000
  band No.  band energies     occupation
    429       1.5318      2.00000
    430       1.5471      2.00000
    431       1.5564      2.00000
    432       1.5606      2.00000
    433       1.5820      2.00000
    434       1.5978      2.00000
    435       3.2507      0.00000
    436       4.1197      0.00000
    437       4.1370      0.00000
    438       4.1763      0.00000
    439       4.1881      0.00000
    440       4.2395      0.00000
```
The first 48 valence levels, from the gap outwards: 1.5870 1.5672 1.5465 1.5427 1.5388 1.5290 1.5160 1.5094 1.5026 1.4916 1.4861 1.4790 1.4751 1.4554 1.4520 1.4422 1.4377 1.4296 1.4241 1.4191 1.4113 1.4042 1.3932 1.3903 1.3778 1.3702 1.3578 1.3501 1.3452 1.3362 1.3338 1.3279 1.3155 1.3075 1.3047 1.2977 1.2869 1.2813 1.2756 1.2686 1.2624 1.2539 1.2499 1.2412 1.2349 1.2288 1.2231 1.2122

Pattern 3, reversed: 12 cycles, energy −1008.6327 eV, root mean square force 0.291 eV/Å.

```
 k-point     2 :      -0.2858   -0.1429    0.0000
  band No.  band energies     occupation
    429       1.4513      2.00000
    430       1.4618      2.00000
    431       1.4776      2.00000
    432       1.4873      2.00000
    433       1.5129      2.00000
    434       1.5402      2.00000
    435       3.8364      0.00000
    436       4.1736      0.00000
    437       4.2447      0.00000
    438       4.3234      0.00000
    439       4.4196      0.00000
    440       4.4681      0.00000
 k-point     3 :       0.0000    0.0000    0.0000
  band No.  band energies     occupation
    429       1.4509      2.00000
    430       1.4550      2.00000
    431       1.4790      2.00000
    432       1.4904      2.00000
    433       1.5231      2.00000
    434       1.5505      2.00000
    435       3.4155      0.00000
    436       4.2925      0.00000
    437       4.3379      0.00000
    438       4.3864      0.00000
    439       4.3910      0.00000
    440       4.4453      0.00000
```
The first 48 valence levels, from the gap outwards: 1.5402 1.5129 1.4873 1.4776 1.4618 1.4513 1.4330 1.4240 1.4118 1.4028 1.3958 1.3857 1.3770 1.3702 1.3686 1.3630 1.3585 1.3560 1.3466 1.3433 1.3357 1.3288 1.3224 1.3187 1.3129 1.3083 1.3046 1.2967 1.2912 1.2840 1.2814 1.2774 1.2728 1.2693 1.2656 1.2602 1.2549 1.2495 1.2435 1.2403 1.2307 1.2299 1.2199 1.2173 1.2145 1.2084 1.2066 1.1967

| Pattern | Separation, forward (eV) | Reversed (eV) | Their mean (eV) | Less that at rest (meV) | Valence edge's shift (meV) | Conduction edge's shift (meV) |
| --- | --- | --- | --- | --- | --- | --- |
| 1 | 1.7350 | 1.7857 | 1.7604 | −181.7 | +177.1 | −4.6 |
| 2 | 2.0285 | 1.6128 | 1.8206 | −121.4 | +123.9 | +2.5 |
| 3 | 1.7130 | 1.9488 | 1.8309 | −111.1 | +105.9 | −5.2 |

The mean shift of the gap is −138.1 meV, with a standard error of 22.0 meV over the 3 patterns.

#### Main supercell at 300 K

Pattern 1, forward: 12 cycles, energy −1005.5358 eV, root mean square force 0.424 eV/Å.

```
 k-point     2 :      -0.2858   -0.1429    0.0000
  band No.  band energies     occupation
    429       1.6472      2.00000
    430       1.6679      2.00000
    431       1.6988      2.00000
    432       1.7370      2.00000
    433       1.7763      2.00000
    434       1.8377      2.00000
    435       3.7547      0.00000
    436       4.0928      0.00000
    437       4.1020      0.00000
    438       4.2515      0.00000
    439       4.3416      0.00000
    440       4.4539      0.00000
 k-point     3 :       0.0000    0.0000    0.0000
  band No.  band energies     occupation
    429       1.6499      2.00000
    430       1.6745      2.00000
    431       1.7239      2.00000
    432       1.7370      2.00000
    433       1.7787      2.00000
    434       1.8404      2.00000
    435       3.3485      0.00000
    436       4.1736      0.00000
    437       4.2214      0.00000
    438       4.3118      0.00000
    439       4.3709      0.00000
    440       4.3966      0.00000
```
The first 48 valence levels, from the gap outwards: 1.8377 1.7763 1.7370 1.6988 1.6679 1.6472 1.6020 1.5798 1.5488 1.5366 1.5278 1.5067 1.5015 1.4785 1.4702 1.4654 1.4476 1.4410 1.4276 1.4181 1.4092 1.3945 1.3872 1.3712 1.3638 1.3512 1.3450 1.3334 1.3208 1.3101 1.3018 1.2931 1.2825 1.2723 1.2652 1.2594 1.2548 1.2486 1.2412 1.2342 1.2216 1.2168 1.2054 1.1986 1.1944 1.1900 1.1836 1.1775

Pattern 1, reversed: 14 cycles, energy −1005.6220 eV, root mean square force 0.415 eV/Å.

```
 k-point     2 :      -0.2858   -0.1429    0.0000
  band No.  band energies     occupation
    429       1.5871      2.00000
    430       1.6091      2.00000
    431       1.6485      2.00000
    432       1.6655      2.00000
    433       1.6761      2.00000
    434       1.6991      2.00000
    435       3.6744      0.00000
    436       3.9849      0.00000
    437       4.1078      0.00000
    438       4.1562      0.00000
    439       4.2853      0.00000
    440       4.3254      0.00000
 k-point     3 :       0.0000    0.0000    0.0000
  band No.  band energies     occupation
    429       1.5941      2.00000
    430       1.6190      2.00000
    431       1.6566      2.00000
    432       1.6667      2.00000
    433       1.6844      2.00000
    434       1.6991      2.00000
    435       3.2873      0.00000
    436       4.0909      0.00000
    437       4.2015      0.00000
    438       4.2686      0.00000
    439       4.2776      0.00000
    440       4.3172      0.00000
```
The first 48 valence levels, from the gap outwards: 1.6991 1.6761 1.6655 1.6485 1.6091 1.5871 1.5782 1.5558 1.5378 1.5272 1.5111 1.5032 1.4922 1.4828 1.4725 1.4672 1.4528 1.4464 1.4396 1.4318 1.4253 1.4095 1.4065 1.3956 1.3904 1.3806 1.3761 1.3691 1.3572 1.3526 1.3423 1.3261 1.3199 1.3141 1.3082 1.3016 1.2969 1.2887 1.2787 1.2730 1.2662 1.2578 1.2477 1.2422 1.2370 1.2293 1.2249 1.2201

Pattern 2, forward: 12 cycles, energy −1005.5914 eV, root mean square force 0.430 eV/Å.

```
 k-point     2 :      -0.2858   -0.1429    0.0000
  band No.  band energies     occupation
    429       1.4908      2.00000
    430       1.5047      2.00000
    431       1.5220      2.00000
    432       1.5487      2.00000
    433       1.5639      2.00000
    434       1.5938      2.00000
    435       3.9790      0.00000
    436       4.2792      0.00000
    437       4.3752      0.00000
    438       4.4443      0.00000
    439       4.5119      0.00000
    440       4.5574      0.00000
 k-point     3 :       0.0000    0.0000    0.0000
  band No.  band energies     occupation
    429       1.4960      2.00000
    430       1.5020      2.00000
    431       1.5213      2.00000
    432       1.5383      2.00000
    433       1.5764      2.00000
    434       1.5863      2.00000
    435       3.5431      0.00000
    436       4.2542      0.00000
    437       4.3396      0.00000
    438       4.4319      0.00000
    439       4.5276      0.00000
    440       4.5757      0.00000
```
The first 48 valence levels, from the gap outwards: 1.5938 1.5639 1.5487 1.5220 1.5047 1.4908 1.4810 1.4722 1.4650 1.4591 1.4477 1.4452 1.4297 1.4241 1.4161 1.4112 1.4037 1.4009 1.3927 1.3872 1.3811 1.3719 1.3656 1.3614 1.3541 1.3505 1.3393 1.3308 1.3255 1.3152 1.3092 1.3001 1.2934 1.2844 1.2761 1.2692 1.2621 1.2573 1.2531 1.2468 1.2393 1.2252 1.2181 1.2112 1.2091 1.1949 1.1908 1.1889

Pattern 2, reversed: 12 cycles, energy −1005.5140 eV, root mean square force 0.428 eV/Å.

```
 k-point     2 :      -0.2858   -0.1429    0.0000
  band No.  band energies     occupation
    429       1.6391      2.00000
    430       1.6595      2.00000
    431       1.6742      2.00000
    432       1.7040      2.00000
    433       1.7142      2.00000
    434       1.7298      2.00000
    435       3.5184      0.00000
    436       3.8704      0.00000
    437       3.9288      0.00000
    438       3.9874      0.00000
    439       4.1377      0.00000
    440       4.2679      0.00000
 k-point     3 :       0.0000    0.0000    0.0000
  band No.  band energies     occupation
    429       1.6374      2.00000
    430       1.6610      2.00000
    431       1.6756      2.00000
    432       1.7061      2.00000
    433       1.7235      2.00000
    434       1.7392      2.00000
    435       3.1356      0.00000
    436       4.0001      0.00000
    437       4.0276      0.00000
    438       4.1040      0.00000
    439       4.1461      0.00000
    440       4.2716      0.00000
```
The first 48 valence levels, from the gap outwards: 1.7298 1.7142 1.7040 1.6742 1.6595 1.6391 1.6252 1.6104 1.6053 1.5940 1.5772 1.5669 1.5436 1.5339 1.5213 1.5119 1.5039 1.4845 1.4803 1.4753 1.4598 1.4542 1.4456 1.4357 1.4268 1.4164 1.4013 1.3903 1.3823 1.3729 1.3660 1.3584 1.3451 1.3323 1.3292 1.3218 1.3102 1.2975 1.2933 1.2855 1.2748 1.2639 1.2571 1.2516 1.2371 1.2255 1.2163 1.2082

Pattern 3, forward: 14 cycles, energy −1005.6186 eV, root mean square force 0.415 eV/Å.

```
 k-point     2 :      -0.2858   -0.1429    0.0000
  band No.  band energies     occupation
    429       1.5716      2.00000
    430       1.5812      2.00000
    431       1.5940      2.00000
    432       1.6114      2.00000
    433       1.6193      2.00000
    434       1.6537      2.00000
    435       3.6319      0.00000
    436       3.9526      0.00000
    437       4.0112      0.00000
    438       4.0934      0.00000
    439       4.1839      0.00000
    440       4.2530      0.00000
 k-point     3 :       0.0000    0.0000    0.0000
  band No.  band energies     occupation
    429       1.5686      2.00000
    430       1.5820      2.00000
    431       1.5897      2.00000
    432       1.6136      2.00000
    433       1.6476      2.00000
    434       1.6703      2.00000
    435       3.2401      0.00000
    436       4.0697      0.00000
    437       4.1192      0.00000
    438       4.1706      0.00000
    439       4.1878      0.00000
    440       4.2309      0.00000
```
The first 48 valence levels, from the gap outwards: 1.6537 1.6193 1.6114 1.5940 1.5812 1.5716 1.5577 1.5491 1.5442 1.5367 1.5306 1.5199 1.5143 1.5077 1.4937 1.4835 1.4715 1.4637 1.4538 1.4467 1.4348 1.4292 1.4256 1.4132 1.4034 1.3969 1.3854 1.3700 1.3672 1.3597 1.3533 1.3463 1.3428 1.3341 1.3260 1.3194 1.3149 1.2996 1.2924 1.2888 1.2796 1.2749 1.2624 1.2547 1.2511 1.2434 1.2286 1.2232

Pattern 3, reversed: 12 cycles, energy −1005.6416 eV, root mean square force 0.408 eV/Å.

```
 k-point     2 :      -0.2858   -0.1429    0.0000
  band No.  band energies     occupation
    429       1.4907      2.00000
    430       1.4929      2.00000
    431       1.5155      2.00000
    432       1.5303      2.00000
    433       1.5881      2.00000
    434       1.6209      2.00000
    435       3.8178      0.00000
    436       4.1505      0.00000
    437       4.2345      0.00000
    438       4.3563      0.00000
    439       4.4636      0.00000
    440       4.4983      0.00000
 k-point     3 :       0.0000    0.0000    0.0000
  band No.  band energies     occupation
    429       1.4854      2.00000
    430       1.5002      2.00000
    431       1.5137      2.00000
    432       1.5283      2.00000
    433       1.5988      2.00000
    434       1.6324      2.00000
    435       3.4057      0.00000
    436       4.2572      0.00000
    437       4.3149      0.00000
    438       4.3524      0.00000
    439       4.3984      0.00000
    440       4.4733      0.00000
```
The first 48 valence levels, from the gap outwards: 1.6209 1.5881 1.5303 1.5155 1.4929 1.4907 1.4731 1.4612 1.4519 1.4479 1.4373 1.4340 1.4243 1.4160 1.4082 1.3997 1.3947 1.3883 1.3826 1.3788 1.3715 1.3626 1.3572 1.3450 1.3401 1.3324 1.3305 1.3192 1.3168 1.3103 1.3043 1.2951 1.2897 1.2854 1.2771 1.2728 1.2645 1.2599 1.2552 1.2467 1.2405 1.2294 1.2271 1.2216 1.2107 1.2076 1.2018 1.1987

| Pattern | Separation, forward (eV) | Reversed (eV) | Their mean (eV) | Less that at rest (meV) | Valence edge's shift (meV) | Conduction edge's shift (meV) |
| --- | --- | --- | --- | --- | --- | --- |
| 1 | 1.6712 | 1.6698 | 1.6705 | −271.5 | +251.1 | −20.4 |
| 2 | 2.0273 | 1.4732 | 1.7503 | −191.8 | +192.9 | +1.1 |
| 3 | 1.6532 | 1.8919 | 1.7725 | −169.5 | +154.1 | −15.4 |

The mean shift of the gap is −211.0 meV, with a standard error of 31.0 meV over the 3 patterns.

#### Main supercell at 600 K

Pattern 1, forward: 12 cycles, energy −1000.2615 eV, root mean square force 0.632 eV/Å.

```
 k-point     2 :      -0.2858   -0.1429    0.0000
  band No.  band energies     occupation
    429       1.7591      2.00000
    430       1.7716      2.00000
    431       1.8268      2.00000
    432       1.8741      2.00000
    433       1.9257      2.00000
    434       2.0303      2.00000
    435       3.7327      0.00000
    436       4.0629      0.00000
    437       4.0802      0.00000
    438       4.2652      0.00000
    439       4.3719      0.00000
    440       4.4955      0.00000
 k-point     3 :       0.0000    0.0000    0.0000
  band No.  band energies     occupation
    429       1.7657      2.00000
    430       1.7790      2.00000
    431       1.8495      2.00000
    432       1.8747      2.00000
    433       1.9259      2.00000
    434       2.0330      2.00000
    435       3.3380      0.00000
    436       4.1216      0.00000
    437       4.1903      0.00000
    438       4.2951      0.00000
    439       4.3527      0.00000
    440       4.4058      0.00000
```
The first 48 valence levels, from the gap outwards: 2.0303 1.9257 1.8741 1.8268 1.7716 1.7591 1.7017 1.6712 1.6310 1.6225 1.6065 1.5820 1.5699 1.5493 1.5363 1.5275 1.5019 1.4953 1.4794 1.4708 1.4530 1.4366 1.4271 1.4105 1.4006 1.3904 1.3770 1.3688 1.3514 1.3336 1.3330 1.3163 1.3093 1.3008 1.2860 1.2822 1.2748 1.2673 1.2569 1.2470 1.2387 1.2261 1.2168 1.2078 1.2020 1.1868 1.1850 1.1760

Pattern 1, reversed: 14 cycles, energy −1000.4550 eV, root mean square force 0.615 eV/Å.

```
 k-point     2 :      -0.2858   -0.1429    0.0000
  band No.  band energies     occupation
    429       1.7015      2.00000
    430       1.7090      2.00000
    431       1.7573      2.00000
    432       1.7735      2.00000
    433       1.8271      2.00000
    434       1.8582      2.00000
    435       3.6264      0.00000
    436       3.9283      0.00000
    437       4.0953      0.00000
    438       4.1505      0.00000
    439       4.2781      0.00000
    440       4.3399      0.00000
 k-point     3 :       0.0000    0.0000    0.0000
  band No.  band energies     occupation
    429       1.7068      2.00000
    430       1.7154      2.00000
    431       1.7649      2.00000
    432       1.7703      2.00000
    433       1.8330      2.00000
    434       1.8582      2.00000
    435       3.2581      0.00000
    436       4.0181      0.00000
    437       4.1757      0.00000
    438       4.2345      0.00000
    439       4.2524      0.00000
    440       4.2998      0.00000
```
The first 48 valence levels, from the gap outwards: 1.8582 1.8271 1.7735 1.7573 1.7090 1.7015 1.6754 1.6570 1.6353 1.6107 1.5986 1.5938 1.5825 1.5647 1.5567 1.5466 1.5296 1.5178 1.5081 1.4984 1.4865 1.4763 1.4638 1.4557 1.4462 1.4340 1.4248 1.4133 1.4008 1.3960 1.3866 1.3712 1.3557 1.3487 1.3403 1.3315 1.3271 1.3157 1.3027 1.2937 1.2916 1.2858 1.2681 1.2555 1.2487 1.2401 1.2321 1.2261

Pattern 2, forward: 12 cycles, energy −1000.3406 eV, root mean square force 0.646 eV/Å.

```
 k-point     2 :      -0.2858   -0.1429    0.0000
  band No.  band energies     occupation
    429       1.5912      2.00000
    430       1.6139      2.00000
    431       1.6352      2.00000
    432       1.6828      2.00000
    433       1.7001      2.00000
    434       1.7444      2.00000
    435       4.0456      0.00000
    436       4.3116      0.00000
    437       4.4562      0.00000
    438       4.5320      0.00000
    439       4.5939      0.00000
    440       4.6535      0.00000
 k-point     3 :       0.0000    0.0000    0.0000
  band No.  band energies     occupation
    429       1.5874      2.00000
    430       1.6174      2.00000
    431       1.6305      2.00000
    432       1.6753      2.00000
    433       1.7159      2.00000
    434       1.7344      2.00000
    435       3.5983      0.00000
    436       4.1826      0.00000
    437       4.3545      0.00000
    438       4.4852      0.00000
    439       4.5683      0.00000
    440       4.6427      0.00000
```
The first 48 valence levels, from the gap outwards: 1.7444 1.7001 1.6828 1.6352 1.6139 1.5912 1.5600 1.5492 1.5398 1.5344 1.5126 1.5095 1.4944 1.4893 1.4810 1.4736 1.4661 1.4557 1.4441 1.4352 1.4260 1.4205 1.4139 1.4071 1.3938 1.3837 1.3761 1.3725 1.3581 1.3499 1.3432 1.3362 1.3279 1.3038 1.2978 1.2930 1.2863 1.2718 1.2700 1.2617 1.2424 1.2270 1.2178 1.2124 1.2069 1.1953 1.1880 1.1839

Pattern 2, reversed: 12 cycles, energy −1000.0997 eV, root mean square force 0.652 eV/Å.

```
 k-point     2 :      -0.2858   -0.1429    0.0000
  band No.  band energies     occupation
    429       1.7542      2.00000
    430       1.7733      2.00000
    431       1.7975      2.00000
    432       1.8290      2.00000
    433       1.8416      2.00000
    434       1.8635      2.00000
    435       3.4417      0.00000
    436       3.7794      0.00000
    437       3.8711      0.00000
    438       3.9512      0.00000
    439       4.0995      0.00000
    440       4.2782      0.00000
 k-point     3 :       0.0000    0.0000    0.0000
  band No.  band energies     occupation
    429       1.7482      2.00000
    430       1.7754      2.00000
    431       1.8014      2.00000
    432       1.8334      2.00000
    433       1.8488      2.00000
    434       1.8739      2.00000
    435       3.0713      0.00000
    436       3.9075      0.00000
    437       3.9393      0.00000
    438       4.0700      0.00000
    439       4.1065      0.00000
    440       4.2849      0.00000
```
The first 48 valence levels, from the gap outwards: 1.8635 1.8416 1.8290 1.7975 1.7733 1.7542 1.7297 1.7176 1.7105 1.6980 1.6739 1.6594 1.6345 1.6140 1.6056 1.5945 1.5769 1.5499 1.5463 1.5327 1.5227 1.5143 1.5052 1.4967 1.4871 1.4678 1.4439 1.4409 1.4297 1.4122 1.4098 1.4008 1.3840 1.3732 1.3657 1.3557 1.3444 1.3286 1.3140 1.3125 1.3009 1.2865 1.2724 1.2690 1.2581 1.2421 1.2277 1.2159

Pattern 3, forward: 13 cycles, energy −1000.4447 eV, root mean square force 0.614 eV/Å.

```
 k-point     2 :      -0.2858   -0.1429    0.0000
  band No.  band energies     occupation
    429       1.6587      2.00000
    430       1.6672      2.00000
    431       1.6900      2.00000
    432       1.7114      2.00000
    433       1.7317      2.00000
    434       1.7586      2.00000
    435       3.5907      0.00000
    436       3.9068      0.00000
    437       3.9788      0.00000
    438       4.0593      0.00000
    439       4.1538      0.00000
    440       4.2513      0.00000
 k-point     3 :       0.0000    0.0000    0.0000
  band No.  band energies     occupation
    429       1.6591      2.00000
    430       1.6617      2.00000
    431       1.6912      2.00000
    432       1.7073      2.00000
    433       1.7535      2.00000
    434       1.7759      2.00000
    435       3.2078      0.00000
    436       4.0020      0.00000
    437       4.0739      0.00000
    438       4.1387      0.00000
    439       4.1590      0.00000
    440       4.2109      0.00000
```
The first 48 valence levels, from the gap outwards: 1.7586 1.7317 1.7114 1.6900 1.6672 1.6587 1.6468 1.6287 1.6254 1.6111 1.6016 1.5895 1.5807 1.5686 1.5635 1.5546 1.5322 1.5228 1.5151 1.5021 1.4899 1.4841 1.4772 1.4635 1.4540 1.4447 1.4351 1.4232 1.4080 1.4063 1.3975 1.3884 1.3812 1.3755 1.3712 1.3535 1.3500 1.3401 1.3259 1.3163 1.3053 1.2951 1.2901 1.2765 1.2695 1.2600 1.2464 1.2372

Pattern 3, reversed: 12 cycles, energy −1000.5082 eV, root mean square force 0.599 eV/Å.

```
 k-point     2 :      -0.2858   -0.1429    0.0000
  band No.  band energies     occupation
    429       1.5506      2.00000
    430       1.5639      2.00000
    431       1.5810      2.00000
    432       1.5968      2.00000
    433       1.7084      2.00000
    434       1.7425      2.00000
    435       3.8173      0.00000
    436       4.1564      0.00000
    437       4.2565      0.00000
    438       4.4051      0.00000
    439       4.5313      0.00000
    440       4.5574      0.00000
 k-point     3 :       0.0000    0.0000    0.0000
  band No.  band energies     occupation
    429       1.5515      2.00000
    430       1.5733      2.00000
    431       1.5765      2.00000
    432       1.5934      2.00000
    433       1.7149      2.00000
    434       1.7596      2.00000
    435       3.4133      0.00000
    436       4.2073      0.00000
    437       4.2969      0.00000
    438       4.3478      0.00000
    439       4.4366      0.00000
    440       4.5354      0.00000
```
The first 48 valence levels, from the gap outwards: 1.7425 1.7084 1.5968 1.5810 1.5639 1.5506 1.5407 1.5343 1.5315 1.5205 1.5048 1.4966 1.4877 1.4765 1.4687 1.4605 1.4515 1.4455 1.4367 1.4312 1.4229 1.4115 1.4059 1.3884 1.3782 1.3734 1.3627 1.3570 1.3494 1.3397 1.3351 1.3265 1.3180 1.3091 1.3032 1.2850 1.2788 1.2762 1.2701 1.2626 1.2526 1.2406 1.2338 1.2288 1.2236 1.2126 1.1992 1.1943

| Pattern | Separation, forward (eV) | Reversed (eV) | Their mean (eV) | Less that at rest (meV) | Valence edge's shift (meV) | Conduction edge's shift (meV) |
| --- | --- | --- | --- | --- | --- | --- |
| 1 | 1.5389 | 1.5254 | 1.5322 | −409.9 | +369.6 | −40.2 |
| 2 | 1.9742 | 1.2916 | 1.6329 | −309.1 | +305.6 | −3.5 |
| 3 | 1.5280 | 1.8189 | 1.6734 | −268.6 | +240.9 | −27.7 |

The mean shift of the gap is −329.2 meV, with a standard error of 42.0 meV over the 3 patterns.

### The small supercell, of 54 atoms

At rest its 372 electrons fill 186 bands. VASP's settings, its cycles and its levels round the gap were:

```
ENCUT = 500
EDIFF = 1.62e-05
NBANDS = 235
ISMEAR = 0
SIGMA = 0.02
METAGGA = R2SCAN
LUSE_VDW = True
BPARAM = 11.95
CPARAM = 0.0093
ISYM = -1
```

```
       N       E                     dE             d eps       ncg     rms          rms(c)
DAV:   1    -0.433439717973E+03   -0.43344E+03   -0.89993E+00  1710   0.146E+01    0.804E+00
DAV:   2    -0.433277020942E+03    0.16270E+00   -0.14145E+00  1770   0.562E+00    0.586E+00
DAV:   3    -0.433225596836E+03    0.51424E-01   -0.33224E-01  2040   0.344E+00    0.100E+00
DAV:   4    -0.433218147042E+03    0.74498E-02   -0.54193E-02  2055   0.130E+00    0.125E+00
DAV:   5    -0.433218006900E+03    0.14014E-03   -0.12880E-02  2100   0.537E-01    0.685E-01
DAV:   6    -0.433216628055E+03    0.13788E-02   -0.19935E-02  2550   0.960E-01    0.424E-01
DAV:   7    -0.433212844369E+03    0.37837E-02   -0.95459E-03  2220   0.587E-01    0.229E-01
DAV:   8    -0.433212965978E+03   -0.12161E-03   -0.44976E-03  1845   0.199E-01    0.417E-02
DAV:   9    -0.433212915736E+03    0.50242E-04   -0.13968E-04  1830   0.601E-02    0.311E-02
DAV:  10    -0.433212824784E+03    0.90952E-04   -0.30429E-05  1335   0.188E-01    0.276E-02
DAV:  11    -0.433212820440E+03    0.43443E-05   -0.83483E-05  1545   0.745E-02    0.261E-02
DAV:  12    -0.433212827124E+03   -0.66843E-05   -0.46871E-05  1110   0.343E-02
   1 F= -.43321283E+03 E0= -.43321283E+03  d E =-.389327E-37
```

```
 k-point     3 :       0.0000    0.0000    0.0000
  band No.  band energies     occupation
    181       1.4221      2.00000
    182       1.4235      2.00000
    183       1.4258      2.00000
    184       1.4325      2.00000
    185       1.4356      2.00000
    186       1.4448      2.00000
    187       3.3079      0.00000
    188       4.4248      0.00000
    189       4.5142      0.00000
    190       4.5142      0.00000
    191       4.6812      0.00000
    192       5.3045      0.00000
```
The first 29 valence levels, from the gap outwards: 1.4448 1.4356 1.4325 1.4258 1.4235 1.4221 1.4135 1.4093 1.3568 1.3447 1.3445 1.3435 1.3433 1.3269 1.3268 1.2854 1.2852 1.2582 1.2580 1.2184 1.2183 1.1775 1.1775 1.1752 1.1751 1.1357 1.1349 1.1235 1.1228

In the supercell's zone the valence edge lies at Γ, and the conduction edge at Γ. The gap at rest is 3.3079 − 1.4448 = 1.8631 eV, the energy is −433.2128 eV, and the root mean square force 0.023 eV/Å.

Vibrations mix levels that are closer than a phonon's energy, which here reaches 50 meV. So each edge is followed as the mean of a group of levels, cut off at the widest spacing that starts within 50 meV of the edge and ends beyond 35 meV. That is the mean of 8 levels within 0.036 eV for the valence edge, at 1.4259 eV, and one level for the conduction edge, at 3.3079 eV. Their separation at rest is 1.8820 eV, and its change is taken as the gap's shift.

#### Small supercell at 300 K

Pattern 1, forward: 13 cycles, energy −430.6618 eV, root mean square force 0.453 eV/Å.

```
 k-point     3 :       0.0000    0.0000    0.0000
  band No.  band energies     occupation
    181       1.6208      2.00000
    182       1.6492      2.00000
    183       1.6658      2.00000
    184       1.6734      2.00000
    185       1.7002      2.00000
    186       1.7421      2.00000
    187       3.0269      0.00000
    188       4.2858      0.00000
    189       4.3273      0.00000
    190       4.5090      0.00000
    191       4.5945      0.00000
    192       5.1243      0.00000
```
The first 29 valence levels, from the gap outwards: 1.7421 1.7002 1.6734 1.6658 1.6492 1.6208 1.5686 1.5238 1.5139 1.4980 1.4641 1.4447 1.4356 1.4180 1.4015 1.3845 1.3677 1.3491 1.3259 1.2826 1.2640 1.1867 1.1753 1.1373 1.1162 1.0928 1.0796 1.0173 0.9953

Pattern 1, reversed: 12 cycles, energy −430.8512 eV, root mean square force 0.398 eV/Å.

```
 k-point     3 :       0.0000    0.0000    0.0000
  band No.  band energies     occupation
    181       1.4535      2.00000
    182       1.4636      2.00000
    183       1.5136      2.00000
    184       1.5306      2.00000
    185       1.5619      2.00000
    186       1.5821      2.00000
    187       3.5775      0.00000
    188       4.2744      0.00000
    189       4.6517      0.00000
    190       4.7764      0.00000
    191       4.8229      0.00000
    192       5.3792      0.00000
```
The first 29 valence levels, from the gap outwards: 1.5821 1.5619 1.5306 1.5136 1.4636 1.4535 1.4189 1.3927 1.3768 1.3441 1.3320 1.3204 1.3028 1.2873 1.2801 1.2687 1.2553 1.2493 1.2421 1.2055 1.1919 1.1857 1.1668 1.1581 1.1377 1.0927 1.0618 1.0348 0.9836

Pattern 2, forward: 12 cycles, energy −430.7723 eV, root mean square force 0.426 eV/Å.

```
 k-point     3 :       0.0000    0.0000    0.0000
  band No.  band energies     occupation
    181       1.3792      2.00000
    182       1.3964      2.00000
    183       1.4159      2.00000
    184       1.4397      2.00000
    185       1.4753      2.00000
    186       1.5405      2.00000
    187       3.4456      0.00000
    188       4.2792      0.00000
    189       4.7022      0.00000
    190       4.8055      0.00000
    191       4.8362      0.00000
    192       5.3843      0.00000
```
The first 29 valence levels, from the gap outwards: 1.5405 1.4753 1.4397 1.4159 1.3964 1.3792 1.3661 1.3458 1.3389 1.3288 1.3226 1.3083 1.3032 1.2969 1.2693 1.2567 1.2503 1.2453 1.2286 1.2207 1.2067 1.1897 1.1818 1.1780 1.1652 1.1597 1.1524 1.1196 1.0939

Pattern 2, reversed: 12 cycles, energy −430.6949 eV, root mean square force 0.436 eV/Å.

```
 k-point     3 :       0.0000    0.0000    0.0000
  band No.  band energies     occupation
    181       1.5599      2.00000
    182       1.5895      2.00000
    183       1.6065      2.00000
    184       1.6158      2.00000
    185       1.6262      2.00000
    186       1.6843      2.00000
    187       3.1910      0.00000
    188       4.2704      0.00000
    189       4.3425      0.00000
    190       4.4466      0.00000
    191       4.5469      0.00000
    192       5.2180      0.00000
```
The first 29 valence levels, from the gap outwards: 1.6843 1.6262 1.6158 1.6065 1.5895 1.5599 1.5316 1.5197 1.4985 1.4881 1.4473 1.4241 1.4205 1.3984 1.3720 1.3531 1.3428 1.2882 1.2380 1.2328 1.2096 1.1691 1.1233 1.1084 1.0989 1.0859 1.0734 1.0419 1.0319

| Pattern | Separation, forward (eV) | Reversed (eV) | Their mean (eV) | Less that at rest (meV) | Valence edge's shift (meV) | Conduction edge's shift (meV) |
| --- | --- | --- | --- | --- | --- | --- |
| 1 | 1.3839 | 2.0879 | 1.7359 | −146.1 | +140.4 | −5.7 |
| 2 | 2.0257 | 1.5993 | 1.8125 | −69.5 | +79.9 | +10.4 |

The mean shift of the gap is −107.8 meV, with a standard error of 38.3 meV over the 2 patterns.

### Wider groups of levels

Displacements also make the edge's levels repel those a little further out. That narrows the gap in the real crystal too, but a supercell holds only a few of those levels, and one that happens to lie close can push far too hard. In a flat band the outermost level is also just that of the site which the displacements favour most. The mean of a wider group, cut off at the widest spacing between 0.15 and 0.35 eV from the edge, has none of these effects among its own levels, real or not, though it keeps those with deeper ones, and may take in other bands that move differently. Its difference from the edge's own shift is counted as an error. In the main supercell the wide groups have 48 and 1 of the valence and conduction levels, whose means lie 2.0281 eV apart at rest. In the small supercell the wide groups have 29 and 1 of the valence and conduction levels, whose means lie 2.0134 eV apart at rest.

| Supercell | T (K) | Pattern | Separation, forward (eV) | Reversed (eV) | Their mean less that at rest (meV) |
| --- | --- | --- | --- | --- | --- |
| Main | 0 | 1 | 1.9675 | 1.9595 | −64.6 |
| Main | 0 | 2 | 2.1501 | 1.7995 | −53.3 |
| Main | 0 | 3 | 1.8658 | 2.0882 | −51.1 |
| Main | 300 | 1 | 1.9497 | 1.8785 | −114.0 |
| Main | 300 | 2 | 2.1851 | 1.6957 | −87.7 |
| Main | 300 | 3 | 1.8250 | 2.0513 | −90.0 |
| Main | 600 | 1 | 1.8881 | 1.7889 | −189.6 |
| Main | 600 | 2 | 2.1925 | 1.5695 | −147.1 |
| Main | 600 | 3 | 1.7385 | 2.0160 | −150.8 |
| Small | 300 | 1 | 1.6443 | 2.2880 | −47.2 |
| Small | 300 | 2 | 2.1637 | 1.8400 | −11.6 |

### The amplitudes against DFT's forces

The displaced supercells also test the amplitudes. DFT's forces F do the work W = −F·u against the displacements u, which for harmonic motion is twice the energy E above rest. So 2E − W/2 is the quadratic part of DFT's energy, which should equal the potential's harmonic energy, and W/2 − E is the quartic part.

| T (K) | Pattern | Potential's harmonic energy (eV) | E, mean of the pair (eV) | W, mean of the pair (eV) | Quadratic part (eV) | Quartic part (eV) |
| --- | --- | --- | --- | --- | --- | --- |
| 0 | 1 | 2.593 | 2.755 | 5.610 | 2.704 | 0.051 |
| 0 | 2 | 2.593 | 2.757 | 5.640 | 2.694 | 0.063 |
| 0 | 3 | 2.593 | 2.737 | 5.572 | 2.689 | 0.049 |
| 300 | 1 | 5.370 | 5.777 | 11.953 | 5.577 | 0.200 |
| 300 | 2 | 5.370 | 5.803 | 12.090 | 5.561 | 0.242 |
| 300 | 3 | 5.370 | 5.726 | 11.796 | 5.553 | 0.172 |
| 600 | 1 | 9.962 | 10.998 | 23.306 | 10.342 | 0.656 |
| 600 | 2 | 9.962 | 11.136 | 23.945 | 10.299 | 0.837 |
| 600 | 3 | 9.962 | 10.879 | 22.901 | 10.308 | 0.571 |

The mean work over twice the potential's mean harmonic energy is r = 1.081 at 0 K, r = 1.112 at 300 K and r = 1.174 at 600 K. A ratio above 1, from either part, means that DFT's own amplitudes would be smaller. Their squares, and with them the shift, go as 1/√r at 0 K and nearer to 1/r when warm.

### Polar waves longer than the supercell

The Born charges haven't been calculated, so the part of the polar phonons whose waves are longer than the supercell isn't given. It would narrow the gap further.

### Thermal expansion

The gap's change with volume hasn't been calculated, so the shifts are at a fixed lattice.

### Error bars and the sum

The sampling error is the standard error over the patterns. The error from the choice of levels is the difference from the wide groups' mean shifts, of −56.3 meV at 0 K, −97.2 meV at 300 K and −162.5 meV at 600 K. The error from the size is the difference between the two supercells' wide groups at 300 K, |−97.2 − (−29.4)| = 67.8 meV, or that difference's standard error of 19.7 meV if it is more. It includes the smaller supercell's sampling noise and its coarser sum over the electrons' wave vectors, and tests no direction in which the two are equally long. At another temperature it is multiplied by the ratio of the wide groups' shifts, capped at 2. The error from the amplitudes is the shift times |1/√r − 1| at 0 K, and times |1/r − 1| above.

| T (K) | Sampling (meV) | Choice of levels (meV) | Supercell's size, by the wider groups (meV) | Amplitudes (meV) | In quadrature (meV) | DFT's restoring work over the harmonic one |
| --- | --- | --- | --- | --- | --- | --- |
| 0 | 22.0 | 81.7 | 39.3 | 5.3 | 93.5 | 1.08 |
| 300 | 31.0 | 113.7 | 67.8 | 21.3 | 137.6 | 1.11 |
| 600 | 42.0 | 166.7 | 113.3 | 48.7 | 211.6 | 1.17 |

| T (K) | In the supercell (meV) |
| --- | --- |
| 0 | −138 ± 93 |
| 300 | −211 ± 138 |
| 600 | −329 ± 212 |

Between 300 and 600 K the slope is (−329 − (−211))/300 = −0.393 meV/K. The patterns' own slopes in the supercell are −0.461, −0.391 and −0.330 meV/K, with a standard error of 0.038. The errors from the levels, the size and the amplitudes change between those temperatures by 0.177, 0.152 and 0.091 meV/K, and all four in quadrature give ±0.253 meV/K.

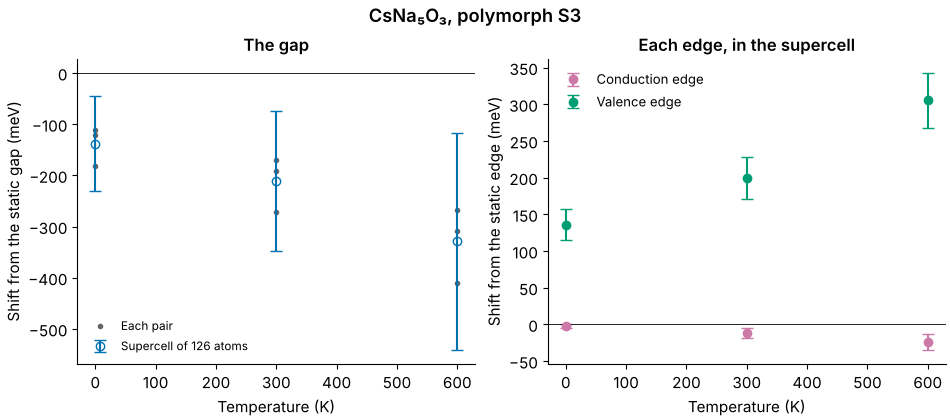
The gap's shift from its value with the atoms at rest, with its error bars (left), and each edge's shift in the main supercell, with its standard error (right).

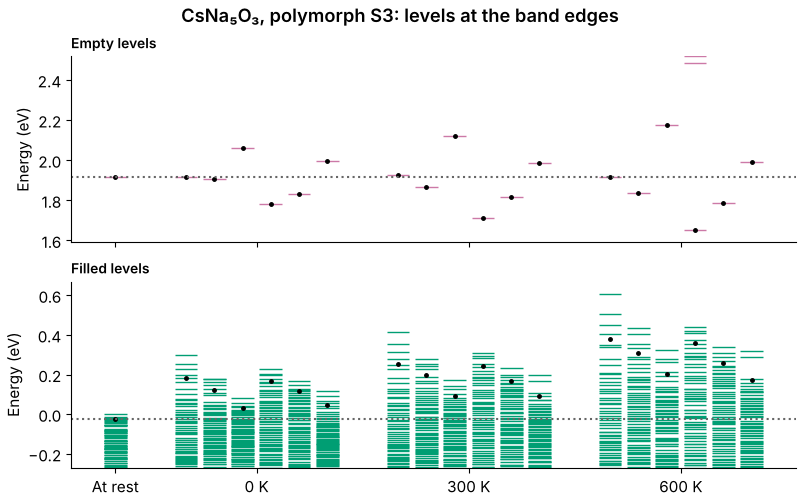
The levels at each band edge's wave vector in the main supercell, at rest and in each displaced arrangement that is used, measured from the highest filled level at rest. Black dots are the means that stand for the edges, and the dotted lines are those at rest.

### Limits

No bar covers the functional's error in the coupling. Self-trapping and spin–orbit coupling are left out. Each edge is followed at one wave vector, and another may pass it.

The valence edge lies among many close levels, so its outermost ones pick out whichever sites the displacements favour. Reversal doesn't cancel that, and it grows with the supercell. Its wider group moves by +54, +86 and +139 meV, which that edge's standard errors don't cover, and the error from the choice of levels is one-sided, towards a smaller shift.

The polar waves longer than the supercell are left out, and would narrow the gap further.

Thermal expansion is left out.

### Wall time and hardware

Phonons by finite displacements in PET-MAD, supercells of 126 and 54 atoms: 72 s of wall time on 16 virtual x86-64 CPUs (AMD EPYC), loading included
VASP, r²SCAN+rVV10, self-consistent supercell of 126 atoms: 35 min of wall time in one run, on 60 virtual x86-64 CPUs of shared hosts
VASP, r²SCAN+rVV10, self-consistent supercell of 126 atoms: a median of 45 min of wall time each (23 to 68 over 18 runs, to the nearest minute), on 16 virtual x86-64 CPUs of shared hosts
VASP, r²SCAN+rVV10, self-consistent supercell of 54 atoms: a median of 2 min of wall time each (1 to 3 over 5 runs, to the nearest minute), on 60 virtual x86-64 CPUs of shared hosts

## Absorption with the atoms in motion, of CsNa5O3 in polymorph S3

Structure: S3 (P-1), 18 atoms

Displacing a supercell's atoms lets light drive transitions that the static crystal forbids, by momentum or by symmetry, and it shifts and smears the allowed ones. So the independent-particle spectrum of the main supercell of 126 atoms, from the calculation of the gap against temperature, is compared at rest and as displaced for 300 K. Each is VASP's, in r²SCAN+rVV10 at the held density, on a 4×4×1 mesh of 8 distinct wave vectors, with Gaussians of 0.1 eV. It is used up to 5.98 eV, within which the empty bands cover every transition. The density comes from one wave vector and the mesh need not have the crystal's symmetry, so directions that should be alike can differ a little.

### At rest

The least gap on the mesh is 1.9771 eV. VASP printed these diagonal components:

```
  frequency dependent IMAGINARY DIELECTRIC FUNCTION (independent particle, no local field effects) density-density
     E(ev)      X         Y         Z
    1.000000    0.000000    0.000000    0.000000
    1.100000    0.000000    0.000000    0.000000
    1.200000    0.000000    0.000000    0.000000
    1.300000    0.000000    0.000000    0.000000
    1.400000    0.000000    0.000000    0.000000
    1.500000    0.000000    0.000000    0.000000
    1.600000    0.000000    0.000000    0.000000
    1.700000    0.000003    0.000018    0.000005
    1.800000    0.000477    0.002250    0.000847
    1.900000    0.013945    0.038716    0.030270
    2.000000    0.073320    0.096604    0.239038
    2.100000    0.130379    0.115670    0.420334
    2.200000    0.470862    0.532829    0.355705
    2.300000    0.979898    0.645397    0.362928
    2.400000    0.675743    0.639951    0.514235
    2.500000    0.557655    0.921928    0.642062
    2.600000    0.699258    0.828800    0.842660
    2.700000    1.047857    0.649549    1.028237
    2.800000    1.110501    1.144568    1.594889
    2.900000    1.640263    1.643151    2.463856
    3.000000    2.325818    2.332030    3.060379
    3.100000    2.519378    2.158759    3.224806
    3.200000    2.042478    1.569970    2.862073
    3.300000    1.267172    1.394361    1.891646
    3.400000    1.296758    1.477416    1.457183
    3.500000    1.106110    1.442140    1.725598
    3.600000    1.105172    1.044647    1.605603
    3.700000    1.602700    0.902592    1.750752
    3.800000    1.410630    1.077023    1.345651
    3.900000    1.384238    1.384654    1.228085
    4.000000    2.169749    2.310577    1.790590
    4.100000    2.557210    2.759394    2.160840
    4.200000    2.925584    2.768706    2.661388
    4.300000    3.446138    3.487812    3.427338
    4.400000    4.056266    4.482107    4.407611
    4.500000    4.361325    4.531628    4.228843
    4.600000    3.465468    3.390373    2.928675
    4.700000    2.386468    2.791735    2.132357
    4.800000    2.039880    2.513454    1.825982
    4.900000    2.215041    2.179597    1.713132
    5.000000    2.219590    2.017882    1.820602
    5.100000    2.024821    2.060098    1.956624
    5.200000    1.905216    1.857950    1.921108
    5.300000    1.783701    1.692067    1.687657
    5.400000    1.931669    1.950239    1.765134
    5.500000    2.356627    2.431211    2.197423
    5.600000    2.656552    2.614744    2.423024
    5.700000    2.636460    2.808157    2.355108
    5.800000    2.674927    2.757882    2.549374
    5.900000    2.612872    2.419891    2.530227
```

### At 300 K, pattern 1, forward

The least gap on the mesh is 1.5698 eV. VASP printed these diagonal components:

```
  frequency dependent IMAGINARY DIELECTRIC FUNCTION (independent particle, no local field effects) density-density
     E(ev)      X         Y         Z
    1.000000    0.000000    0.000000    0.000000
    1.100000    0.000000    0.000000    0.000000
    1.200000    0.000000    0.000000    0.000000
    1.300000    0.000003    0.000001    0.000006
    1.400000    0.000294    0.000088    0.000574
    1.500000    0.003732    0.001756    0.009973
    1.600000    0.009555    0.011802    0.039878
    1.700000    0.013167    0.031492    0.054288
    1.800000    0.024715    0.038580    0.074189
    1.900000    0.043849    0.040954    0.204336
    2.000000    0.062471    0.061560    0.275449
    2.100000    0.115853    0.119235    0.244364
    2.200000    0.273183    0.262280    0.290581
    2.300000    0.518833    0.471843    0.305429
    2.400000    0.675438    0.614110    0.374213
    2.500000    0.731721    0.700263    0.556150
    2.600000    0.853762    0.877409    0.787924
    2.700000    1.064849    1.010657    1.073752
    2.800000    1.353129    1.031316    1.483451
    2.900000    1.756763    1.344722    2.008362
    3.000000    2.109593    1.781736    2.450574
    3.100000    2.194043    1.951622    2.586612
    3.200000    2.147559    1.830721    2.625925
    3.300000    2.116190    1.697075    2.610545
    3.400000    1.792017    1.568522    2.197718
    3.500000    1.490727    1.382272    1.829737
    3.600000    1.510697    1.298438    1.699749
    3.700000    1.560950    1.271221    1.718353
    3.800000    1.729911    1.335241    1.904886
    3.900000    1.992056    1.582666    1.993776
    4.000000    2.086314    1.882993    2.024473
    4.100000    2.294531    2.380141    2.176289
    4.200000    2.501862    2.819622    2.450236
    4.300000    2.730276    3.053275    2.794077
    4.400000    2.968412    3.295633    2.875175
    4.500000    3.144568    3.462046    2.760804
    4.600000    3.105196    3.560152    2.713760
    4.700000    2.937436    3.502081    2.690314
    4.800000    2.659220    3.213855    2.642557
    4.900000    2.490549    2.875869    2.492485
    5.000000    2.389655    2.646816    2.301345
    5.100000    2.249786    2.463801    2.163033
    5.200000    2.260191    2.382150    2.132947
    5.300000    2.348966    2.389794    2.200233
    5.400000    2.317309    2.351957    2.286085
    5.500000    2.351684    2.411739    2.307904
    5.600000    2.420715    2.523758    2.356300
    5.700000    2.401897    2.529414    2.392963
    5.800000    2.347349    2.435420    2.368425
    5.900000    2.292513    2.274403    2.308051
```

### At 300 K, pattern 1, reversed

The least gap on the mesh is 1.6433 eV. VASP printed these diagonal components:

```
  frequency dependent IMAGINARY DIELECTRIC FUNCTION (independent particle, no local field effects) density-density
     E(ev)      X         Y         Z
    1.000000    0.000000    0.000000    0.000000
    1.100000    0.000000    0.000000    0.000000
    1.200000    0.000000    0.000000    0.000000
    1.300000    0.000000    0.000000    0.000000
    1.400000    0.000019    0.000023    0.000129
    1.500000    0.001348    0.001813    0.006797
    1.600000    0.016978    0.022853    0.053775
    1.700000    0.050546    0.060912    0.106683
    1.800000    0.089186    0.086548    0.211700
    1.900000    0.267690    0.225473    0.351895
    2.000000    0.533225    0.469832    0.418420
    2.100000    0.669220    0.620500    0.585794
    2.200000    0.741262    0.770873    0.680019
    2.300000    0.846285    0.908590    0.817145
    2.400000    0.855318    0.962468    1.082220
    2.500000    0.912461    1.046581    1.355177
    2.600000    1.158861    1.133088    1.655562
    2.700000    1.376479    1.310330    1.961087
    2.800000    1.609899    1.552018    2.357960
    2.900000    1.680514    1.658316    2.578088
    3.000000    1.675975    1.723306    2.588572
    3.100000    1.579324    1.785923    2.347334
    3.200000    1.440406    1.595038    2.122713
    3.300000    1.305118    1.416513    1.940945
    3.400000    1.187086    1.282860    1.804671
    3.500000    1.235581    1.372379    1.701629
    3.600000    1.412754    1.531593    1.785374
    3.700000    1.717595    1.773779    1.818157
    3.800000    2.086376    1.992412    1.892353
    3.900000    2.341075    2.223429    2.153913
    4.000000    2.454879    2.486483    2.496841
    4.100000    2.656769    2.807296    2.725428
    4.200000    2.966737    3.057597    2.922447
    4.300000    3.239308    3.147251    3.077374
    4.400000    3.414064    3.167192    3.053533
    4.500000    3.370204    3.065477    2.789567
    4.600000    2.977267    2.819618    2.492512
    4.700000    2.582187    2.548462    2.219230
    4.800000    2.300911    2.359516    1.987430
    4.900000    2.166527    2.157653    1.939769
    5.000000    2.050255    2.013536    1.913830
    5.100000    1.989291    1.906510    1.863891
    5.200000    2.023235    1.930180    1.865669
    5.300000    2.094394    2.024813    2.010905
    5.400000    2.200764    2.188192    2.072535
    5.500000    2.363931    2.371808    2.057062
    5.600000    2.460244    2.461799    2.168899
    5.700000    2.385814    2.466628    2.253293
    5.800000    2.351060    2.377303    2.231416
    5.900000    2.351839    2.247072    2.255339
```

### At 300 K, pattern 2, forward

The least gap on the mesh is 2.0079 eV. VASP printed these diagonal components:

```
  frequency dependent IMAGINARY DIELECTRIC FUNCTION (independent particle, no local field effects) density-density
     E(ev)      X         Y         Z
    1.000000    0.000000    0.000000    0.000000
    1.100000    0.000000    0.000000    0.000000
    1.200000    0.000000    0.000000    0.000000
    1.300000    0.000000    0.000000    0.000000
    1.400000    0.000000    0.000000    0.000000
    1.500000    0.000000    0.000000    0.000000
    1.600000    0.000000    0.000000    0.000000
    1.700000    0.000000    0.000001    0.000001
    1.800000    0.000111    0.000344    0.000215
    1.900000    0.005082    0.013206    0.007882
    2.000000    0.047426    0.082237    0.058408
    2.100000    0.178097    0.179352    0.160903
    2.200000    0.407497    0.333774    0.273801
    2.300000    0.542511    0.416673    0.379097
    2.400000    0.560973    0.520883    0.514467
    2.500000    0.664279    0.623937    0.662431
    2.600000    0.733859    0.683398    0.812500
    2.700000    0.800099    0.817907    1.064957
    2.800000    1.194883    1.174804    1.436990
    2.900000    1.753239    1.511038    1.904445
    3.000000    2.007842    1.644478    2.355888
    3.100000    2.049545    1.791868    2.619716
    3.200000    2.131572    2.053630    2.846406
    3.300000    2.025715    2.118649    2.715940
    3.400000    1.875855    1.778373    2.221672
    3.500000    1.651675    1.408875    1.824138
    3.600000    1.347519    1.143813    1.626667
    3.700000    1.245771    1.208540    1.545888
    3.800000    1.489831    1.431384    1.627678
    3.900000    1.810648    1.682688    1.743620
    4.000000    2.124071    1.937083    1.949892
    4.100000    2.596090    2.311582    2.346640
    4.200000    3.217580    2.886271    2.919985
    4.300000    3.528725    3.261115    3.292058
    4.400000    3.480176    3.367648    3.312430
    4.500000    3.380803    3.364911    3.245592
    4.600000    3.168173    3.286077    3.085881
    4.700000    2.967376    3.116324    2.903627
    4.800000    2.740157    2.926593    2.601881
    4.900000    2.472936    2.562821    2.297218
    5.000000    2.295648    2.340289    2.177040
    5.100000    2.169139    2.195239    2.106252
    5.200000    2.188882    2.200339    2.074477
    5.300000    2.287117    2.313142    2.098305
    5.400000    2.385088    2.416283    2.140840
    5.500000    2.473175    2.456901    2.246399
    5.600000    2.523726    2.434482    2.222832
    5.700000    2.536507    2.374401    2.237033
    5.800000    2.414195    2.290353    2.289601
    5.900000    2.302362    2.206789    2.325356
```

### At 300 K, pattern 2, reversed

The least gap on the mesh is 1.4467 eV. VASP printed these diagonal components:

```
  frequency dependent IMAGINARY DIELECTRIC FUNCTION (independent particle, no local field effects) density-density
     E(ev)      X         Y         Z
    1.000000    0.000000    0.000000    0.000000
    1.100000    0.000000    0.000000    0.000000
    1.200000    0.000002    0.000016    0.000029
    1.300000    0.000235    0.000881    0.002184
    1.400000    0.004811    0.008481    0.030681
    1.500000    0.028753    0.032558    0.114732
    1.600000    0.060437    0.062496    0.184734
    1.700000    0.062117    0.066917    0.249743
    1.800000    0.068231    0.092685    0.312510
    1.900000    0.130668    0.139394    0.307253
    2.000000    0.284744    0.332242    0.330570
    2.100000    0.481067    0.591912    0.378803
    2.200000    0.630683    0.663029    0.461068
    2.300000    0.785728    0.786184    0.619914
    2.400000    0.831482    0.902369    0.916381
    2.500000    0.863562    0.944656    1.225040
    2.600000    0.971263    1.076478    1.407764
    2.700000    1.136676    1.303466    1.617775
    2.800000    1.477824    1.599040    2.078877
    2.900000    1.779068    1.770986    2.335775
    3.000000    1.693584    1.783186    2.456170
    3.100000    1.654325    1.745366    2.480730
    3.200000    1.597550    1.604333    2.231366
    3.300000    1.415598    1.525773    1.965590
    3.400000    1.390810    1.485646    1.944738
    3.500000    1.316795    1.246662    1.956861
    3.600000    1.354222    1.318494    2.007294
    3.700000    1.670002    1.669002    2.103168
    3.800000    2.027103    2.040744    2.009142
    3.900000    2.236356    2.321005    2.058777
    4.000000    2.322501    2.364761    2.298147
    4.100000    2.407589    2.458517    2.484232
    4.200000    2.501080    2.674548    2.644691
    4.300000    2.619974    2.987925    2.747076
    4.400000    2.893743    3.420065    2.851683
    4.500000    3.080834    3.529843    2.772467
    4.600000    3.040480    3.269255    2.556478
    4.700000    2.751679    2.909130    2.334756
    4.800000    2.458557    2.594211    2.115729
    4.900000    2.239232    2.337884    1.979047
    5.000000    2.114673    2.167500    1.938006
    5.100000    2.131521    2.060676    2.029702
    5.200000    2.187612    2.094128    2.088865
    5.300000    2.179445    2.227809    2.104395
    5.400000    2.151229    2.278546    2.157650
    5.500000    2.170867    2.286127    2.132914
    5.600000    2.172972    2.329565    2.084721
    5.700000    2.272218    2.357369    2.115225
    5.800000    2.326733    2.381487    2.192380
    5.900000    2.283592    2.337545    2.194655
```

### The onset and the weight

VASP's data file has the same curves more finely. Averaged over the three directions, over steps of 0.02 eV, and over each pair of arrangements, they are:

```
E (eV), at rest, pattern 1, pattern 2
1.26 0.0000 0.0000 0.0001
1.28 0.0000 0.0000 0.0003
1.30 0.0000 0.0000 0.0006
1.32 0.0000 0.0000 0.0011
1.34 0.0000 0.0000 0.0019
1.36 0.0000 0.0000 0.0031
1.38 0.0000 0.0001 0.0049
1.40 0.0000 0.0002 0.0074
1.42 0.0000 0.0004 0.0105
1.44 0.0000 0.0008 0.0144
1.46 0.0000 0.0015 0.0189
1.48 0.0000 0.0026 0.0240
1.50 0.0000 0.0043 0.0293
1.52 0.0000 0.0068 0.0347
1.54 0.0000 0.0102 0.0398
1.56 0.0000 0.0146 0.0443
1.58 0.0000 0.0199 0.0481
1.60 0.0000 0.0258 0.0512
1.62 0.0000 0.0320 0.0538
1.64 0.0000 0.0380 0.0561
1.66 0.0000 0.0436 0.0583
1.68 0.0000 0.0485 0.0606
1.70 0.0000 0.0528 0.0631
1.72 0.0000 0.0571 0.0659
1.74 0.0001 0.0620 0.0690
1.76 0.0002 0.0682 0.0723
1.78 0.0005 0.0765 0.0757
1.80 0.0012 0.0877 0.0790
1.82 0.0027 0.1021 0.0822
1.84 0.0052 0.1200 0.0855
1.86 0.0098 0.1409 0.0891
1.88 0.0171 0.1642 0.0939
1.90 0.0279 0.1891 0.1008
1.92 0.0429 0.2143 0.1107
1.94 0.0622 0.2390 0.1245
1.96 0.0852 0.2622 0.1424
1.98 0.1105 0.2837 0.1643
2.00 0.1362 0.3034 0.1894
2.02 0.1600 0.3217 0.2167
2.04 0.1800 0.3392 0.2450
2.06 0.1957 0.3565 0.2734
2.08 0.2086 0.3741 0.3012
2.10 0.2225 0.3926 0.3283
2.12 0.2428 0.4120 0.3549
2.14 0.2748 0.4326 0.3813
2.16 0.3218 0.4546 0.4078
2.18 0.3830 0.4780 0.4347
2.20 0.4531 0.5032 0.4616
2.22 0.5235 0.5299 0.4883
2.24 0.5847 0.5581 0.5144
2.26 0.6293 0.5872 0.5397
2.28 0.6545 0.6163 0.5643
2.30 0.6619 0.6446 0.5883
2.32 0.6563 0.6713 0.6121
2.34 0.6435 0.6961 0.6358
2.36 0.6288 0.7189 0.6595
2.38 0.6168 0.7402 0.6835
2.40 0.6105 0.7606 0.7078
2.42 0.6128 0.7810 0.7323
2.44 0.6251 0.8026 0.7570
2.46 0.6470 0.8263 0.7817
2.48 0.6758 0.8532 0.8063
2.50 0.7071 0.8840 0.8306
2.52 0.7357 0.9184 0.8546
2.54 0.7582 0.9560 0.8782
2.56 0.7735 0.9957 0.9014
2.58 0.7832 1.0365 0.9244
2.60 0.7903 1.0778 0.9476
2.62 0.7990 1.1195 0.9722
2.64 0.8128 1.1620 1.0000
2.66 0.8347 1.2059 1.0332
2.68 0.8665 1.2517 1.0740
2.70 0.9092 1.2997 1.1241
2.72 0.9631 1.3497 1.1841
2.74 1.0277 1.4014 1.2533
2.76 1.1028 1.4547 1.3298
2.78 1.1881 1.5093 1.4109
2.80 1.2840 1.5647 1.4936
2.82 1.3907 1.6205 1.5751
2.84 1.5084 1.6764 1.6527
2.86 1.6364 1.7315 1.7240
2.88 1.7731 1.7854 1.7874
2.90 1.9159 1.8377 1.8418
2.92 2.0614 1.8880 1.8869
2.94 2.2051 1.9360 1.9229
2.96 2.3420 1.9807 1.9511
2.98 2.4662 2.0209 1.9728
3.00 2.5711 2.0544 1.9900
3.02 2.6495 2.0793 2.0044
3.04 2.6957 2.0937 2.0176
3.06 2.7067 2.0971 2.0306
3.08 2.6840 2.0898 2.0438
3.10 2.6330 2.0738 2.0569
3.12 2.5614 2.0518 2.0689
3.14 2.4757 2.0271 2.0784
3.16 2.3799 2.0026 2.0838
3.18 2.2742 1.9802 2.0837
3.20 2.1574 1.9605 2.0771
3.22 2.0291 1.9428 2.0637
3.24 1.8924 1.9249 2.0444
3.26 1.7546 1.9043 2.0200
3.28 1.6265 1.8788 1.9918
3.30 1.5197 1.8473 1.9611
3.32 1.4428 1.8100 1.9284
3.34 1.3994 1.7683 1.8943
3.36 1.3857 1.7244 1.8587
3.38 1.3931 1.6807 1.8216
3.40 1.4105 1.6390 1.7827
3.42 1.4282 1.6010 1.7418
3.44 1.4404 1.5675 1.6989
3.46 1.4444 1.5393 1.6545
3.48 1.4392 1.5173 1.6101
3.50 1.4239 1.5026 1.5678
3.52 1.3977 1.4957 1.5303
3.54 1.3612 1.4970 1.5000
3.56 1.3191 1.5060 1.4790
3.58 1.2796 1.5210 1.4680
3.60 1.2532 1.5399 1.4669
3.62 1.2492 1.5605 1.4749
3.64 1.2710 1.5812 1.4907
3.66 1.3148 1.6013 1.5132
3.68 1.3688 1.6216 1.5412
3.70 1.4173 1.6436 1.5740
3.72 1.4448 1.6690 1.6104
3.74 1.4413 1.6995 1.6494
3.76 1.4057 1.7359 1.6897
3.78 1.3463 1.7777 1.7304
3.80 1.2784 1.8237 1.7710
3.82 1.2198 1.8717 1.8113
3.84 1.1873 1.9196 1.8517
3.86 1.1927 1.9655 1.8926
3.88 1.2421 2.0083 1.9340
3.90 1.3346 2.0477 1.9755
3.92 1.4635 2.0844 2.0162
3.94 1.6173 2.1202 2.0554
3.96 1.7817 2.1568 2.0929
3.98 1.9427 2.1959 2.1292
4.00 2.0889 2.2389 2.1663
4.02 2.2131 2.2863 2.2064
4.04 2.3128 2.3376 2.2521
4.06 2.3893 2.3922 2.3052
4.08 2.4470 2.4489 2.3662
4.10 2.4922 2.5068 2.4344
4.12 2.5326 2.5649 2.5080
4.14 2.5762 2.6225 2.5845
4.16 2.6302 2.6790 2.6613
4.18 2.6996 2.7338 2.7361
4.20 2.7863 2.7862 2.8070
4.22 2.8902 2.8360 2.8726
4.24 3.0099 2.8828 2.9320
4.26 3.1442 2.9269 2.9848
4.28 3.2926 2.9682 3.0314
4.30 3.4545 3.0067 3.0725
4.32 3.6280 3.0417 3.1092
4.34 3.8089 3.0724 3.1422
4.36 3.9902 3.0976 3.1720
4.38 4.1622 3.1164 3.1985
4.40 4.3132 3.1286 3.2206
4.42 4.4310 3.1341 3.2371
4.44 4.5036 3.1334 3.2468
4.46 4.5209 3.1271 3.2487
4.48 4.4767 3.1153 3.2425
4.50 4.3703 3.0985 3.2286
4.52 4.2069 3.0764 3.2077
4.54 3.9976 3.0492 3.1804
4.56 3.7585 3.0175 3.1474
4.58 3.5077 2.9823 3.1095
4.60 3.2628 2.9447 3.0675
4.62 3.0380 2.9058 3.0224
4.64 2.8423 2.8665 2.9753
4.66 2.6787 2.8271 2.9273
4.68 2.5455 2.7873 2.8789
4.70 2.4381 2.7465 2.8305
4.72 2.3509 2.7042 2.7815
4.74 2.2788 2.6604 2.7315
4.76 2.2185 2.6155 2.6800
4.78 2.1681 2.5707 2.6270
4.80 2.1270 2.5274 2.5728
4.82 2.0950 2.4867 2.5180
4.84 2.0715 2.4493 2.4635
4.86 2.0552 2.4150 2.4106
4.88 2.0441 2.3834 2.3607
4.90 2.0360 2.3539 2.3152
4.92 2.0297 2.3257 2.2753
4.94 2.0245 2.2985 2.2416
4.96 2.0208 2.2718 2.2138
4.98 2.0191 2.2454 2.1911
5.00 2.0195 2.2192 2.1724
5.02 2.0211 2.1934 2.1564
5.04 2.0228 2.1683 2.1427
5.06 2.0230 2.1447 2.1310
5.08 2.0202 2.1236 2.1218
5.10 2.0135 2.1064 2.1157
5.12 2.0020 2.0938 2.1132
5.14 1.9849 2.0869 2.1146
5.16 1.9614 2.0856 2.1198
5.18 1.9310 2.0900 2.1283
5.20 1.8945 2.0993 2.1391
5.22 1.8536 2.1125 2.1515
5.24 1.8116 2.1283 2.1644
5.26 1.7727 2.1453 2.1774
5.28 1.7414 2.1622 2.1898
5.30 1.7222 2.1781 2.2017
5.32 1.7184 2.1922 2.2130
5.34 1.7327 2.2046 2.2238
5.36 1.7656 2.2156 2.2344
5.38 1.8165 2.2259 2.2448
5.40 1.8831 2.2362 2.2549
5.42 1.9624 2.2474 2.2647
5.44 2.0508 2.2602 2.2740
5.46 2.1443 2.2750 2.2823
5.48 2.2383 2.2920 2.2892
5.50 2.3278 2.3108 2.2943
5.52 2.4073 2.3306 2.2971
5.54 2.4721 2.3505 2.2979
5.56 2.5193 2.3691 2.2972
5.58 2.5489 2.3854 2.2958
5.60 2.5642 2.3984 2.2948
5.62 2.5704 2.4075 2.2954
5.64 2.5734 2.4126 2.2980
5.66 2.5781 2.4137 2.3027
5.68 2.5869 2.4110 2.3089
5.70 2.6001 2.4048 2.3154
5.72 2.6163 2.3960 2.3209
5.74 2.6330 2.3854 2.3241
5.76 2.6477 2.3741 2.3244
5.78 2.6576 2.3628 2.3214
5.80 2.6601 2.3518 2.3157
5.82 2.6531 2.3411 2.3080
5.84 2.6351 2.3299 2.2994
5.86 2.6059 2.3176 2.2907
5.88 2.5668 2.3037 2.2826
5.90 2.5208 2.2881 2.2751
5.92 2.4716 2.2710 2.2681
5.94 2.4230 2.2530 2.2611
```

Each is summed from zero, a row standing for 0.01 eV on either side, and the table gives the photon energy by which the area reaches each value. Areas are used since the mesh leaves spikes in the curve itself.

| Area under ε₂ from zero (eV) | Reached at rest by (eV) | At 300 K, pattern 1 (eV) | At 300 K, pattern 2 (eV) | Shift (meV) |
| --- | --- | --- | --- | --- |
| 0.01 | 2.010 | 1.773 | 1.669 | −289 ± 52 |
| 0.03 | 2.113 | 1.922 | 1.921 | −192 ± 1 |
| 0.1 | 2.274 | 2.136 | 2.185 | −113 ± 24 |
| 0.3 | 2.573 | 2.454 | 2.498 | −97 ± 22 |
| 1 | 3.039 | 2.968 | 3.008 | −51 ± 20 |
| 3 | 4.176 | 4.050 | 4.082 | −110 ± 16 |

The area in each window, in eV, shows how the motion changes the absorption there.

| Window (eV) | At rest | At 300 K |
| --- | --- | --- |
| 1.0 to 1.5 | 0.0000 | 0.0011 ± 0.0009 |
| 1.5 to 2.0 | 0.0087 | 0.0449 ± 0.0054 |
| 2.0 to 2.5 | 0.2367 | 0.2743 ± 0.0146 |
| 2.5 to 3.0 | 0.6513 | 0.7036 ± 0.0214 |
| 3.0 to 3.5 | 0.9764 | 0.9498 ± 0.0182 |
| 3.5 to 4.0 | 0.6977 | 0.8763 ± 0.0140 |
| 4.0 to 4.5 | 1.6387 | 1.4188 ± 0.0066 |
| 4.5 to 5.0 | 1.3002 | 1.3360 ± 0.0126 |
| 5.0 to 5.5 | 0.9652 | 1.0901 ± 0.0035 |

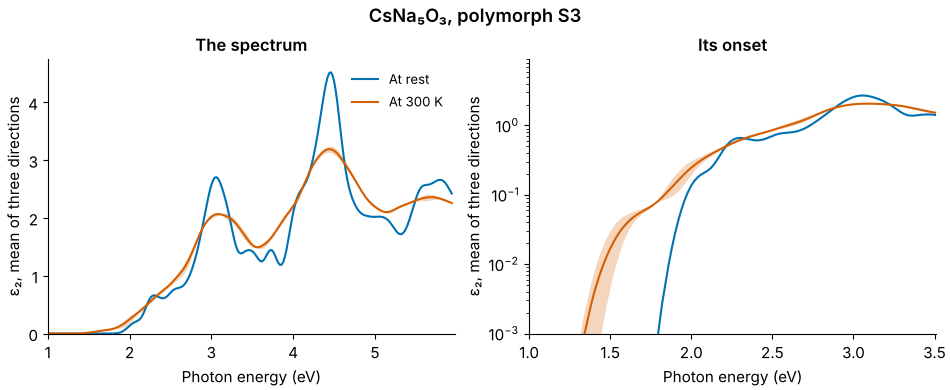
The imaginary part of the permittivity in a supercell of 126 atoms, at rest and displaced as at 300 K, on a linear and a logarithmic scale. The shading spans the two pairs of arrangements. Both curves have the same Gaussian smearing of 0.1 eV.

### Limits

The mesh's least gap at rest is 1.98 eV, against 1.92 eV at the wave vectors where the gap's shift is followed. A mesh this coarse can leave false peaks in either curve, and no finer one was tried.

The smallest areas can follow the smearing's tail and each arrangement's outermost levels, whose least gaps on the mesh are 1.57, 1.64, 2.01 and 1.45 eV. Those depend on the supercell's size, so these shifts aren't the gap's.

Electrons and holes don't interact, the gap is that of r²SCAN+rVV10, and spin–orbit coupling, thermal expansion and polar waves longer than the supercell are left out.

The bars are half the difference between two pairs of arrangements, and at least one in the last digit. They cover sampling alone, and two pairs can agree by chance.

The displacements are those of PET-MAD's harmonic phonons, and DFT's restoring work on them is 1.11 times the harmonic one.

### Wall time and hardware

VASP, r²SCAN+rVV10, self-consistent density and optical spectrum of a supercell of 126 atoms: a median of 38 min of wall time each (32 to 70 over 5 runs, to the nearest minute), on 60 virtual x86-64 CPUs of shared hosts, with one rank on each or on every other one

## Molecular dynamics of CsNa5O3, polymorph S3

Classical molecular dynamics in a learned interatomic potential, by velocity Verlet with stochastic rescaling of the velocities and of the cell, which sample the constant-temperature, constant-pressure ensemble. It asks whether the structure survives heat, where it melts, and how its atoms move. The nuclei are classical, which overstates the heat capacity and the expansion of light or stiffly bound atoms near room temperature, and understates their motion. The potential has no explicit electrons. The runs last tens of picoseconds in small boxes, so surviving them shows that nothing happens quickly, and says nothing of slow decomposition.

### The box

Relaxed again in the learned potential, the cell has 18 atoms, with a = 3.915, b = 3.915 and c = 22.739 Å, α = 85.3°, β = 85.3° and γ = 60.0°. Its volume is 16.693 Å³ per atom, 0.9% more than in r²SCAN+rVV10. This is the smallest cell with its shortest edges, and all directions below refer to it.

| Atom | Element | x | y | z |
| --- | --- | --- | --- | --- |
| 1 | O | 0.0540 | 0.5581 | 0.3493 |
| 2 | O | 0.8108 | 0.3118 | 0.0697 |
| 3 | O | 0.4327 | 0.9353 | 0.2091 |
| 4 | O | 0.1892 | 0.6882 | 0.9303 |
| 5 | O | 0.9460 | 0.4419 | 0.6507 |
| 6 | O | 0.5673 | 0.0647 | 0.7909 |
| 7 | Na | 0.1554 | 0.6559 | 0.0350 |
| 8 | Na | 0.4663 | 0.9677 | 0.1045 |
| 9 | Na | 0.7771 | 0.2794 | 0.1745 |
| 10 | Na | 0.0880 | 0.5910 | 0.2443 |
| 11 | Na | 0.3990 | 0.9027 | 0.3134 |
| 12 | Na | 0.6010 | 0.0973 | 0.6866 |
| 13 | Na | 0.9120 | 0.4090 | 0.7557 |
| 14 | Na | 0.2229 | 0.7206 | 0.8255 |
| 15 | Na | 0.5337 | 0.0323 | 0.8955 |
| 16 | Na | 0.8446 | 0.3441 | 0.9650 |
| 17 | Cs | 0.6981 | 0.2027 | 0.4195 |
| 18 | Cs | 0.3019 | 0.7973 | 0.5805 |

It was repeated 4×4×1 times, which gives 288 atoms and a box 13.5 Å wide at its narrowest. The time step was 2 fs, set by the lightest atom.

### Heating until it flows

Three independent runs began at 100 K and were heated at 20 K/ps at zero pressure, with the cell free to change size and shape. The first run's table has every element. Each row is a mean over 2 ps. An element's order is the projection of its 20 strongest Bragg amplitudes on those of the crystal at rest, Re Σ F(hkl) F₀(hkl)* / Σ |F₀(hkl)|². Vibration lowers it gently, and melting takes it to 0. Its move is the mean squared shift, in Å², of its atoms' mean positions since two rows before. The order counts as lost from where its mean over the atoms stays under 0.25, which sliding layers or turning groups can bring about too. The box flows from where every element's move stays over 1.5 Å².

| T (K) | Enthalpy (meV/atom) | V (Å³/atom) | O order | Na order | Cs order | Mean order | O move | Na move | Cs move |
| --- | --- | --- | --- | --- | --- | --- | --- | --- | --- |
| 120 | 0.0 | 16.839 | 0.98 | 0.97 | 0.98 | 0.98 | 0.00 | 0.00 | 0.00 |
| 160 | 10.6 | 16.860 | 0.97 | 0.96 | 0.97 | 0.97 | 0.00 | 0.00 | 0.00 |
| 200 | 19.7 | 16.907 | 0.97 | 0.95 | 0.97 | 0.96 | 0.00 | 0.00 | 0.00 |
| 240 | 30.2 | 17.004 | 0.96 | 0.94 | 0.95 | 0.95 | 0.00 | 0.00 | 0.00 |
| 280 | 41.6 | 17.042 | 0.96 | 0.94 | 0.96 | 0.95 | 0.00 | 0.00 | 0.00 |
| 320 | 51.4 | 17.033 | 0.95 | 0.93 | 0.95 | 0.94 | 0.00 | 0.00 | 0.01 |
| 360 | 64.2 | 17.219 | 0.94 | 0.91 | 0.95 | 0.93 | 0.00 | 0.00 | 0.01 |
| 400 | 73.1 | 17.290 | 0.92 | 0.89 | 0.90 | 0.90 | 0.02 | 0.01 | 0.05 |
| 440 | 85.3 | 17.637 | 0.88 | 0.85 | 0.84 | 0.86 | 0.02 | 0.01 | 0.06 |
| 480 | 94.3 | 17.358 | 0.94 | 0.89 | 0.95 | 0.91 | 0.02 | 0.01 | 0.05 |
| 520 | 107.4 | 17.540 | 0.93 | 0.88 | 0.94 | 0.91 | 0.04 | 0.03 | 0.13 |
| 560 | 116.6 | 17.444 | 0.92 | 0.87 | 0.93 | 0.90 | 0.00 | 0.00 | 0.00 |
| 600 | 126.2 | 17.499 | 0.92 | 0.87 | 0.92 | 0.89 | 0.01 | 0.01 | 0.03 |
| 640 | 138.7 | 17.767 | 0.89 | 0.84 | 0.86 | 0.86 | 0.02 | 0.02 | 0.07 |
| 680 | 153.3 | 17.706 | 0.88 | 0.83 | 0.88 | 0.85 | 0.01 | 0.01 | 0.04 |
| 720 | 168.2 | 17.845 | 0.89 | 0.82 | 0.92 | 0.85 | 0.02 | 0.02 | 0.07 |
| 760 | 178.0 | 18.000 | 0.89 | 0.81 | 0.91 | 0.85 | 0.04 | 0.03 | 0.13 |
| 800 | 189.9 | 18.088 | 0.88 | 0.80 | 0.89 | 0.83 | 0.03 | 0.02 | 0.08 |
| 840 | 203.3 | 18.418 | 0.85 | 0.77 | 0.85 | 0.80 | 0.01 | 0.01 | 0.02 |
| 880 | 210.3 | 18.121 | 0.88 | 0.77 | 0.89 | 0.82 | 0.02 | 0.02 | 0.06 |
| 920 | 226.2 | 18.400 | 0.86 | 0.75 | 0.87 | 0.80 | 0.03 | 0.03 | 0.09 |
| 960 | 241.9 | 18.646 | 0.85 | 0.74 | 0.88 | 0.79 | 0.01 | 0.01 | 0.02 |
| 1000 | 243.8 | 18.575 | 0.82 | 0.70 | 0.84 | 0.76 | 0.02 | 0.04 | 0.05 |
| 1040 | 258.6 | 18.516 | 0.82 | 0.69 | 0.84 | 0.75 | 0.06 | 0.05 | 0.15 |
| 1080 | 281.5 | 18.795 | 0.79 | 0.65 | 0.81 | 0.71 | 0.04 | 0.17 | 0.12 |
| 1120 | 291.1 | 18.721 | 0.80 | 0.66 | 0.84 | 0.73 | 0.07 | 0.54 | 0.20 |
| 1160 | 325.2 | 18.764 | 0.78 | 0.58 | 0.85 | 0.68 | 0.07 | 1.04 | 0.17 |
| 1200 | 355.5 | 19.491 | 0.72 | 0.52 | 0.77 | 0.61 | 0.03 | 2.55 | 0.12 |
| 1240 | 369.6 | 19.649 | 0.71 | 0.48 | 0.76 | 0.59 | 0.04 | 3.45 | 0.08 |
| 1280 | 374.3 | 19.649 | 0.72 | 0.47 | 0.78 | 0.59 | 0.06 | 4.01 | 0.19 |
| 1320 | 376.5 | 20.014 | 0.73 | 0.48 | 0.77 | 0.60 | 0.05 | 4.00 | 0.10 |
| 1360 | 400.1 | 19.825 | 0.71 | 0.43 | 0.79 | 0.56 | 0.08 | 4.94 | 0.17 |
| 1400 | 418.1 | 19.977 | 0.62 | 0.38 | 0.62 | 0.49 | 0.10 | 7.90 | 0.36 |
| 1440 | 424.4 | 20.101 | 0.64 | 0.40 | 0.65 | 0.51 | 0.15 | 7.17 | 0.26 |
| 1480 | 440.2 | 20.482 | 0.54 | 0.32 | 0.44 | 0.41 | 0.22 | 6.59 | 1.06 |
| 1520 | 485.6 | 21.242 | 0.45 | 0.23 | 0.34 | 0.32 | 0.21 | 8.53 | 3.51 |
| 1560 | 522.6 | 21.996 | 0.28 | 0.13 | 0.11 | 0.18 | 1.26 | 11.43 | 8.42 |
| 1600 | 555.6 | 22.463 | 0.08 | 0.04 | 0.08 | 0.06 | 5.88 | 14.60 | 14.02 |
| 1640 | 588.9 | 22.889 | 0.00 | 0.01 | 0.09 | 0.01 | 14.97 | 22.41 | 21.83 |
| 1680 | 599.1 | 23.852 | -0.01 | 0.01 | 0.00 | 0.00 | 18.38 | 20.65 | 21.12 |
| 1720 | 627.3 | 23.996 | 0.01 | 0.01 | 0.03 | 0.01 | 14.86 | 24.42 | 25.95 |
| 1760 | 643.0 | 24.710 | 0.00 | 0.01 | 0.00 | 0.01 | 20.48 | 30.23 | 28.85 |

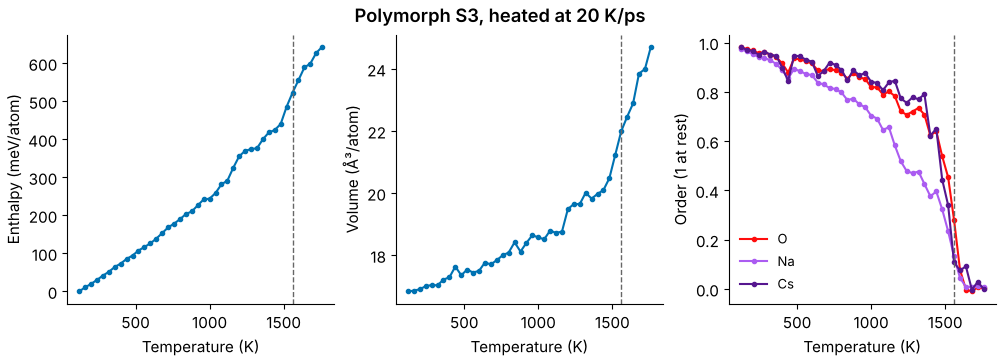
The enthalpy (from the first point), volume and each element's order as polymorph S3 is heated at 20 K/ps in the learned potential. The dashed line, at 1560 K, is where the order's mean over the atoms falls under 0.25 for good.

Heated at 20 K/ps, the crystal lost its order at about 1560 K, and all its atoms flowed from about 1600 K. A perfect crystal with no surface superheats at this rate, so it would melt below where it flowed.

Another run, with the order's mean over the atoms, and the least move among the elements:

| T (K) | Enthalpy (meV/atom) | V (Å³/atom) | Mean order | Move |
| --- | --- | --- | --- | --- |
| 120 | 0.0 | 16.864 | 0.98 | 0.00 |
| 160 | 10.0 | 16.866 | 0.97 | 0.00 |
| 200 | 20.7 | 16.937 | 0.96 | 0.00 |
| 240 | 30.6 | 17.000 | 0.96 | 0.00 |
| 280 | 40.6 | 17.147 | 0.93 | 0.01 |
| 320 | 52.0 | 17.224 | 0.91 | 0.01 |
| 360 | 66.8 | 17.549 | 0.88 | 0.01 |
| 400 | 73.8 | 17.528 | 0.85 | 0.01 |
| 440 | 84.6 | 17.512 | 0.90 | 0.02 |
| 480 | 93.3 | 17.366 | 0.92 | 0.03 |
| 520 | 107.9 | 17.468 | 0.90 | 0.00 |
| 560 | 121.0 | 17.638 | 0.88 | 0.01 |
| 600 | 126.3 | 17.546 | 0.89 | 0.00 |
| 640 | 139.5 | 17.640 | 0.88 | 0.02 |
| 680 | 154.5 | 17.704 | 0.86 | 0.01 |
| 720 | 166.2 | 17.792 | 0.84 | 0.01 |
| 760 | 168.0 | 17.851 | 0.82 | 0.03 |
| 800 | 178.9 | 17.887 | 0.83 | 0.00 |
| 840 | 201.8 | 18.276 | 0.79 | 0.02 |
| 880 | 213.8 | 18.377 | 0.77 | 0.02 |
| 920 | 228.3 | 18.679 | 0.78 | 0.01 |
| 960 | 236.0 | 18.580 | 0.78 | 0.08 |
| 1000 | 261.7 | 18.604 | 0.77 | 0.03 |
| 1040 | 273.6 | 18.572 | 0.75 | 0.03 |
| 1080 | 294.3 | 19.072 | 0.71 | 0.02 |
| 1120 | 293.3 | 18.788 | 0.72 | 0.02 |
| 1160 | 300.4 | 19.015 | 0.70 | 0.02 |
| 1200 | 343.0 | 19.327 | 0.66 | 0.02 |
| 1240 | 328.8 | 19.125 | 0.67 | 0.02 |
| 1280 | 337.6 | 19.081 | 0.65 | 0.09 |
| 1320 | 360.8 | 19.311 | 0.63 | 0.05 |
| 1360 | 370.3 | 19.695 | 0.61 | 0.03 |
| 1400 | 403.4 | 20.073 | 0.57 | 0.10 |
| 1440 | 425.9 | 20.458 | 0.50 | 0.18 |
| 1480 | 473.4 | 20.975 | 0.37 | 0.53 |
| 1520 | 509.4 | 21.276 | 0.24 | 1.90 |
| 1560 | 552.9 | 22.381 | 0.06 | 7.91 |
| 1600 | 579.7 | 23.414 | 0.01 | 14.55 |
| 1640 | 593.0 | 23.548 | 0.00 | 13.60 |
| 1680 | 600.4 | 23.516 | 0.00 | 14.58 |
| 1720 | 603.4 | 23.896 | 0.00 | 16.31 |

Another run, with the order's mean over the atoms, and the least move among the elements:

| T (K) | Enthalpy (meV/atom) | V (Å³/atom) | Mean order | Move |
| --- | --- | --- | --- | --- |
| 120 | 0.0 | 16.784 | 0.98 | 0.00 |
| 160 | 10.7 | 16.858 | 0.97 | 0.00 |
| 200 | 21.4 | 16.943 | 0.97 | 0.00 |
| 240 | 31.0 | 17.064 | 0.95 | 0.00 |
| 280 | 44.9 | 17.235 | 0.94 | 0.00 |
| 320 | 51.8 | 17.135 | 0.93 | 0.00 |
| 360 | 66.1 | 17.187 | 0.93 | 0.00 |
| 400 | 76.3 | 17.286 | 0.92 | 0.01 |
| 440 | 88.8 | 17.419 | 0.88 | 0.05 |
| 480 | 95.7 | 17.641 | 0.83 | 0.06 |
| 520 | 112.9 | 17.508 | 0.82 | 0.01 |
| 560 | 122.5 | 17.686 | 0.87 | 0.02 |
| 600 | 130.9 | 17.798 | 0.79 | 0.01 |
| 640 | 137.5 | 17.727 | 0.69 | 0.07 |
| 680 | 149.9 | 17.512 | 0.61 | 0.05 |
| 720 | 161.2 | 17.759 | 0.63 | 0.01 |
| 760 | 181.0 | 17.900 | 0.68 | 0.01 |
| 800 | 189.3 | 17.835 | 0.58 | 0.01 |
| 840 | 195.5 | 18.027 | 0.54 | 0.03 |
| 880 | 210.7 | 18.070 | 0.55 | 0.01 |
| 920 | 226.7 | 18.003 | 0.56 | 0.02 |
| 960 | 235.9 | 18.387 | 0.59 | 0.02 |
| 1000 | 252.5 | 18.741 | 0.55 | 0.01 |
| 1040 | 261.0 | 18.601 | 0.52 | 0.01 |
| 1080 | 276.8 | 18.607 | 0.48 | 0.03 |
| 1120 | 285.6 | 18.563 | 0.47 | 0.03 |
| 1160 | 303.0 | 18.853 | 0.44 | 0.02 |
| 1200 | 317.9 | 19.259 | 0.52 | 0.04 |
| 1240 | 338.7 | 19.117 | 0.49 | 0.04 |
| 1280 | 361.3 | 19.748 | 0.48 | 0.03 |
| 1320 | 369.9 | 20.044 | 0.48 | 0.03 |
| 1360 | 393.7 | 19.935 | 0.43 | 0.04 |
| 1400 | 422.1 | 20.061 | 0.39 | 0.04 |
| 1440 | 442.5 | 20.111 | 0.38 | 0.20 |
| 1480 | 459.0 | 20.610 | 0.39 | 0.32 |
| 1520 | 466.7 | 21.179 | 0.34 | 0.50 |
| 1560 | 510.7 | 21.261 | 0.25 | 1.01 |
| 1600 | 533.5 | 21.825 | 0.20 | 2.49 |
| 1640 | 562.3 | 22.369 | 0.02 | 7.28 |
| 1680 | 601.7 | 23.438 | 0.00 | 15.64 |
| 1720 | 611.3 | 23.535 | 0.01 | 16.87 |
| 1760 | 632.3 | 24.054 | 0.01 | 19.60 |
| 1800 | 628.5 | 23.907 | 0.00 | 21.78 |

Read in the same way, the runs give:

| Run | Order lost (K) | Flows (K) |
| --- | --- | --- |
| 1 | 1560 | 1600 |
| 2 | 1520 | 1520 |
| 3 | 1600 | 1600 |

Over 3 independent heating runs the order was lost at 1560 ± 23 K. That error is the runs' scatter, and leaves out the potential's own. It is the standard error of the mean, or half the step between rows if that is larger.

### The crystal beside its own melt

A second copy of the box was melted, and cooled to 1120 K. That melt and the crystal were each followed there for 8 ps at zero pressure. The enthalpy is from the crystal at rest. Errors are from five blocks, and are doubled, since blocks so short are correlated.

|  | Enthalpy (meV/atom) | V (Å³/atom) |
| --- | --- | --- |
| Crystal | 323.6 ± 6.4 | 18.853 ± 0.178 |
| Melt | 446.9 ± 5.1 | 20.937 ± 0.136 |

So the heat of melting at that temperature is 446.9 − 323.6 = 123 ± 8 meV per atom, and the volume changes by 20.937/18.853 − 1 = 11%. A melt that is thick at that temperature may not have had time to settle, which those errors leave out.

A surface takes away the barrier to melting, so such a melt was stacked on a slab of the crystal 46.6 Å thick, cut across the c axis where that leaves the least dipole. That gave 864 atoms, 73.6 Å long, with two interfaces of 231 Å². Copies settled for 4 ps at each temperature and then ran for 40 ps at zero pressure. Melting takes up heat and freezing gives it out, so the enthalpy shows which side grows. The table has it in meV per atom, from the mean of each run's first three values.

| Time (ps) | 900 K | 1010 K | 1120 K | 1230 K | 1340 K | 1460 K |
| --- | --- | --- | --- | --- | --- | --- |
| 1 | -3.9 | 3.4 | -6.8 | -0.8 | -6.3 | -7.8 |
| 3 | 1.1 | 1.9 | -1.9 | -2.7 | 0.5 | 7.4 |
| 5 | 2.8 | -5.3 | 8.7 | 3.5 | 5.8 | 0.4 |
| 7 | 6.4 | -3.8 | 0.3 | 10.6 | 7.4 | 6.0 |
| 9 | 7.4 | -7.4 | -1.3 | 4.3 | 2.8 | -3.5 |
| 11 | 3.4 | -3.1 | 1.2 | 6.0 | 18.0 | 0.3 |
| 13 | -0.8 | -1.3 | 7.3 | 5.7 | 14.0 | 1.7 |
| 15 | -0.3 | 2.7 | -0.9 | 12.1 | 9.4 | 4.7 |
| 17 | -2.9 | -7.6 | 1.8 | 13.6 | 4.3 | 24.3 |
| 19 | 1.0 | -4.4 | 5.8 | 27.4 | 10.9 | 26.0 |
| 21 | 1.0 | -3.7 | 13.8 | 22.1 | 21.4 | 32.1 |
| 23 | 1.0 | -10.0 | 10.1 | 15.2 | 25.7 | 35.2 |
| 25 | 0.7 | -2.4 | 15.9 | 22.0 | 27.9 | 40.4 |
| 27 | -4.3 | -2.0 | 10.0 | 19.7 | 16.9 | 49.7 |
| 29 | -2.3 | -0.7 | 5.7 | 16.5 | 23.5 | 47.6 |
| 31 | 4.1 | 0.7 | 1.7 | 21.7 | 25.0 | 56.4 |
| 33 | 4.8 | 4.5 | 1.8 | 23.1 | 16.0 | 55.5 |
| 35 | 10.7 | -2.9 | 7.3 | 12.1 | 21.0 | 47.7 |
| 37 | 2.6 | 0.0 | 11.3 | 21.5 | 22.5 | 60.3 |
| 39 | -2.3 | -5.6 | 17.1 | 23.7 | 30.7 | 60.9 |

The mean of the last three values, over the heat of melting of 123 meV per atom, is the run's rise, which is about the share of the box that melted between those times. It misses what melted sooner, so it can be small in a hot run whose slab has gone. Its error is from the scatter between successive values, taken 1.6 times since they are correlated. The table also gives the share of each element's atoms in the slab that ended within 1.5 Å of where they began, and the share of the melt's atoms within 0.7 Å of the crystal's lattice, carried on beyond its faces, at the start and at the end. A run melts if its rise is over 6% and over twice its error. If instead no element kept 30% of its places, its slab counts as gone, by melting while it settled, provided that a colder run melted. Otherwise it has only left its places, as sliding would do too. It grows if half the melt ends on the lattice, or if the enthalpy fell by 6% and the share on the lattice rose by 10 points, since a cold melt also gives out heat by relaxing.

| T (K) | Rise (%) | O kept (%) | Na kept (%) | Cs kept (%) | Melt on the lattice (%) | Verdict |
| --- | --- | --- | --- | --- | --- | --- |
| 900 | 3 ± 3 | 50 | 50 | 50 | 5 to 3 | steady |
| 1010 | -2 ± 4 | 99 | 89 | 77 | 3 to 5 | steady |
| 1120 | 10 ± 4 | 92 | 33 | 55 | 4 to 3 | melts |
| 1230 | 15 ± 5 | 0 | 1 | 0 | 4 to 5 | melts |
| 1340 | 20 ± 5 | 1 | 0 | 5 | 4 to 5 | melts |
| 1460 | 46 ± 6 | 0 | 0 | 0 | 5 to 3 | melts |

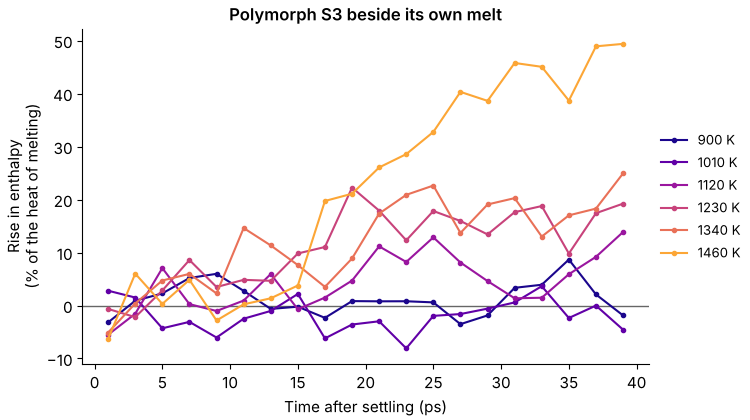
The enthalpy of a box of polymorph S3 and its melt against time, at 6 temperatures, from each run's start and as a share of the heat of melting. A rising line is melting, and a falling one is growth or a relaxing melt. A level line is a slab that neither melts nor grows, or one that has already gone.

Beside its own melt it melted from 1120 K, and at 1010 K did not clearly melt in 40 ps. It was never seen to grow, so the melting point may be well below 1120 K, and below runs in which the slab stood. A complex crystal grows far more slowly than it melts, and a slab this thin can melt a little below the bulk. This is melting to a liquid of the same composition, and a real sample may first split into other compounds, which takes longer than any of these runs.

### Runs at fixed temperatures

Independent runs began from the crystal at rest. Each settled for 10 ps and was measured for 20 ps at zero pressure, and then ran for 20 ps in its mean cell with a weak thermostat, so that the vibrations are undisturbed. The temperatures were chosen from the runs above. The enthalpy is measured from the crystal at rest, and errors are from five blocks.

| T set (K) | T found (K) | Enthalpy (meV/atom) | V (Å³/atom) | a (Å) | b (Å) | c (Å) | α (°) | β (°) | γ (°) |
| --- | --- | --- | --- | --- | --- | --- | --- | --- | --- |
| 300 | 300 | 79.4 ± 0.5 | 17.145 ± 0.028 | 3.956 ± 0.003 | 3.951 ± 0.004 | 22.889 ± 0.048 | 84.82 ± 0.21 | 85.48 ± 0.26 | 60.11 ± 0.07 |
| 475 | 476 | 127.6 ± 1.2 | 17.449 ± 0.029 | 3.981 ± 0.006 | 3.982 ± 0.005 | 23.032 ± 0.082 | 84.80 ± 0.08 | 84.84 ± 0.34 | 59.89 ± 0.10 |
| 650 | 651 | 177.4 ± 0.8 | 17.820 ± 0.037 | 4.006 ± 0.005 | 4.015 ± 0.003 | 23.331 ± 0.080 | 81.33 ± 1.11 | 84.42 ± 0.50 | 60.00 ± 0.13 |
| 850 | 837 | 232.4 ± 2.9 | 18.243 ± 0.031 | 4.018 ± 0.004 | 4.042 ± 0.008 | 23.374 ± 0.052 | 85.98 ± 0.62 | 86.41 ± 0.55 | 60.24 ± 0.12 |
| 1025 | 1030 | 294.9 ± 3.1 | 18.613 ± 0.087 | 4.073 ± 0.006 | 4.094 ± 0.012 | 23.542 ± 0.164 | 84.69 ± 0.22 | 80.09 ± 0.21 | 60.08 ± 0.09 |

A run that is still changing shows a drift. These are successive tenths of each measured stretch, as the enthalpy in meV per atom and V in Å³ per atom.

| Tenth | 300 K | 475 K | 650 K | 850 K | 1025 K |
| --- | --- | --- | --- | --- | --- |
| 1 | 80.1, 17.153 | 125.3, 17.451 | 177.4, 17.890 | 230.2, 18.177 | 294.1, 18.485 |
| 2 | 79.1, 17.070 | 123.4, 17.549 | 173.3, 17.856 | 230.8, 18.222 | 284.4, 18.493 |
| 3 | 80.8, 17.095 | 127.5, 17.521 | 176.9, 17.944 | 219.0, 18.196 | 283.8, 18.326 |
| 4 | 81.7, 17.151 | 129.9, 17.530 | 176.5, 17.794 | 229.1, 18.313 | 288.4, 18.699 |
| 5 | 79.0, 17.296 | 125.9, 17.514 | 178.2, 17.717 | 242.5, 18.397 | 301.3, 18.614 |
| 6 | 78.5, 17.191 | 127.6, 17.371 | 179.7, 17.670 | 238.9, 18.098 | 297.9, 18.512 |
| 7 | 79.1, 17.206 | 128.8, 17.384 | 175.3, 17.764 | 224.9, 17.953 | 305.2, 18.803 |
| 8 | 77.9, 17.123 | 124.7, 17.368 | 177.5, 17.791 | 235.4, 18.374 | 299.8, 19.110 |
| 9 | 77.7, 17.037 | 131.3, 17.507 | 179.1, 17.880 | 234.9, 18.241 | 287.9, 18.685 |
| 10 | 80.0, 17.132 | 132.1, 17.290 | 179.8, 17.891 | 238.2, 18.458 | 306.1, 18.408 |

Straight lines were put through the runs at 300, 475, 650 and 850 K. They take the two coldest runs, and further ones for as long as the framework stands, no element diffuses and the relaxed frame stays within 3 meV per atom of the coldest's (below). A line's slope is Σ (T − T̄) y / Σ (T − T̄)², where T is the temperature found and Σ (T − T̄)² = 159522 K². With y = ln V, the volume's expansion is 18.515/159522 = 116 ± 4 × 10⁻⁶/K. The same for a, b and c gives 29 ± 4, 43 ± 4 and 42 ± 8 × 10⁻⁶/K. With y the enthalpy in meV, the heat capacity is 45446/159522 = 0.2849 meV/K per atom, or 3.31 ± 0.06 k. The errors are from the blocks' errors, or from the points' scatter about the line where that is larger. These are means over that range with classical nuclei, and a classical harmonic crystal has exactly 3 k.

### Whether it survives

The last frame of each run was relaxed at 0 K, cell and all. A crystal that only vibrated returns to its starting energy, one that gathered defects ends above it, and an end below it is a lower structure or distortion that this box can hold. The framework counts as standing if the order's mean over the atoms is over 0.2 and some element's is over 0.3.

| T (K) | O order | Na order | Cs order | Mean order | Relaxed energy (meV/atom) | Relaxed V (Å³/atom) | Atoms off their sites |
| --- | --- | --- | --- | --- | --- | --- | --- |
| 300 | 0.96 | 0.93 | 0.96 | 0.94 | 0.0 | 16.692 | 0 |
| 475 | 0.94 | 0.90 | 0.95 | 0.92 | 0.0 | 16.704 | 0 |
| 650 | 0.71 | 0.70 | 0.62 | 0.69 | 0.2 | 16.654 | 32 O, 32 Cs |
| 850 | 0.86 | 0.76 | 0.87 | 0.80 | 0.0 | 16.686 | 0 |
| 1025 | 0.60 | 0.53 | 0.43 | 0.55 | 0.1 | 16.680 | 32 O, 16 Na, 32 Cs |

The framework stood for 50 ps at 300, 475, 650, 850 and 1025 K. Relaxed at 0 K, the last frame from 300, 475 and 850 K returned to the starting structure. That from 650 K ended level with the starting structure, with 64 atoms more than 0.7 Å from any starting site of their element, and 1025 K gave such a state too. Na diffused through the standing framework at 1025 K, with D = 8.2 × 10⁻⁷ cm²/s at 1025 K. Most Cs atoms were at some time over 1 Å from their first site at 650 and 1025 K, though no D was resolved. Wide swings, groups that turn or tilt, and a few hops can each do that.

### Thermal motion

The atoms' paths were followed over the last 40 ps of each run.

The mean squared displacement of O, in Å²:

| Time (ps) | 300 K | 475 K | 650 K | 850 K | 1025 K |
| --- | --- | --- | --- | --- | --- |
| 0.05 | 0.059 | 0.095 | 0.136 | 0.179 | 0.225 |
| 0.10 | 0.048 | 0.084 | 0.138 | 0.193 | 0.267 |
| 0.15 | 0.057 | 0.092 | 0.149 | 0.200 | 0.279 |
| 0.25 | 0.054 | 0.092 | 0.175 | 0.224 | 0.309 |
| 0.45 | 0.055 | 0.093 | 0.209 | 0.236 | 0.306 |
| 0.75 | 0.055 | 0.095 | 0.237 | 0.257 | 0.296 |
| 1.35 | 0.051 | 0.086 | 0.176 | 0.224 | 0.303 |
| 2.30 | 0.057 | 0.101 | 0.247 | 0.259 | 0.313 |
| 4.00 | 0.059 | 0.098 | 0.245 | 0.259 | 0.305 |
| 6.00 | 0.061 | 0.098 | 0.256 | 0.263 | 0.308 |
| 8.00 | 0.056 | 0.095 | 0.333 | 0.270 | 0.306 |
| 10.00 | 0.061 | 0.102 | 0.308 | 0.253 | 0.296 |
| 12.00 | 0.060 | 0.100 | 0.305 | 0.260 | 0.307 |
| 14.00 | 0.057 | 0.102 | 0.326 | 0.290 | 0.278 |
| 16.00 | 0.060 | 0.103 | 0.291 | 0.267 | 0.307 |

The mean squared displacement of Na, in Å²:

| Time (ps) | 300 K | 475 K | 650 K | 850 K | 1025 K |
| --- | --- | --- | --- | --- | --- |
| 0.05 | 0.057 | 0.092 | 0.130 | 0.171 | 0.213 |
| 0.10 | 0.099 | 0.164 | 0.246 | 0.336 | 0.441 |
| 0.15 | 0.094 | 0.162 | 0.263 | 0.372 | 0.525 |
| 0.25 | 0.069 | 0.130 | 0.247 | 0.371 | 0.583 |
| 0.45 | 0.081 | 0.137 | 0.257 | 0.333 | 0.524 |
| 0.75 | 0.079 | 0.136 | 0.278 | 0.358 | 0.551 |
| 1.35 | 0.073 | 0.128 | 0.240 | 0.340 | 0.581 |
| 2.30 | 0.079 | 0.142 | 0.289 | 0.362 | 0.641 |
| 4.00 | 0.079 | 0.138 | 0.288 | 0.357 | 0.727 |
| 6.00 | 0.080 | 0.136 | 0.299 | 0.363 | 0.812 |
| 8.00 | 0.076 | 0.134 | 0.343 | 0.354 | 0.933 |
| 10.00 | 0.079 | 0.142 | 0.333 | 0.368 | 0.989 |
| 12.00 | 0.080 | 0.139 | 0.333 | 0.359 | 1.115 |
| 14.00 | 0.076 | 0.138 | 0.341 | 0.385 | 1.215 |
| 16.00 | 0.079 | 0.136 | 0.313 | 0.354 | 1.318 |

The mean squared displacement of Cs, in Å²:

| Time (ps) | 300 K | 475 K | 650 K | 850 K | 1025 K |
| --- | --- | --- | --- | --- | --- |
| 0.05 | 0.015 | 0.022 | 0.034 | 0.040 | 0.051 |
| 0.10 | 0.052 | 0.076 | 0.120 | 0.142 | 0.178 |
| 0.15 | 0.097 | 0.143 | 0.229 | 0.271 | 0.339 |
| 0.25 | 0.158 | 0.233 | 0.406 | 0.481 | 0.606 |
| 0.45 | 0.093 | 0.144 | 0.410 | 0.450 | 0.566 |
| 0.75 | 0.100 | 0.167 | 0.501 | 0.457 | 0.424 |
| 1.35 | 0.075 | 0.130 | 0.325 | 0.393 | 0.506 |
| 2.30 | 0.097 | 0.177 | 0.515 | 0.469 | 0.521 |
| 4.00 | 0.122 | 0.179 | 0.507 | 0.489 | 0.517 |
| 6.00 | 0.112 | 0.160 | 0.575 | 0.505 | 0.489 |
| 8.00 | 0.095 | 0.175 | 0.767 | 0.528 | 0.491 |
| 10.00 | 0.117 | 0.181 | 0.689 | 0.451 | 0.482 |
| 12.00 | 0.111 | 0.174 | 0.695 | 0.514 | 0.510 |
| 14.00 | 0.104 | 0.169 | 0.750 | 0.574 | 0.485 |
| 16.00 | 0.118 | 0.190 | 0.634 | 0.530 | 0.517 |

U is the variance of an atom's position along one direction, for the atoms that kept to one site, with their mean position over each picosecond within 1 Å of it, and B = 8π²U is the thermal factor that diffraction would measure. Their errors are from the scatter among copies of one site, and from how far the run was off its temperature, and are doubled, since the copies don't move independently. The counts and the furthest move compare an atom's mean position in the last picosecond with that in the first, so they leave out vibration and fast turning. D is a sixth of the slope of the mean squared displacement, between a tenth and four tenths of the run. It is resolved if it's over three times its error, from resampling the atoms, and ten atoms went beyond 2 Å, or if it's over twice its error and five went beyond 6 Å. The element then diffuses if two went beyond 6 Å, and otherwise D is an upper limit. Short of that, it changes place if any atom went beyond 2 Å, and strays if over a quarter of its atoms didn't keep to one site. Otherwise it vibrates, off its site if half its atoms ended over 0.5 Å from any.

| T (K) | Element | Atoms | Kept one site | Median from a site (Å) | U (Å²) | B (Å²) | Over 2 Å | Over 6 Å | Furthest (Å) | D (cm²/s) | Verdict |
| --- | --- | --- | --- | --- | --- | --- | --- | --- | --- | --- | --- |
| 300 | O | 96 | 96 | 0.07 | 0.0098 ± 0.0001 | 0.77 ± 0.01 | 0 | 0 | 0.2 | not resolved | vibrates |
| 300 | Na | 160 | 160 | 0.06 | 0.0131 ± 0.0001 | 1.04 ± 0.01 | 0 | 0 | 0.2 | not resolved | vibrates |
| 300 | Cs | 32 | 32 | 0.12 | 0.0182 ± 0.0005 | 1.43 ± 0.04 | 0 | 0 | 0.3 | not resolved | vibrates |
| 475 | O | 96 | 96 | 0.04 | 0.0165 ± 0.0002 | 1.30 ± 0.01 | 0 | 0 | 0.1 | not resolved | vibrates |
| 475 | Na | 160 | 160 | 0.04 | 0.0229 ± 0.0002 | 1.81 ± 0.02 | 0 | 0 | 0.1 | not resolved | vibrates |
| 475 | Cs | 32 | 32 | 0.08 | 0.0285 ± 0.0007 | 2.25 ± 0.05 | 0 | 0 | 0.2 | not resolved | vibrates |
| 650 | O | 96 | 64 | 0.29 | 0.0289 ± 0.0002 | 2.28 ± 0.02 | 0 | 0 | 0.5 | not resolved | strays |
| 650 | Na | 160 | 131 | 0.23 | 0.0444 ± 0.0003 | 3.51 ± 0.03 | 0 | 0 | 0.5 | not resolved | vibrates |
| 650 | Cs | 32 | 0 | 0.59 | none | none | 0 | 0 | 0.7 | not resolved | strays |
| 850 | O | 96 | 96 | 0.10 | 0.0417 ± 0.0013 | 3.29 ± 0.10 | 0 | 0 | 0.2 | not resolved | vibrates |
| 850 | Na | 160 | 160 | 0.11 | 0.0593 ± 0.0019 | 4.69 ± 0.15 | 0 | 0 | 0.3 | not resolved | vibrates |
| 850 | Cs | 32 | 32 | 0.22 | 0.0763 ± 0.0028 | 6.02 ± 0.22 | 0 | 0 | 0.4 | not resolved | vibrates |
| 1025 | O | 96 | 73 | 0.46 | 0.0441 ± 0.0006 | 3.48 ± 0.05 | 0 | 0 | 0.4 | not resolved | vibrates |
| 1025 | Na | 160 | 116 | 0.40 | 0.0828 ± 0.0013 | 6.54 ± 0.10 | 28 | 2 | 6.5 | 8.21e-7 ± 2.20e-7 | diffuses |
| 1025 | Cs | 32 | 0 | 0.95 | none | none | 0 | 0 | 0.4 | not resolved | strays |

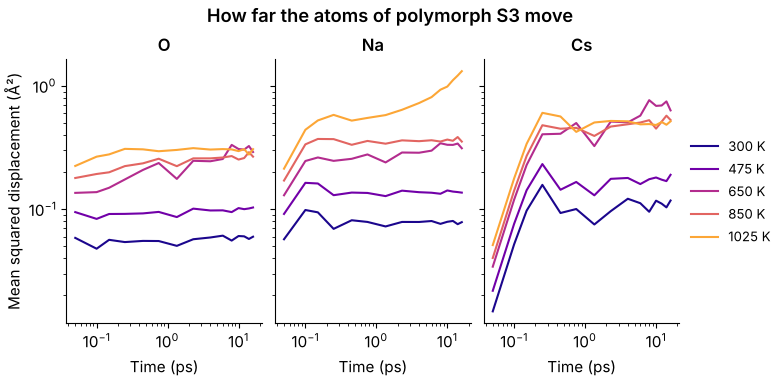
Each element's mean squared displacement against time in polymorph S3, with no defects put in. A level line is bounded motion, such as vibration or a group's turning, and one that keeps rising is hopping, diffusion or the sliding of layers or chains.

### Radial distributions

g(r) is the density of one element's atoms at a distance r from another's, over their mean density. It was gathered in the mean cell in steps of 0.05 Å, and is printed in steps of 0.1 Å from the first that isn't empty.

At 300 K:

| r (Å) | O–O | O–Na | O–Cs | Na–Na | Na–Cs | Cs–Cs |
| --- | --- | --- | --- | --- | --- | --- |
| 2.05 | 0 | 0.02 | 0 | 0 | 0 | 0 |
| 2.15 | 0 | 0.72 | 0 | 0 | 0 | 0 |
| 2.25 | 0 | 4.54 | 0 | 0 | 0 | 0 |
| 2.35 | 0 | 9.09 | 0 | 0 | 0 | 0 |
| 2.45 | 0 | 8.15 | 0.02 | 0.07 | 0 | 0 |
| 2.55 | 0 | 3.94 | 0.78 | 0.85 | 0 | 0 |
| 2.65 | 0 | 1.32 | 3.38 | 3.18 | 0 | 0 |
| 2.75 | 0 | 0.35 | 5.57 | 5.75 | 0 | 0 |
| 2.85 | 0 | 0.07 | 3.86 | 4.81 | 0 | 0 |
| 2.95 | 0 | 0.01 | 1.66 | 1.95 | 0.02 | 0 |
| 3.05 | 0 | 0 | 0.54 | 0.45 | 0.21 | 0 |
| 3.15 | 0 | 0 | 0.09 | 0.06 | 0.88 | 0 |
| 3.25 | 0 | 0 | 0.01 | 0 | 1.88 | 0 |
| 3.35 | 0 | 0 | 0 | 0 | 2.09 | 0 |
| 3.45 | 0 | 0 | 0 | 0.04 | 1.10 | 0.01 |
| 3.55 | 0.03 | 0 | 0 | 0.20 | 0.40 | 0.45 |
| 3.65 | 0.39 | 0 | 0 | 0.84 | 0.08 | 1.92 |
| 3.75 | 2.74 | 0 | 0 | 2.22 | 0.02 | 5.24 |
| 3.85 | 7.66 | 0 | 0 | 3.95 | 0 | 10.64 |
| 3.95 | 10.06 | 0 | 0 | 4.40 | 0 | 12.35 |
| 4.05 | 5.93 | 0 | 0 | 3.21 | 0 | 10.77 |
| 4.15 | 1.86 | 0.03 | 0 | 1.60 | 0.01 | 7.98 |
| 4.25 | 0.32 | 0.23 | 0 | 0.53 | 0.07 | 6.11 |
| 4.35 | 0.03 | 1.02 | 0.01 | 0.15 | 0.28 | 4.45 |
| 4.45 | 0 | 3.13 | 0.05 | 0.13 | 0.62 | 3.50 |
| 4.55 | 0 | 5.67 | 0.26 | 0.43 | 0.88 | 2.15 |
| 4.65 | 0 | 6.07 | 0.70 | 1.06 | 0.84 | 0.92 |
| 4.75 | 0 | 3.89 | 1.19 | 1.69 | 0.54 | 0.29 |
| 4.85 | 0 | 1.47 | 1.34 | 1.81 | 0.30 | 0.05 |
| 4.95 | 0 | 0.34 | 1.09 | 1.24 | 0.37 | 0 |
| 5.05 | 0 | 0.05 | 0.67 | 0.59 | 0.60 | 0 |
| 5.15 | 0.01 | 0.01 | 0.91 | 0.21 | 0.69 | 0 |
| 5.25 | 0.09 | 0 | 1.27 | 0.14 | 0.59 | 0.02 |
| 5.35 | 0.47 | 0 | 1.24 | 0.38 | 0.38 | 0.09 |
| 5.45 | 1.35 | 0 | 0.94 | 0.79 | 0.28 | 0.30 |
| 5.55 | 2.09 | 0 | 0.71 | 1.05 | 0.27 | 0.77 |
| 5.65 | 1.68 | 0.05 | 0.81 | 0.88 | 0.21 | 1.39 |
| 5.75 | 0.72 | 0.29 | 0.89 | 0.47 | 0.18 | 1.88 |
| 5.85 | 0.16 | 1.09 | 0.75 | 0.34 | 0.30 | 1.98 |
| 5.95 | 0.02 | 2.45 | 0.63 | 0.72 | 0.52 | 1.71 |

At 475 K:

| r (Å) | O–O | O–Na | O–Cs | Na–Na | Na–Cs | Cs–Cs |
| --- | --- | --- | --- | --- | --- | --- |
| 2.05 | 0 | 0.13 | 0 | 0 | 0 | 0 |
| 2.15 | 0 | 1.50 | 0 | 0 | 0 | 0 |
| 2.25 | 0 | 5.03 | 0 | 0 | 0 | 0 |
| 2.35 | 0 | 7.41 | 0.01 | 0.03 | 0 | 0 |
| 2.45 | 0 | 6.74 | 0.20 | 0.25 | 0 | 0 |
| 2.55 | 0 | 4.25 | 1.27 | 1.18 | 0 | 0 |
| 2.65 | 0 | 2.01 | 3.34 | 3.02 | 0 | 0 |
| 2.75 | 0 | 0.85 | 4.18 | 4.53 | 0 | 0 |
| 2.85 | 0 | 0.30 | 3.52 | 4.24 | 0.01 | 0 |
| 2.95 | 0 | 0.13 | 2.16 | 2.50 | 0.08 | 0 |
| 3.05 | 0 | 0.04 | 0.94 | 1.05 | 0.34 | 0 |
| 3.15 | 0 | 0.01 | 0.30 | 0.33 | 0.90 | 0 |
| 3.25 | 0 | 0 | 0.08 | 0.08 | 1.51 | 0 |
| 3.35 | 0 | 0 | 0.03 | 0.04 | 1.67 | 0 |
| 3.45 | 0.02 | 0 | 0 | 0.15 | 1.21 | 0.20 |
| 3.55 | 0.12 | 0 | 0 | 0.44 | 0.68 | 0.93 |
| 3.65 | 0.88 | 0 | 0 | 1.09 | 0.24 | 2.79 |
| 3.75 | 2.95 | 0 | 0 | 2.11 | 0.07 | 5.50 |
| 3.85 | 6.25 | 0 | 0 | 3.10 | 0.02 | 8.29 |
| 3.95 | 7.88 | 0 | 0 | 3.53 | 0 | 10.28 |
| 4.05 | 6.28 | 0.03 | 0 | 3.04 | 0.01 | 9.84 |
| 4.15 | 3.24 | 0.14 | 0 | 2.00 | 0.05 | 8.29 |
| 4.25 | 1.22 | 0.47 | 0.01 | 1.08 | 0.13 | 7.04 |
| 4.35 | 0.29 | 1.36 | 0.03 | 0.54 | 0.31 | 4.98 |
| 4.45 | 0.06 | 2.80 | 0.12 | 0.38 | 0.50 | 3.91 |
| 4.55 | 0.01 | 4.32 | 0.33 | 0.58 | 0.73 | 2.66 |
| 4.65 | 0 | 4.91 | 0.62 | 0.92 | 0.73 | 1.51 |
| 4.75 | 0 | 4.03 | 0.96 | 1.33 | 0.57 | 0.68 |
| 4.85 | 0 | 2.43 | 1.10 | 1.44 | 0.45 | 0.22 |
| 4.95 | 0 | 1.08 | 1.09 | 1.20 | 0.48 | 0.06 |
| 5.05 | 0 | 0.36 | 0.90 | 0.81 | 0.53 | 0.01 |
| 5.15 | 0.03 | 0.09 | 0.96 | 0.49 | 0.55 | 0.02 |
| 5.25 | 0.18 | 0.02 | 1.11 | 0.34 | 0.56 | 0.04 |
| 5.35 | 0.53 | 0 | 1.18 | 0.42 | 0.42 | 0.14 |
| 5.45 | 1.02 | 0 | 1.00 | 0.66 | 0.35 | 0.27 |
| 5.55 | 1.58 | 0.02 | 0.83 | 0.85 | 0.28 | 0.58 |
| 5.65 | 1.56 | 0.12 | 0.79 | 0.80 | 0.25 | 1.14 |
| 5.75 | 1.05 | 0.44 | 0.83 | 0.68 | 0.24 | 1.50 |
| 5.85 | 0.47 | 1.07 | 0.76 | 0.62 | 0.32 | 1.83 |
| 5.95 | 0.18 | 1.94 | 0.83 | 0.91 | 0.46 | 1.82 |

At 650 K:

| r (Å) | O–O | O–Na | O–Cs | Na–Na | Na–Cs | Cs–Cs |
| --- | --- | --- | --- | --- | --- | --- |
| 1.95 | 0 | 0.03 | 0 | 0 | 0 | 0 |
| 2.05 | 0 | 0.47 | 0 | 0 | 0 | 0 |
| 2.15 | 0 | 2.13 | 0 | 0 | 0 | 0 |
| 2.25 | 0 | 5.14 | 0 | 0.01 | 0 | 0 |
| 2.35 | 0 | 6.43 | 0.06 | 0.11 | 0 | 0 |
| 2.45 | 0 | 5.62 | 0.45 | 0.51 | 0 | 0 |
| 2.55 | 0 | 3.96 | 1.60 | 1.44 | 0 | 0 |
| 2.65 | 0 | 2.35 | 3.06 | 2.63 | 0 | 0 |
| 2.75 | 0 | 1.26 | 3.92 | 3.64 | 0 | 0 |
| 2.85 | 0 | 0.69 | 3.13 | 3.58 | 0.03 | 0 |
| 2.95 | 0 | 0.33 | 2.03 | 2.71 | 0.16 | 0 |
| 3.05 | 0 | 0.15 | 1.11 | 1.54 | 0.50 | 0 |
| 3.15 | 0 | 0.08 | 0.58 | 0.74 | 0.91 | 0 |
| 3.25 | 0 | 0.03 | 0.23 | 0.35 | 1.31 | 0.01 |
| 3.35 | 0.01 | 0.02 | 0.08 | 0.25 | 1.34 | 0.03 |
| 3.45 | 0.08 | 0.01 | 0.03 | 0.40 | 1.13 | 0.39 |
| 3.55 | 0.41 | 0.01 | 0.01 | 0.68 | 0.77 | 1.27 |
| 3.65 | 1.24 | 0 | 0 | 1.26 | 0.42 | 3.46 |
| 3.75 | 3.03 | 0.01 | 0 | 1.87 | 0.17 | 5.62 |
| 3.85 | 5.10 | 0.01 | 0 | 2.52 | 0.08 | 7.43 |
| 3.95 | 6.18 | 0.05 | 0 | 2.75 | 0.03 | 9.53 |
| 4.05 | 5.72 | 0.13 | 0 | 2.55 | 0.05 | 9.43 |
| 4.15 | 4.04 | 0.34 | 0.01 | 2.09 | 0.11 | 7.72 |
| 4.25 | 2.16 | 0.75 | 0.03 | 1.49 | 0.18 | 5.88 |
| 4.35 | 0.93 | 1.51 | 0.08 | 1.00 | 0.33 | 4.34 |
| 4.45 | 0.37 | 2.46 | 0.18 | 0.76 | 0.49 | 2.80 |
| 4.55 | 0.12 | 3.37 | 0.38 | 0.79 | 0.60 | 2.07 |
| 4.65 | 0.03 | 3.86 | 0.59 | 0.92 | 0.60 | 1.30 |
| 4.75 | 0.01 | 3.58 | 0.83 | 1.07 | 0.55 | 1.42 |
| 4.85 | 0 | 2.76 | 0.90 | 1.16 | 0.55 | 1.02 |
| 4.95 | 0.01 | 1.76 | 1.11 | 1.06 | 0.52 | 1.11 |
| 5.05 | 0.03 | 0.95 | 1.20 | 0.87 | 0.51 | 0.95 |
| 5.15 | 0.10 | 0.44 | 1.18 | 0.70 | 0.52 | 0.87 |
| 5.25 | 0.26 | 0.18 | 1.11 | 0.57 | 0.52 | 0.86 |
| 5.35 | 0.50 | 0.07 | 1.15 | 0.54 | 0.45 | 0.87 |
| 5.45 | 0.89 | 0.05 | 0.93 | 0.62 | 0.36 | 0.76 |
| 5.55 | 1.15 | 0.10 | 0.71 | 0.73 | 0.31 | 0.81 |
| 5.65 | 1.27 | 0.25 | 0.50 | 0.76 | 0.26 | 0.76 |
| 5.75 | 1.04 | 0.55 | 0.35 | 0.77 | 0.29 | 0.78 |
| 5.85 | 0.75 | 1.01 | 0.41 | 0.88 | 0.36 | 0.83 |
| 5.95 | 0.39 | 1.54 | 0.59 | 1.08 | 0.41 | 0.89 |

At 850 K:

| r (Å) | O–O | O–Na | O–Cs | Na–Na | Na–Cs | Cs–Cs |
| --- | --- | --- | --- | --- | --- | --- |
| 1.95 | 0 | 0.10 | 0 | 0 | 0 | 0 |
| 2.05 | 0 | 0.82 | 0 | 0 | 0 | 0 |
| 2.15 | 0 | 2.82 | 0 | 0.01 | 0 | 0 |
| 2.25 | 0 | 4.75 | 0.01 | 0.05 | 0 | 0 |
| 2.35 | 0 | 5.62 | 0.15 | 0.20 | 0 | 0 |
| 2.45 | 0 | 4.96 | 0.69 | 0.66 | 0 | 0 |
| 2.55 | 0 | 3.64 | 1.90 | 1.42 | 0 | 0 |
| 2.65 | 0 | 2.41 | 2.90 | 2.42 | 0 | 0 |
| 2.75 | 0 | 1.56 | 3.15 | 3.01 | 0.02 | 0 |
| 2.85 | 0 | 0.95 | 2.70 | 3.09 | 0.08 | 0 |
| 2.95 | 0 | 0.56 | 2.09 | 2.60 | 0.22 | 0 |
| 3.05 | 0 | 0.32 | 1.23 | 1.86 | 0.45 | 0 |
| 3.15 | 0 | 0.17 | 0.80 | 1.16 | 0.82 | 0 |
| 3.25 | 0.01 | 0.11 | 0.43 | 0.68 | 1.10 | 0.06 |
| 3.35 | 0.04 | 0.06 | 0.23 | 0.55 | 1.16 | 0.25 |
| 3.45 | 0.19 | 0.04 | 0.11 | 0.62 | 1.04 | 0.51 |
| 3.55 | 0.52 | 0.02 | 0.06 | 0.87 | 0.84 | 1.95 |
| 3.65 | 1.41 | 0.02 | 0.02 | 1.26 | 0.53 | 3.41 |
| 3.75 | 2.76 | 0.03 | 0.01 | 1.73 | 0.31 | 4.98 |
| 3.85 | 4.28 | 0.05 | 0.01 | 2.08 | 0.18 | 6.45 |
| 3.95 | 5.37 | 0.11 | 0.01 | 2.21 | 0.12 | 7.65 |
| 4.05 | 5.17 | 0.23 | 0.01 | 2.25 | 0.10 | 8.15 |
| 4.15 | 4.08 | 0.47 | 0.03 | 1.98 | 0.14 | 7.24 |
| 4.25 | 2.80 | 0.86 | 0.06 | 1.62 | 0.19 | 6.60 |
| 4.35 | 1.63 | 1.42 | 0.13 | 1.32 | 0.32 | 4.84 |
| 4.45 | 0.82 | 2.09 | 0.23 | 1.09 | 0.41 | 4.24 |
| 4.55 | 0.34 | 2.80 | 0.38 | 0.96 | 0.47 | 3.16 |
| 4.65 | 0.16 | 3.17 | 0.50 | 0.97 | 0.52 | 2.41 |
| 4.75 | 0.05 | 3.21 | 0.68 | 1.01 | 0.55 | 1.64 |
| 4.85 | 0.02 | 2.75 | 0.80 | 1.02 | 0.56 | 1.38 |
| 4.95 | 0.02 | 2.12 | 0.86 | 0.93 | 0.56 | 1.08 |
| 5.05 | 0.06 | 1.41 | 1.02 | 0.86 | 0.53 | 0.84 |
| 5.15 | 0.13 | 0.84 | 1.05 | 0.77 | 0.53 | 0.75 |
| 5.25 | 0.23 | 0.47 | 1.06 | 0.70 | 0.46 | 0.57 |
| 5.35 | 0.47 | 0.24 | 1.09 | 0.65 | 0.42 | 0.58 |
| 5.45 | 0.69 | 0.15 | 1.01 | 0.66 | 0.38 | 0.65 |
| 5.55 | 0.98 | 0.18 | 0.89 | 0.72 | 0.35 | 0.56 |
| 5.65 | 1.07 | 0.30 | 0.77 | 0.80 | 0.31 | 0.71 |
| 5.75 | 1.02 | 0.56 | 0.73 | 0.82 | 0.33 | 0.73 |
| 5.85 | 0.84 | 0.90 | 0.73 | 0.94 | 0.38 | 0.78 |
| 5.95 | 0.61 | 1.30 | 0.85 | 1.10 | 0.42 | 0.80 |

At 1025 K:

| r (Å) | O–O | O–Na | O–Cs | Na–Na | Na–Cs | Cs–Cs |
| --- | --- | --- | --- | --- | --- | --- |
| 1.85 | 0 | 0.01 | 0 | 0 | 0 | 0 |
| 1.95 | 0 | 0.21 | 0 | 0 | 0 | 0 |
| 2.05 | 0 | 1.11 | 0 | 0 | 0 | 0 |
| 2.15 | 0 | 3.13 | 0 | 0.03 | 0 | 0 |
| 2.25 | 0 | 4.59 | 0.02 | 0.09 | 0 | 0 |
| 2.35 | 0 | 5.04 | 0.21 | 0.32 | 0 | 0 |
| 2.45 | 0 | 4.39 | 0.86 | 0.70 | 0 | 0 |
| 2.55 | 0 | 3.33 | 1.74 | 1.34 | 0 | 0 |
| 2.65 | 0 | 2.34 | 2.77 | 2.02 | 0.01 | 0 |
| 2.75 | 0 | 1.61 | 2.88 | 2.67 | 0.05 | 0 |
| 2.85 | 0 | 1.06 | 2.69 | 2.68 | 0.11 | 0 |
| 2.95 | 0 | 0.75 | 1.85 | 2.42 | 0.27 | 0 |
| 3.05 | 0 | 0.49 | 1.39 | 1.98 | 0.47 | 0 |
| 3.15 | 0 | 0.33 | 0.98 | 1.44 | 0.74 | 0.02 |
| 3.25 | 0.02 | 0.21 | 0.53 | 1.15 | 0.96 | 0.09 |
| 3.35 | 0.09 | 0.15 | 0.32 | 0.96 | 0.96 | 0.39 |
| 3.45 | 0.26 | 0.12 | 0.14 | 0.92 | 1.01 | 1.05 |
| 3.55 | 0.65 | 0.10 | 0.12 | 1.05 | 0.81 | 2.00 |
| 3.65 | 1.40 | 0.09 | 0.05 | 1.29 | 0.55 | 3.41 |
| 3.75 | 2.48 | 0.11 | 0.03 | 1.49 | 0.41 | 4.70 |
| 3.85 | 3.64 | 0.14 | 0.02 | 1.70 | 0.31 | 5.78 |
| 3.95 | 4.59 | 0.22 | 0.01 | 1.84 | 0.24 | 7.23 |
| 4.05 | 4.52 | 0.33 | 0.03 | 1.87 | 0.18 | 7.57 |
| 4.15 | 4.03 | 0.56 | 0.07 | 1.74 | 0.17 | 7.25 |
| 4.25 | 3.12 | 0.88 | 0.08 | 1.61 | 0.23 | 6.77 |
| 4.35 | 2.12 | 1.30 | 0.15 | 1.38 | 0.29 | 6.05 |
| 4.45 | 1.28 | 1.78 | 0.25 | 1.25 | 0.36 | 5.04 |
| 4.55 | 0.73 | 2.23 | 0.35 | 1.13 | 0.42 | 3.67 |
| 4.65 | 0.37 | 2.58 | 0.53 | 1.11 | 0.48 | 2.69 |
| 4.75 | 0.20 | 2.71 | 0.62 | 1.02 | 0.49 | 2.15 |
| 4.85 | 0.12 | 2.56 | 0.80 | 0.96 | 0.50 | 1.26 |
| 4.95 | 0.07 | 2.19 | 0.97 | 0.91 | 0.55 | 0.92 |
| 5.05 | 0.07 | 1.69 | 1.06 | 0.84 | 0.53 | 0.55 |
| 5.15 | 0.12 | 1.21 | 1.14 | 0.79 | 0.51 | 0.57 |
| 5.25 | 0.22 | 0.83 | 1.19 | 0.76 | 0.50 | 0.33 |
| 5.35 | 0.39 | 0.53 | 1.12 | 0.76 | 0.45 | 0.48 |
| 5.45 | 0.61 | 0.38 | 1.01 | 0.76 | 0.44 | 0.54 |
| 5.55 | 0.78 | 0.35 | 0.81 | 0.79 | 0.33 | 0.65 |
| 5.65 | 0.90 | 0.42 | 0.64 | 0.84 | 0.36 | 0.84 |
| 5.75 | 0.99 | 0.58 | 0.55 | 0.91 | 0.35 | 0.91 |
| 5.85 | 0.83 | 0.84 | 0.50 | 0.98 | 0.40 | 1.14 |
| 5.95 | 0.66 | 1.10 | 0.57 | 1.09 | 0.42 | 1.01 |

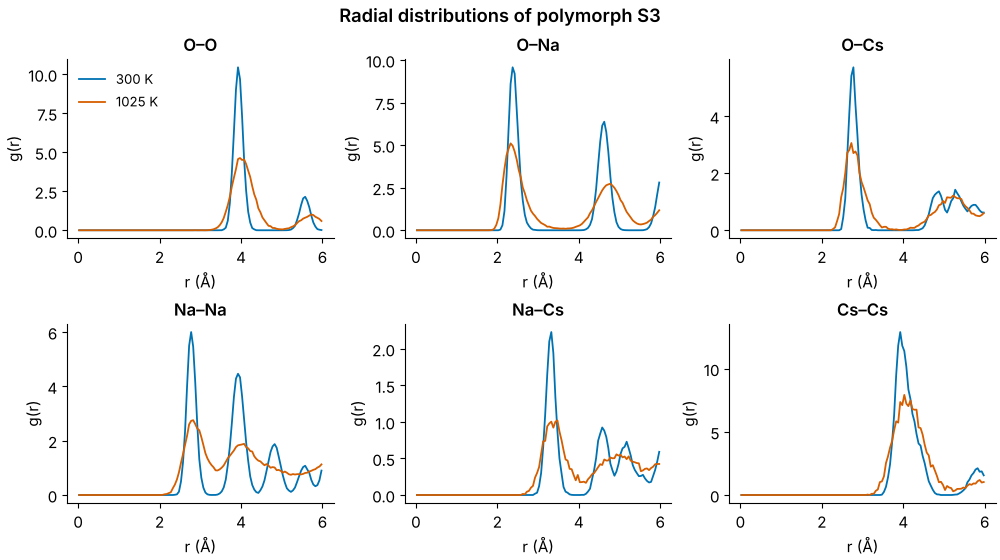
The radial distribution of each pair of elements in polymorph S3, at 300 and 1025 K.

The number of neighbours is the integral of 4πr²ρ g(r) out to the minimum after the first peak, on the finer steps. A peak under 0.8 doesn't count, and a pair is left out unless g(r), smoothed, then falls to under 1 and under 0.6 of the peak within the range gathered.

| T (K) | Pair | Peak (Å) | Height | Minimum (Å) | Of the second round the first | Of the first round the second |
| --- | --- | --- | --- | --- | --- | --- |
| 300 | O–O | 3.93 | 10.4 | 4.55 | 11.00 | 11.00 |
| 475 | O–O | 3.93 | 8.1 | 4.85 | 11.00 | 11.00 |
| 650 | O–O | 3.98 | 6.2 | 4.85 | 11.00 | 11.00 |
| 850 | O–O | 4.03 | 5.4 | 4.90 | 11.00 | 11.00 |
| 1025 | O–O | 3.98 | 4.6 | 5.00 | 11.01 | 11.01 |
| 300 | O–Na | 2.38 | 9.6 | 3.25 | 6.67 | 4.00 |
| 475 | O–Na | 2.38 | 7.6 | 3.60 | 6.67 | 4.00 |
| 650 | O–Na | 2.38 | 6.6 | 3.65 | 6.67 | 4.00 |
| 850 | O–Na | 2.38 | 5.7 | 3.65 | 6.67 | 4.00 |
| 1025 | O–Na | 2.33 | 5.1 | 3.65 | 6.67 | 4.00 |
| 300 | O–Cs | 2.78 | 5.7 | 3.50 | 1.00 | 3.00 |
| 475 | O–Cs | 2.73 | 4.2 | 3.60 | 1.00 | 3.00 |
| 650 | O–Cs | 2.78 | 4.0 | 3.85 | 1.00 | 3.00 |
| 850 | O–Cs | 2.78 | 3.2 | 3.85 | 1.00 | 3.00 |
| 1025 | O–Cs | 2.73 | 3.1 | 3.95 | 1.00 | 3.00 |
| 300 | Na–Na | 2.78 | 6.0 | 3.35 | 5.40 | 5.40 |
| 475 | Na–Na | 2.78 | 4.8 | 3.35 | 5.41 | 5.41 |
| 650 | Na–Na | 2.78 | 3.8 | 3.35 | 5.42 | 5.42 |
| 850 | Na–Na | 2.83 | 3.1 | 3.40 | 5.52 | 5.52 |
| 1025 | Na–Na | 2.83 | 2.8 | 3.45 | 5.76 | 5.76 |
| 300 | Na–Cs | 3.33 | 2.2 | 4.00 | 0.60 | 3.00 |
| 475 | Na–Cs | 3.33 | 1.7 | 4.00 | 0.60 | 3.00 |
| 650 | Na–Cs | 3.33 | 1.4 | 4.00 | 0.60 | 3.01 |
| 850 | Na–Cs | 3.33 | 1.2 | 4.05 | 0.61 | 3.03 |
| 1025 | Na–Cs | 3.48 | 1.0 | 4.15 | 0.63 | 3.17 |
| 300 | Cs–Cs | 3.93 | 12.9 | 5.05 | 9.00 | 9.00 |
| 475 | Cs–Cs | 4.03 | 10.5 | 5.10 | 9.00 | 9.00 |
| 650 | Cs–Cs | 3.98 | 10.2 | 5.55 | 9.56 | 9.56 |
| 850 | Cs–Cs | 4.03 | 8.5 | 5.35 | 9.16 | 9.16 |
| 1025 | Cs–Cs | 4.03 | 7.9 | 5.30 | 9.09 | 9.09 |

### Vibrational spectra

Each element's spectrum is the power of the Fourier transform of its velocities, in overlapping windows of 4 ps, with the frequencies corrected for the time step. For comparison the 864 harmonic modes of the same box were found at 0 K by finite displacements, up to 13.6 THz, and none is imaginary beyond 0.3i THz. The difference between the two is from expansion and anharmonic motion.

The spectrum of O in 1/THz, smoothed by a Gaussian of σ = 0.15 THz, up to 15.4 THz and without the empty rows:

| THz | Harmonic | 300 K | 475 K | 650 K | 850 K | 1025 K |
| --- | --- | --- | --- | --- | --- | --- |
| 0.12 | 0.003 | 0.000 | 0.000 | 0.001 | 0.001 | 0.000 |
| 0.38 | 0.000 | 0.000 | 0.001 | 0.007 | 0.004 | 0.001 |
| 0.62 | 0.001 | 0.002 | 0.002 | 0.013 | 0.007 | 0.003 |
| 0.88 | 0.001 | 0.002 | 0.002 | 0.011 | 0.006 | 0.005 |
| 1.12 | 0.001 | 0.004 | 0.004 | 0.010 | 0.008 | 0.010 |
| 1.38 | 0.008 | 0.008 | 0.009 | 0.012 | 0.011 | 0.013 |
| 1.62 | 0.010 | 0.009 | 0.010 | 0.010 | 0.012 | 0.016 |
| 1.88 | 0.005 | 0.009 | 0.009 | 0.013 | 0.015 | 0.019 |
| 2.12 | 0.011 | 0.013 | 0.013 | 0.017 | 0.019 | 0.022 |
| 2.38 | 0.012 | 0.015 | 0.016 | 0.020 | 0.022 | 0.024 |
| 2.62 | 0.014 | 0.018 | 0.020 | 0.023 | 0.024 | 0.027 |
| 2.88 | 0.021 | 0.022 | 0.021 | 0.024 | 0.025 | 0.030 |
| 3.12 | 0.023 | 0.021 | 0.020 | 0.023 | 0.026 | 0.034 |
| 3.38 | 0.015 | 0.019 | 0.021 | 0.024 | 0.030 | 0.038 |
| 3.62 | 0.021 | 0.021 | 0.024 | 0.027 | 0.035 | 0.042 |
| 3.88 | 0.019 | 0.028 | 0.028 | 0.032 | 0.039 | 0.049 |
| 4.12 | 0.024 | 0.031 | 0.031 | 0.038 | 0.046 | 0.056 |
| 4.38 | 0.025 | 0.034 | 0.038 | 0.043 | 0.052 | 0.060 |
| 4.62 | 0.033 | 0.040 | 0.044 | 0.049 | 0.057 | 0.064 |
| 4.88 | 0.041 | 0.040 | 0.044 | 0.054 | 0.062 | 0.069 |
| 5.12 | 0.028 | 0.038 | 0.044 | 0.056 | 0.065 | 0.075 |
| 5.38 | 0.024 | 0.036 | 0.046 | 0.058 | 0.069 | 0.082 |
| 5.62 | 0.027 | 0.035 | 0.049 | 0.064 | 0.075 | 0.090 |
| 5.88 | 0.013 | 0.037 | 0.056 | 0.071 | 0.086 | 0.095 |
| 6.12 | 0.020 | 0.047 | 0.067 | 0.081 | 0.099 | 0.101 |
| 6.38 | 0.032 | 0.061 | 0.079 | 0.097 | 0.112 | 0.114 |
| 6.62 | 0.033 | 0.085 | 0.098 | 0.116 | 0.123 | 0.123 |
| 6.88 | 0.054 | 0.114 | 0.118 | 0.131 | 0.132 | 0.125 |
| 7.12 | 0.096 | 0.137 | 0.137 | 0.143 | 0.141 | 0.129 |
| 7.38 | 0.168 | 0.153 | 0.158 | 0.154 | 0.145 | 0.130 |
| 7.62 | 0.174 | 0.164 | 0.174 | 0.160 | 0.145 | 0.129 |
| 7.88 | 0.152 | 0.178 | 0.181 | 0.159 | 0.142 | 0.127 |
| 8.12 | 0.108 | 0.202 | 0.192 | 0.158 | 0.141 | 0.128 |
| 8.38 | 0.243 | 0.216 | 0.198 | 0.156 | 0.139 | 0.126 |
| 8.62 | 0.407 | 0.209 | 0.189 | 0.151 | 0.135 | 0.120 |
| 8.88 | 0.257 | 0.199 | 0.175 | 0.140 | 0.129 | 0.116 |
| 9.12 | 0.263 | 0.187 | 0.160 | 0.129 | 0.122 | 0.115 |
| 9.38 | 0.242 | 0.161 | 0.135 | 0.123 | 0.116 | 0.111 |
| 9.62 | 0.241 | 0.127 | 0.114 | 0.117 | 0.110 | 0.106 |
| 9.88 | 0.092 | 0.109 | 0.103 | 0.110 | 0.106 | 0.104 |
| 10.12 | 0.072 | 0.100 | 0.098 | 0.105 | 0.107 | 0.104 |
| 10.38 | 0.082 | 0.094 | 0.099 | 0.103 | 0.108 | 0.105 |
| 10.62 | 0.076 | 0.095 | 0.103 | 0.105 | 0.105 | 0.103 |
| 10.88 | 0.062 | 0.107 | 0.111 | 0.109 | 0.101 | 0.098 |
| 11.12 | 0.073 | 0.124 | 0.113 | 0.106 | 0.096 | 0.093 |
| 11.38 | 0.155 | 0.119 | 0.101 | 0.095 | 0.090 | 0.086 |
| 11.62 | 0.153 | 0.095 | 0.086 | 0.082 | 0.079 | 0.075 |
| 11.88 | 0.117 | 0.075 | 0.075 | 0.072 | 0.070 | 0.065 |
| 12.12 | 0.036 | 0.065 | 0.067 | 0.063 | 0.060 | 0.056 |
| 12.38 | 0.053 | 0.060 | 0.060 | 0.055 | 0.049 | 0.049 |
| 12.62 | 0.048 | 0.056 | 0.050 | 0.047 | 0.041 | 0.043 |
| 12.88 | 0.061 | 0.046 | 0.039 | 0.036 | 0.036 | 0.036 |
| 13.12 | 0.032 | 0.031 | 0.029 | 0.027 | 0.029 | 0.030 |
| 13.38 | 0.009 | 0.020 | 0.021 | 0.023 | 0.023 | 0.025 |
| 13.62 | 0.007 | 0.013 | 0.016 | 0.019 | 0.019 | 0.021 |
| 13.88 | 0.001 | 0.010 | 0.013 | 0.016 | 0.017 | 0.018 |
| 14.12 | 0.000 | 0.007 | 0.010 | 0.013 | 0.014 | 0.015 |
| 14.38 | 0.000 | 0.006 | 0.009 | 0.010 | 0.012 | 0.013 |
| 14.62 | 0.000 | 0.005 | 0.007 | 0.009 | 0.011 | 0.012 |
| 14.88 | 0.000 | 0.004 | 0.006 | 0.008 | 0.010 | 0.011 |
| 15.12 | 0.000 | 0.004 | 0.006 | 0.007 | 0.008 | 0.009 |
| 15.38 | 0.000 | 0.003 | 0.005 | 0.006 | 0.007 | 0.008 |

The spectrum of Na in 1/THz, smoothed by a Gaussian of σ = 0.15 THz, up to 15.4 THz and without the empty rows:

| THz | Harmonic | 300 K | 475 K | 650 K | 850 K | 1025 K |
| --- | --- | --- | --- | --- | --- | --- |
| 0.12 | 0.005 | 0.000 | 0.000 | 0.001 | 0.001 | 0.002 |
| 0.38 | 0.000 | 0.001 | 0.001 | 0.007 | 0.005 | 0.005 |
| 0.62 | 0.001 | 0.002 | 0.003 | 0.015 | 0.009 | 0.010 |
| 0.88 | 0.001 | 0.003 | 0.003 | 0.014 | 0.011 | 0.018 |
| 1.12 | 0.002 | 0.006 | 0.007 | 0.016 | 0.018 | 0.032 |
| 1.38 | 0.010 | 0.011 | 0.014 | 0.021 | 0.028 | 0.048 |
| 1.62 | 0.010 | 0.013 | 0.016 | 0.024 | 0.039 | 0.064 |
| 1.88 | 0.005 | 0.017 | 0.022 | 0.039 | 0.058 | 0.085 |
| 2.12 | 0.015 | 0.028 | 0.036 | 0.062 | 0.082 | 0.105 |
| 2.38 | 0.020 | 0.039 | 0.056 | 0.088 | 0.105 | 0.118 |
| 2.62 | 0.034 | 0.061 | 0.086 | 0.116 | 0.121 | 0.122 |
| 2.88 | 0.054 | 0.099 | 0.114 | 0.132 | 0.124 | 0.123 |
| 3.12 | 0.071 | 0.134 | 0.130 | 0.132 | 0.124 | 0.126 |
| 3.38 | 0.111 | 0.149 | 0.139 | 0.131 | 0.125 | 0.129 |
| 3.62 | 0.189 | 0.149 | 0.142 | 0.131 | 0.127 | 0.129 |
| 3.88 | 0.191 | 0.149 | 0.139 | 0.132 | 0.128 | 0.129 |
| 4.12 | 0.154 | 0.147 | 0.136 | 0.132 | 0.131 | 0.129 |
| 4.38 | 0.138 | 0.143 | 0.139 | 0.131 | 0.131 | 0.130 |
| 4.62 | 0.175 | 0.140 | 0.138 | 0.130 | 0.130 | 0.129 |
| 4.88 | 0.148 | 0.133 | 0.124 | 0.128 | 0.130 | 0.130 |
| 5.12 | 0.102 | 0.122 | 0.118 | 0.124 | 0.129 | 0.131 |
| 5.38 | 0.125 | 0.110 | 0.120 | 0.123 | 0.130 | 0.133 |
| 5.62 | 0.092 | 0.103 | 0.122 | 0.130 | 0.136 | 0.137 |
| 5.88 | 0.091 | 0.111 | 0.135 | 0.139 | 0.146 | 0.139 |
| 6.12 | 0.130 | 0.131 | 0.150 | 0.149 | 0.158 | 0.144 |
| 6.38 | 0.146 | 0.151 | 0.161 | 0.162 | 0.166 | 0.148 |
| 6.62 | 0.153 | 0.176 | 0.179 | 0.176 | 0.170 | 0.148 |
| 6.88 | 0.170 | 0.205 | 0.200 | 0.180 | 0.169 | 0.143 |
| 7.12 | 0.218 | 0.218 | 0.206 | 0.173 | 0.159 | 0.133 |
| 7.38 | 0.215 | 0.213 | 0.196 | 0.161 | 0.141 | 0.121 |
| 7.62 | 0.244 | 0.189 | 0.171 | 0.140 | 0.121 | 0.108 |
| 7.88 | 0.199 | 0.154 | 0.138 | 0.115 | 0.103 | 0.094 |
| 8.12 | 0.125 | 0.126 | 0.110 | 0.097 | 0.087 | 0.082 |
| 8.38 | 0.143 | 0.109 | 0.093 | 0.082 | 0.073 | 0.071 |
| 8.62 | 0.152 | 0.089 | 0.073 | 0.065 | 0.060 | 0.058 |
| 8.88 | 0.098 | 0.063 | 0.053 | 0.051 | 0.050 | 0.048 |
| 9.12 | 0.062 | 0.045 | 0.041 | 0.040 | 0.041 | 0.042 |
| 9.38 | 0.037 | 0.033 | 0.032 | 0.033 | 0.034 | 0.035 |
| 9.62 | 0.031 | 0.023 | 0.025 | 0.027 | 0.029 | 0.030 |
| 9.88 | 0.009 | 0.016 | 0.020 | 0.023 | 0.026 | 0.027 |
| 10.12 | 0.004 | 0.014 | 0.018 | 0.021 | 0.023 | 0.025 |
| 10.38 | 0.004 | 0.013 | 0.017 | 0.019 | 0.022 | 0.023 |
| 10.62 | 0.007 | 0.014 | 0.017 | 0.018 | 0.020 | 0.021 |
| 10.88 | 0.006 | 0.015 | 0.017 | 0.018 | 0.018 | 0.019 |
| 11.12 | 0.007 | 0.017 | 0.017 | 0.017 | 0.016 | 0.018 |
| 11.38 | 0.015 | 0.016 | 0.015 | 0.015 | 0.015 | 0.017 |
| 11.62 | 0.018 | 0.013 | 0.013 | 0.013 | 0.014 | 0.015 |
| 11.88 | 0.013 | 0.011 | 0.012 | 0.012 | 0.012 | 0.013 |
| 12.12 | 0.005 | 0.010 | 0.011 | 0.011 | 0.011 | 0.012 |
| 12.38 | 0.008 | 0.010 | 0.010 | 0.010 | 0.010 | 0.010 |
| 12.62 | 0.008 | 0.010 | 0.009 | 0.009 | 0.009 | 0.009 |
| 12.88 | 0.012 | 0.008 | 0.007 | 0.007 | 0.007 | 0.008 |
| 13.12 | 0.006 | 0.006 | 0.006 | 0.006 | 0.006 | 0.007 |
| 13.38 | 0.002 | 0.004 | 0.004 | 0.005 | 0.005 | 0.006 |
| 13.62 | 0.001 | 0.003 | 0.004 | 0.004 | 0.005 | 0.005 |
| 13.88 | 0.000 | 0.002 | 0.003 | 0.004 | 0.004 | 0.004 |
| 14.12 | 0.000 | 0.002 | 0.002 | 0.003 | 0.004 | 0.004 |
| 14.38 | 0.000 | 0.001 | 0.002 | 0.003 | 0.003 | 0.004 |
| 14.62 | 0.000 | 0.001 | 0.002 | 0.002 | 0.003 | 0.003 |
| 14.88 | 0.000 | 0.001 | 0.002 | 0.002 | 0.003 | 0.003 |
| 15.12 | 0.000 | 0.001 | 0.002 | 0.002 | 0.002 | 0.003 |
| 15.38 | 0.000 | 0.001 | 0.001 | 0.002 | 0.002 | 0.002 |

The spectrum of Cs in 1/THz, smoothed by a Gaussian of σ = 0.15 THz, up to 15.4 THz and without the empty rows:

| THz | Harmonic | 300 K | 475 K | 650 K | 850 K | 1025 K |
| --- | --- | --- | --- | --- | --- | --- |
| 0.12 | 0.028 | 0.001 | 0.001 | 0.015 | 0.011 | 0.004 |
| 0.38 | 0.004 | 0.009 | 0.015 | 0.139 | 0.092 | 0.028 |
| 0.62 | 0.031 | 0.034 | 0.045 | 0.276 | 0.163 | 0.073 |
| 0.88 | 0.028 | 0.048 | 0.061 | 0.227 | 0.165 | 0.169 |
| 1.12 | 0.049 | 0.156 | 0.188 | 0.256 | 0.301 | 0.371 |
| 1.38 | 0.396 | 0.375 | 0.444 | 0.400 | 0.470 | 0.537 |
| 1.62 | 0.532 | 0.527 | 0.582 | 0.502 | 0.575 | 0.618 |
| 1.88 | 0.533 | 0.739 | 0.696 | 0.616 | 0.653 | 0.642 |
| 2.12 | 0.925 | 0.839 | 0.725 | 0.575 | 0.553 | 0.503 |
| 2.38 | 0.729 | 0.585 | 0.512 | 0.365 | 0.336 | 0.302 |
| 2.62 | 0.361 | 0.262 | 0.255 | 0.181 | 0.174 | 0.172 |
| 2.88 | 0.066 | 0.086 | 0.099 | 0.085 | 0.094 | 0.105 |
| 3.12 | 0.024 | 0.041 | 0.049 | 0.051 | 0.061 | 0.074 |
| 3.38 | 0.016 | 0.030 | 0.037 | 0.038 | 0.045 | 0.057 |
| 3.62 | 0.020 | 0.027 | 0.032 | 0.032 | 0.036 | 0.045 |
| 3.88 | 0.019 | 0.025 | 0.027 | 0.029 | 0.031 | 0.037 |
| 4.12 | 0.019 | 0.022 | 0.024 | 0.024 | 0.027 | 0.031 |
| 4.38 | 0.015 | 0.019 | 0.022 | 0.019 | 0.022 | 0.026 |
| 4.62 | 0.020 | 0.017 | 0.018 | 0.016 | 0.020 | 0.022 |
| 4.88 | 0.017 | 0.014 | 0.015 | 0.015 | 0.018 | 0.021 |
| 5.12 | 0.008 | 0.012 | 0.014 | 0.014 | 0.016 | 0.019 |
| 5.38 | 0.013 | 0.012 | 0.014 | 0.012 | 0.014 | 0.016 |
| 5.62 | 0.012 | 0.010 | 0.012 | 0.011 | 0.013 | 0.014 |
| 5.88 | 0.009 | 0.009 | 0.011 | 0.010 | 0.012 | 0.012 |
| 6.12 | 0.009 | 0.009 | 0.010 | 0.010 | 0.011 | 0.010 |
| 6.38 | 0.009 | 0.008 | 0.009 | 0.009 | 0.010 | 0.009 |
| 6.62 | 0.005 | 0.008 | 0.009 | 0.008 | 0.009 | 0.009 |
| 6.88 | 0.005 | 0.009 | 0.009 | 0.007 | 0.008 | 0.008 |
| 7.12 | 0.009 | 0.009 | 0.008 | 0.006 | 0.006 | 0.006 |
| 7.38 | 0.010 | 0.008 | 0.007 | 0.005 | 0.005 | 0.005 |
| 7.62 | 0.009 | 0.006 | 0.006 | 0.005 | 0.004 | 0.005 |
| 7.88 | 0.009 | 0.005 | 0.004 | 0.004 | 0.004 | 0.004 |
| 8.12 | 0.005 | 0.004 | 0.003 | 0.003 | 0.003 | 0.003 |
| 8.38 | 0.004 | 0.003 | 0.003 | 0.003 | 0.003 | 0.003 |
| 8.62 | 0.004 | 0.003 | 0.003 | 0.002 | 0.003 | 0.003 |
| 8.88 | 0.002 | 0.002 | 0.002 | 0.002 | 0.003 | 0.003 |
| 9.12 | 0.002 | 0.002 | 0.002 | 0.002 | 0.002 | 0.002 |
| 9.38 | 0.002 | 0.002 | 0.002 | 0.002 | 0.002 | 0.002 |
| 9.62 | 0.003 | 0.002 | 0.002 | 0.002 | 0.002 | 0.002 |
| 9.88 | 0.001 | 0.002 | 0.002 | 0.002 | 0.002 | 0.002 |
| 10.12 | 0.003 | 0.002 | 0.002 | 0.002 | 0.002 | 0.002 |
| 10.38 | 0.002 | 0.001 | 0.001 | 0.001 | 0.002 | 0.002 |
| 10.62 | 0.001 | 0.001 | 0.001 | 0.001 | 0.001 | 0.002 |
| 10.88 | 0.000 | 0.001 | 0.001 | 0.001 | 0.001 | 0.001 |
| 11.12 | 0.000 | 0.001 | 0.001 | 0.001 | 0.001 | 0.001 |
| 11.38 | 0.001 | 0.001 | 0.001 | 0.001 | 0.001 | 0.001 |
| 11.62 | 0.001 | 0.001 | 0.001 | 0.001 | 0.001 | 0.001 |
| 11.88 | 0.001 | 0.001 | 0.001 | 0.001 | 0.001 | 0.001 |
| 12.12 | 0.001 | 0.001 | 0.001 | 0.001 | 0.001 | 0.001 |
| 12.38 | 0.001 | 0.001 | 0.001 | 0.001 | 0.001 | 0.001 |
| 12.62 | 0.000 | 0.000 | 0.000 | 0.000 | 0.001 | 0.001 |
| 12.88 | 0.000 | 0.000 | 0.000 | 0.000 | 0.000 | 0.001 |

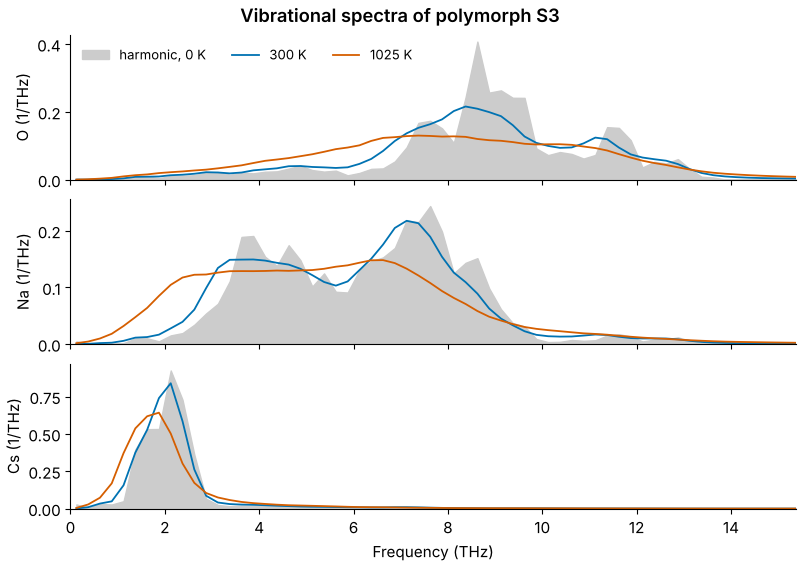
Each element's vibrational spectrum in polymorph S3, from its velocities at 300 and 1025 K, over the harmonic spectrum of the same box at 0 K (grey). Each curve has an area of 1.

Each element's mean frequency is the first moment of its spectrum before smoothing, from 0.2 THz to a quarter above the highest harmonic mode. Broad tails count in it, so it can rise while the peaks fall. The table has it in THz, with the error from the scatter between parts of the run, and its change from the harmonic one.

| Element | Harmonic | 300 K | 475 K | 650 K | 850 K | 1025 K |
| --- | --- | --- | --- | --- | --- | --- |
| O | 8.85 | 8.70 ± 0.03 (−1.7%) | 8.60 ± 0.02 (−2.9%) | 8.39 ± 0.02 (−5.2%) | 8.29 ± 0.02 (−6.3%) | 8.17 ± 0.03 (−7.7%) |
| Na | 6.24 | 6.09 ± 0.01 (−2.5%) | 6.01 ± 0.03 (−3.7%) | 5.81 ± 0.02 (−7.0%) | 5.73 ± 0.02 (−8.1%) | 5.58 ± 0.01 (−10.6%) |
| Cs | 2.24 | 2.21 ± 0.01 (−1.2%) | 2.19 ± 0.01 (−2.1%) | 1.96 ± 0.08 (−12.5%) | 2.04 ± 0.04 (−8.9%) | 2.10 ± 0.01 (−6.2%) |

In the heating the potential warned, for 2% of the configurations, that two atoms were unusually close.

In the runs beside the melt the potential warned, for 7% of the configurations, that two atoms were unusually close.

## Ion migration in CsNa5O3, polymorph S3

Barriers to a vacancy's hops by the climbing-image nudged elastic band, and its diffusion by molecular dynamics, in a learned interatomic potential that is given the cell's charge. It asks whether any ion moves easily enough to conduct. Only single vacancies are followed. Interstitials, the cost of making a vacancy, its trapping by dopants, grain boundaries and electronic conduction are left out, and the nuclei are classical. Runs with vacancies were made only for Na, which needn't be the most mobile ion. One hop of Na was checked in DFT.

### The cell

The hops below are between the numbered atoms of the cell as the potential relaxed it.

Relaxed again in the learned potential, the cell has 18 atoms, with a = 3.915, b = 3.915 and c = 22.739 Å, α = 85.3°, β = 85.3° and γ = 60.0°. Its volume is 16.693 Å³ per atom, 0.9% more than in r²SCAN+rVV10. This is the smallest cell with its shortest edges, and all directions below refer to it.

(This table is printed above, under “Molecular dynamics of CsNa5O3, polymorph S3”.)

### Hops of an Na vacancy

Taking out one Na ion leaves a cell of charge -1, by the nominal charges, and that was given to the potential. The box was 4×4×1 cells, with 288 sites and a width of 13.5 Å. All energies are differences at one charge. In P-1 the cell's 10 Na sites are of 5 kinds, with 127 distinct hops of up to 6.5 Å. The shortest, and any others needed to join the sites, were calculated, 30 in all. A longer hop, or a way through another element's sites, can be easier, so the barriers below are upper bounds in that respect.

For each hop both ends were relaxed, and a band of seven images between them was relaxed with its highest image climbing to the saddle, until no nudged force was over 0.03 eV/Å. Each band follows, with the moving ion's fractional coordinates. Energies are measured from the lowest point of all the bands, which is the vacancy's lowest form and can lie between two sites. A band can settle on a ridge or fail to converge, so those that failed, and those within 0.25 eV of the highest crossing, were tried twice more from other starts. The lowest is kept.

Hop 1 takes the ion from the site of atom 11 in cell [0 0 0] to that of atom 10. At the highest image its neighbours are O at 2.19, O at 2.20, Na at 2.93, Na at 2.93, Na at 2.96, Na at 2.97 Å. The tries that converged had saddles at 0.293, 0.292 and 0.293 eV.

| Path (Å) | x | y | z | Energy (eV) |
| --- | --- | --- | --- | --- |
| 0.00 | 0.365 | 0.866 | 0.308 | 0.001 |
| 0.34 | 0.335 | 0.835 | 0.303 | 0.034 |
| 0.67 | 0.303 | 0.802 | 0.297 | 0.125 |
| 1.00 | 0.270 | 0.770 | 0.290 | 0.219 |
| 1.30 | 0.239 | 0.739 | 0.283 | 0.277 |
| 1.60 | 0.211 | 0.710 | 0.276 | 0.292 |
| 1.93 | 0.178 | 0.678 | 0.268 | 0.264 |
| 2.26 | 0.149 | 0.649 | 0.260 | 0.218 |
| 2.57 | 0.123 | 0.627 | 0.253 | 0.201 |

Hop 2 takes the ion from the site of atom 11 in cell [−1 0 0] to that of atom 10. At the highest image its neighbours are O at 2.19, O at 2.19, Na at 2.96, Na at 2.96, Na at 2.99, Na at 3.00 Å. The tries that converged had saddles at 0.294, 0.294 and 0.293 eV.

| Path (Å) | x | y | z | Energy (eV) |
| --- | --- | --- | --- | --- |
| 0.00 | -0.527 | 0.868 | 0.308 | 0.000 |
| 0.37 | -0.459 | 0.827 | 0.303 | 0.040 |
| 0.75 | -0.377 | 0.791 | 0.296 | 0.146 |
| 1.13 | -0.293 | 0.755 | 0.287 | 0.246 |
| 1.51 | -0.209 | 0.717 | 0.279 | 0.293 |
| 1.78 | -0.152 | 0.692 | 0.272 | 0.285 |
| 2.05 | -0.095 | 0.666 | 0.266 | 0.252 |
| 2.33 | -0.039 | 0.642 | 0.259 | 0.213 |
| 2.61 | 0.007 | 0.626 | 0.254 | 0.200 |

Hop 3 takes the ion from the site of atom 11 in cell [0 −1 0] to that of atom 10. At the highest image its neighbours are O at 2.19, O at 2.19, Na at 2.93, Na at 2.94, Na at 2.96, Na at 2.98 Å. The tries that converged had saddles at 0.294, 0.294 and 0.295 eV.

| Path (Å) | x | y | z | Energy (eV) |
| --- | --- | --- | --- | --- |
| 0.00 | 0.364 | -0.024 | 0.308 | 0.000 |
| 0.31 | 0.329 | 0.032 | 0.304 | 0.027 |
| 0.62 | 0.301 | 0.099 | 0.298 | 0.108 |
| 0.94 | 0.271 | 0.169 | 0.291 | 0.203 |
| 1.26 | 0.240 | 0.239 | 0.284 | 0.271 |
| 1.58 | 0.207 | 0.309 | 0.277 | 0.294 |
| 1.92 | 0.175 | 0.382 | 0.269 | 0.269 |
| 2.25 | 0.145 | 0.451 | 0.261 | 0.220 |
| 2.59 | 0.124 | 0.509 | 0.254 | 0.200 |

Hop 4 takes the ion from the site of atom 16 in cell [0 −1 0] to that of atom 15. At the highest image its neighbours are O at 2.16, O at 2.16, Na at 3.00, Na at 3.00, Na at 3.01, Na at 3.01 Å. The tries that converged had saddles at 0.316, 0.316 and 0.316 eV.

| Path (Å) | x | y | z | Energy (eV) |
| --- | --- | --- | --- | --- |
| 0.00 | 0.812 | -0.582 | 0.958 | 0.082 |
| 0.34 | 0.784 | -0.522 | 0.952 | 0.114 |
| 0.67 | 0.753 | -0.453 | 0.945 | 0.196 |
| 0.98 | 0.722 | -0.384 | 0.938 | 0.276 |
| 1.29 | 0.691 | -0.315 | 0.931 | 0.316 |
| 1.64 | 0.656 | -0.238 | 0.923 | 0.283 |
| 1.98 | 0.623 | -0.164 | 0.915 | 0.200 |
| 2.30 | 0.593 | -0.097 | 0.908 | 0.122 |
| 2.62 | 0.567 | -0.042 | 0.903 | 0.094 |

Hop 5 takes the ion from the site of atom 16 in cell [−1 0 0] to that of atom 15. At the highest image its neighbours are O at 2.16, O at 2.16, Na at 2.99, Na at 2.99, Na at 3.00, Na at 3.00 Å. The tries that converged had saddles at 0.315, 0.316 and 0.316 eV.

| Path (Å) | x | y | z | Energy (eV) |
| --- | --- | --- | --- | --- |
| 0.00 | -0.081 | 0.310 | 0.958 | 0.083 |
| 0.33 | -0.022 | 0.283 | 0.952 | 0.113 |
| 0.67 | 0.049 | 0.251 | 0.945 | 0.197 |
| 1.02 | 0.125 | 0.217 | 0.937 | 0.283 |
| 1.36 | 0.201 | 0.183 | 0.929 | 0.315 |
| 1.68 | 0.273 | 0.151 | 0.922 | 0.274 |
| 1.99 | 0.340 | 0.121 | 0.915 | 0.197 |
| 2.30 | 0.404 | 0.092 | 0.908 | 0.122 |
| 2.62 | 0.460 | 0.066 | 0.903 | 0.095 |

Hop 6 takes the ion from the site of atom 16 in cell [0 0 0] to that of atom 15. At the highest image its neighbours are O at 2.16, O at 2.16, Na at 3.00, Na at 3.00, Na at 3.01, Na at 3.01 Å. The tries that converged had saddles at 0.316, 0.314 and 0.314 eV.

| Path (Å) | x | y | z | Energy (eV) |
| --- | --- | --- | --- | --- |
| 0.00 | 0.811 | 0.311 | 0.958 | 0.082 |
| 0.33 | 0.787 | 0.287 | 0.953 | 0.106 |
| 0.66 | 0.756 | 0.256 | 0.946 | 0.184 |
| 0.98 | 0.724 | 0.224 | 0.939 | 0.268 |
| 1.31 | 0.692 | 0.191 | 0.931 | 0.314 |
| 1.66 | 0.656 | 0.156 | 0.923 | 0.282 |
| 2.01 | 0.623 | 0.122 | 0.915 | 0.200 |
| 2.34 | 0.591 | 0.091 | 0.908 | 0.120 |
| 2.67 | 0.567 | 0.066 | 0.903 | 0.095 |

Hop 7 takes the ion from the site of atom 14 in cell [0 0 0] to that of atom 13. At the highest image its neighbours are O at 2.16, O at 2.16, Na at 2.98, Na at 2.98, Na at 3.01, Na at 3.01 Å. The tries that converged had saddles at 0.249, 0.249 and 0.249 eV.

| Path (Å) | x | y | z | Energy (eV) |
| --- | --- | --- | --- | --- |
| 0.00 | 0.296 | 0.688 | 0.818 | 0.000 |
| 0.29 | 0.344 | 0.668 | 0.813 | 0.021 |
| 0.58 | 0.405 | 0.639 | 0.808 | 0.089 |
| 0.87 | 0.468 | 0.611 | 0.802 | 0.169 |
| 1.14 | 0.530 | 0.582 | 0.796 | 0.229 |
| 1.40 | 0.590 | 0.555 | 0.790 | 0.249 |
| 1.82 | 0.684 | 0.513 | 0.781 | 0.199 |
| 2.22 | 0.766 | 0.477 | 0.771 | 0.107 |
| 2.62 | 0.835 | 0.445 | 0.763 | 0.064 |

Hop 8 takes the ion from the site of atom 10 in cell [1 −1 0] to that of atom 9. At the highest image its neighbours are O at 2.16, O at 2.16, Na at 2.98, Na at 2.98, Na at 3.00, Na at 3.00 Å. The tries that converged had saddles at 0.249, 0.249 and 0.251 eV.

| Path (Å) | x | y | z | Energy (eV) |
| --- | --- | --- | --- | --- |
| 0.00 | 1.053 | -0.334 | 0.237 | 0.064 |
| 0.33 | 1.029 | -0.280 | 0.230 | 0.094 |
| 0.64 | 1.003 | -0.219 | 0.222 | 0.164 |
| 0.94 | 0.973 | -0.154 | 0.215 | 0.225 |
| 1.24 | 0.943 | -0.087 | 0.209 | 0.249 |
| 1.59 | 0.907 | -0.006 | 0.201 | 0.210 |
| 1.94 | 0.871 | 0.072 | 0.194 | 0.118 |
| 2.28 | 0.837 | 0.145 | 0.187 | 0.031 |
| 2.62 | 0.810 | 0.206 | 0.182 | 0.001 |

Hop 9 takes the ion from the site of atom 10 in cell [1 0 0] to that of atom 9. At the highest image its neighbours are O at 2.16, O at 2.16, Na at 2.99, Na at 2.99, Na at 3.00, Na at 3.00 Å. The tries that converged had saddles at 0.248, 0.247 and 0.249 eV.

| Path (Å) | x | y | z | Energy (eV) |
| --- | --- | --- | --- | --- |
| 0.00 | 1.053 | 0.556 | 0.237 | 0.064 |
| 0.44 | 1.022 | 0.523 | 0.229 | 0.108 |
| 0.87 | 0.983 | 0.484 | 0.218 | 0.205 |
| 1.29 | 0.940 | 0.441 | 0.209 | 0.247 |
| 1.55 | 0.913 | 0.414 | 0.203 | 0.223 |
| 1.81 | 0.886 | 0.387 | 0.198 | 0.163 |
| 2.09 | 0.859 | 0.360 | 0.192 | 0.086 |
| 2.37 | 0.832 | 0.332 | 0.186 | 0.020 |
| 2.67 | 0.811 | 0.310 | 0.182 | 0.000 |

Hop 10 takes the ion from the site of atom 16 in cell [−1 1 −1] to that of atom 7. At the highest image its neighbours are O at 2.15, O at 2.16, Na at 2.99, Na at 3.00, Na at 3.01, Na at 3.01 Å. The tries that converged had saddles at 0.332, 0.332 and 0.337 eV.

| Path (Å) | x | y | z | Energy (eV) |
| --- | --- | --- | --- | --- |
| 0.00 | -0.123 | 1.272 | -0.028 | 0.095 |
| 0.33 | -0.100 | 1.216 | -0.022 | 0.122 |
| 0.65 | -0.071 | 1.150 | -0.015 | 0.201 |
| 0.96 | -0.040 | 1.080 | -0.008 | 0.284 |
| 1.29 | -0.007 | 1.006 | -0.001 | 0.332 |
| 1.63 | 0.027 | 0.930 | 0.007 | 0.294 |
| 1.97 | 0.062 | 0.855 | 0.015 | 0.207 |
| 2.30 | 0.094 | 0.785 | 0.022 | 0.123 |
| 2.63 | 0.123 | 0.729 | 0.028 | 0.095 |

Hop 11 takes the ion from the site of atom 16 in cell [0 0 −1] to that of atom 7. At the highest image its neighbours are O at 2.16, O at 2.16, Na at 3.00, Na at 3.00, Na at 3.01, Na at 3.01 Å. The tries that converged had saddles at 0.332, 0.332 and 0.332 eV.

| Path (Å) | x | y | z | Energy (eV) |
| --- | --- | --- | --- | --- |
| 0.00 | 0.772 | 0.377 | -0.028 | 0.095 |
| 0.31 | 0.720 | 0.401 | -0.022 | 0.119 |
| 0.63 | 0.654 | 0.430 | -0.016 | 0.195 |
| 0.96 | 0.581 | 0.463 | -0.008 | 0.282 |
| 1.30 | 0.504 | 0.498 | 0.000 | 0.332 |
| 1.62 | 0.432 | 0.531 | 0.007 | 0.295 |
| 1.95 | 0.359 | 0.564 | 0.014 | 0.212 |
| 2.30 | 0.287 | 0.596 | 0.022 | 0.126 |
| 2.65 | 0.228 | 0.623 | 0.028 | 0.095 |

Hop 12 takes the ion from the site of atom 9 in cell [0 0 0] to that of atom 8. At the highest image its neighbours are O at 2.16, O at 2.16, Na at 2.99, Na at 2.99, Na at 3.01, Na at 3.01 Å. The tries that converged had saddles at 0.300, 0.300 and 0.300 eV.

| Path (Å) | x | y | z | Energy (eV) |
| --- | --- | --- | --- | --- |
| 0.00 | 0.742 | 0.352 | 0.167 | 0.083 |
| 0.31 | 0.718 | 0.405 | 0.162 | 0.108 |
| 0.62 | 0.689 | 0.470 | 0.155 | 0.182 |
| 0.94 | 0.658 | 0.539 | 0.148 | 0.262 |
| 1.27 | 0.625 | 0.612 | 0.141 | 0.300 |
| 1.60 | 0.592 | 0.686 | 0.133 | 0.269 |
| 1.94 | 0.558 | 0.762 | 0.125 | 0.185 |
| 2.29 | 0.525 | 0.835 | 0.118 | 0.097 |
| 2.65 | 0.498 | 0.896 | 0.112 | 0.064 |

Hop 13 takes the ion from the site of atom 9 in cell [−1 1 0] to that of atom 8. At the highest image its neighbours are O at 2.16, O at 2.16, Na at 2.99, Na at 3.01, Na at 3.01, Na at 3.01 Å. The tries that converged had saddles at 0.301, 0.301 and 0.300 eV.

| Path (Å) | x | y | z | Energy (eV) |
| --- | --- | --- | --- | --- |
| 0.00 | -0.149 | 1.244 | 0.167 | 0.082 |
| 0.32 | -0.094 | 1.213 | 0.162 | 0.110 |
| 0.64 | -0.028 | 1.182 | 0.155 | 0.187 |
| 0.96 | 0.043 | 1.150 | 0.148 | 0.267 |
| 1.29 | 0.116 | 1.118 | 0.140 | 0.300 |
| 1.62 | 0.191 | 1.084 | 0.133 | 0.265 |
| 1.96 | 0.265 | 1.050 | 0.125 | 0.181 |
| 2.31 | 0.336 | 1.020 | 0.118 | 0.096 |
| 2.66 | 0.394 | 1.001 | 0.112 | 0.065 |

Hop 14 takes the ion from the site of atom 16 in cell [−1 0 −1] to that of atom 7. At the highest image its neighbours are O at 2.16, O at 2.16, Na at 3.00, Na at 3.00, Na at 3.01, Na at 3.01 Å. The tries that converged had saddles at 0.334, 0.331 and 0.331 eV.

| Path (Å) | x | y | z | Energy (eV) |
| --- | --- | --- | --- | --- |
| 0.00 | -0.122 | 0.377 | -0.028 | 0.095 |
| 0.26 | -0.105 | 0.394 | -0.024 | 0.107 |
| 0.53 | -0.082 | 0.418 | -0.018 | 0.161 |
| 0.79 | -0.056 | 0.444 | -0.013 | 0.232 |
| 1.05 | -0.030 | 0.470 | -0.007 | 0.297 |
| 1.32 | -0.002 | 0.497 | 0.000 | 0.331 |
| 1.76 | 0.042 | 0.542 | 0.009 | 0.269 |
| 2.21 | 0.085 | 0.585 | 0.019 | 0.151 |
| 2.66 | 0.123 | 0.623 | 0.028 | 0.094 |

Hop 15 takes the ion from the site of atom 15 in cell [0 1 0] to that of atom 14. At the highest image its neighbours are O at 2.16, O at 2.16, Na at 3.00, Na at 3.00, Na at 3.01, Na at 3.01 Å. The tries that converged had saddles at 0.300, 0.298 and 0.298 eV.

| Path (Å) | x | y | z | Energy (eV) |
| --- | --- | --- | --- | --- |
| 0.00 | 0.501 | 1.000 | 0.888 | 0.064 |
| 0.28 | 0.483 | 0.983 | 0.884 | 0.078 |
| 0.56 | 0.458 | 0.959 | 0.878 | 0.135 |
| 0.83 | 0.432 | 0.933 | 0.873 | 0.207 |
| 1.09 | 0.406 | 0.907 | 0.867 | 0.269 |
| 1.36 | 0.379 | 0.880 | 0.860 | 0.298 |
| 1.79 | 0.336 | 0.836 | 0.851 | 0.250 |
| 2.24 | 0.292 | 0.792 | 0.841 | 0.135 |
| 2.69 | 0.256 | 0.754 | 0.833 | 0.083 |

Hop 16 takes the ion from the site of atom 11 in cell [0 −1 0] to that of atom 9. At the highest image its neighbours are O at 2.30, Na at 2.35, Na at 2.35, Na at 2.60, O at 2.67, O at 2.67 Å.

| Path (Å) | x | y | z | Energy (eV) |
| --- | --- | --- | --- | --- |
| 0.00 | 0.394 | -0.103 | 0.313 | 0.064 |
| 0.73 | 0.473 | -0.025 | 0.307 | 0.293 |
| 1.45 | 0.562 | 0.065 | 0.297 | 0.714 |
| 2.17 | 0.646 | 0.149 | 0.283 | 1.140 |
| 2.88 | 0.709 | 0.211 | 0.261 | 1.349 |
| 3.51 | 0.740 | 0.242 | 0.238 | 1.151 |
| 4.13 | 0.758 | 0.260 | 0.214 | 0.750 |
| 4.75 | 0.769 | 0.270 | 0.191 | 0.358 |
| 5.38 | 0.774 | 0.277 | 0.174 | 0.201 |

Hop 17 takes the ion from the site of atom 11 in cell [0 0 0] to that of atom 9. At the highest image its neighbours are O at 2.30, Na at 2.35, Na at 2.35, Na at 2.60, O at 2.67, O at 2.67 Å.

| Path (Å) | x | y | z | Energy (eV) |
| --- | --- | --- | --- | --- |
| 0.00 | 0.393 | 0.912 | 0.313 | 0.065 |
| 0.70 | 0.467 | 0.770 | 0.308 | 0.263 |
| 1.42 | 0.555 | 0.603 | 0.298 | 0.680 |
| 2.16 | 0.642 | 0.443 | 0.283 | 1.120 |
| 2.89 | 0.709 | 0.331 | 0.261 | 1.351 |
| 3.50 | 0.739 | 0.291 | 0.239 | 1.170 |
| 4.11 | 0.758 | 0.277 | 0.215 | 0.782 |
| 4.74 | 0.769 | 0.277 | 0.192 | 0.379 |
| 5.39 | 0.776 | 0.284 | 0.174 | 0.201 |

Hop 18 takes the ion from the site of atom 11 in cell [1 −1 0] to that of atom 9. At the highest image its neighbours are O at 2.30, Na at 2.35, Na at 2.35, Na at 2.60, O at 2.67, O at 2.67 Å.

| Path (Å) | x | y | z | Energy (eV) |
| --- | --- | --- | --- | --- |
| 0.00 | 1.410 | -0.104 | 0.313 | 0.064 |
| 0.70 | 1.267 | -0.031 | 0.308 | 0.264 |
| 1.42 | 1.100 | 0.058 | 0.298 | 0.681 |
| 2.15 | 0.940 | 0.144 | 0.283 | 1.121 |
| 2.89 | 0.828 | 0.211 | 0.261 | 1.350 |
| 3.49 | 0.789 | 0.241 | 0.239 | 1.170 |
| 4.10 | 0.776 | 0.259 | 0.216 | 0.785 |
| 4.73 | 0.776 | 0.270 | 0.192 | 0.382 |
| 5.37 | 0.783 | 0.276 | 0.174 | 0.199 |

Hop 19 takes the ion from the site of atom 15 in cell [0 1 −1] to that of atom 7. At the highest image its neighbours are O at 2.25, Na at 2.32, Na at 2.32, Na at 2.70, Na at 2.73, O at 2.78 Å.

| Path (Å) | x | y | z | Energy (eV) |
| --- | --- | --- | --- | --- |
| 0.00 | 0.531 | 1.030 | -0.106 | 0.095 |
| 0.63 | 0.523 | 1.022 | -0.086 | 0.292 |
| 1.28 | 0.508 | 1.007 | -0.062 | 0.726 |
| 1.93 | 0.482 | 0.982 | -0.037 | 1.168 |
| 2.61 | 0.438 | 0.938 | -0.013 | 1.401 |
| 3.24 | 0.373 | 0.872 | 0.004 | 1.188 |
| 3.89 | 0.296 | 0.796 | 0.017 | 0.748 |
| 4.54 | 0.217 | 0.717 | 0.027 | 0.294 |
| 5.22 | 0.151 | 0.650 | 0.035 | 0.082 |

Hop 20 takes the ion from the site of atom 16 in cell [−1 0 0] to that of atom 14. At the highest image its neighbours are O at 2.25, Na at 2.32, Na at 2.32, Na at 2.72, Na at 2.72, O at 2.79 Å.

| Path (Å) | x | y | z | Energy (eV) |
| --- | --- | --- | --- | --- |
| 0.00 | -0.154 | 0.348 | 0.966 | 0.064 |
| 0.63 | -0.144 | 0.355 | 0.947 | 0.261 |
| 1.27 | -0.129 | 0.369 | 0.923 | 0.693 |
| 1.92 | -0.105 | 0.394 | 0.898 | 1.142 |
| 2.59 | -0.061 | 0.437 | 0.874 | 1.377 |
| 3.23 | 0.004 | 0.502 | 0.857 | 1.185 |
| 3.88 | 0.082 | 0.580 | 0.843 | 0.755 |
| 4.55 | 0.162 | 0.660 | 0.833 | 0.303 |
| 5.22 | 0.228 | 0.725 | 0.826 | 0.095 |

Hop 21 takes the ion from the site of atom 15 in cell [−1 1 −1] to that of atom 7. At the highest image its neighbours are O at 2.25, Na at 2.32, Na at 2.32, Na at 2.70, Na at 2.74, O at 2.77 Å.

| Path (Å) | x | y | z | Energy (eV) |
| --- | --- | --- | --- | --- |
| 0.00 | -0.460 | 1.031 | -0.106 | 0.095 |
| 0.64 | -0.461 | 1.022 | -0.086 | 0.291 |
| 1.29 | -0.455 | 1.007 | -0.062 | 0.726 |
| 1.95 | -0.428 | 0.982 | -0.037 | 1.170 |
| 2.63 | -0.362 | 0.937 | -0.013 | 1.400 |
| 3.26 | -0.248 | 0.872 | 0.004 | 1.187 |
| 3.90 | -0.107 | 0.796 | 0.017 | 0.745 |
| 4.56 | 0.040 | 0.717 | 0.027 | 0.291 |
| 5.22 | 0.165 | 0.651 | 0.035 | 0.082 |

Hop 22 takes the ion from the site of atom 15 in cell [0 0 −1] to that of atom 7. At the highest image its neighbours are O at 2.25, Na at 2.32, Na at 2.32, Na at 2.72, Na at 2.72, O at 2.78 Å.

| Path (Å) | x | y | z | Energy (eV) |
| --- | --- | --- | --- | --- |
| 0.00 | 0.531 | 0.039 | -0.106 | 0.094 |
| 0.65 | 0.523 | 0.037 | -0.086 | 0.297 |
| 1.29 | 0.508 | 0.043 | -0.062 | 0.732 |
| 1.93 | 0.483 | 0.069 | -0.037 | 1.163 |
| 2.59 | 0.440 | 0.132 | -0.014 | 1.399 |
| 3.24 | 0.373 | 0.250 | 0.004 | 1.191 |
| 3.91 | 0.294 | 0.396 | 0.017 | 0.734 |
| 4.58 | 0.214 | 0.545 | 0.028 | 0.279 |
| 5.24 | 0.150 | 0.666 | 0.035 | 0.083 |

Hop 23 takes the ion from the site of atom 16 in cell [0 0 0] to that of atom 14. At the highest image its neighbours are O at 2.25, Na at 2.32, Na at 2.32, Na at 2.71, Na at 2.73, O at 2.78 Å.

| Path (Å) | x | y | z | Energy (eV) |
| --- | --- | --- | --- | --- |
| 0.00 | 0.839 | 0.347 | 0.966 | 0.064 |
| 0.65 | 0.839 | 0.356 | 0.946 | 0.265 |
| 1.31 | 0.833 | 0.372 | 0.922 | 0.717 |
| 1.96 | 0.806 | 0.397 | 0.897 | 1.160 |
| 2.61 | 0.741 | 0.440 | 0.874 | 1.378 |
| 3.27 | 0.623 | 0.508 | 0.856 | 1.167 |
| 3.93 | 0.480 | 0.585 | 0.843 | 0.731 |
| 4.57 | 0.336 | 0.662 | 0.833 | 0.294 |
| 5.23 | 0.213 | 0.726 | 0.826 | 0.095 |

Hop 24 takes the ion from the site of atom 16 in cell [−1 1 0] to that of atom 14. At the highest image its neighbours are O at 2.25, Na at 2.32, Na at 2.32, Na at 2.72, Na at 2.72, O at 2.78 Å.

| Path (Å) | x | y | z | Energy (eV) |
| --- | --- | --- | --- | --- |
| 0.00 | -0.152 | 1.338 | 0.966 | 0.065 |
| 0.64 | -0.144 | 1.340 | 0.947 | 0.258 |
| 1.29 | -0.129 | 1.334 | 0.923 | 0.694 |
| 1.94 | -0.104 | 1.308 | 0.898 | 1.144 |
| 2.61 | -0.061 | 1.243 | 0.874 | 1.376 |
| 3.26 | 0.006 | 1.128 | 0.857 | 1.179 |
| 3.92 | 0.084 | 0.983 | 0.843 | 0.742 |
| 4.59 | 0.164 | 0.834 | 0.833 | 0.291 |
| 5.26 | 0.228 | 0.711 | 0.826 | 0.095 |

Hop 25 takes the ion from the site of atom 10 in cell [0 0 0] to that of atom 8. At the highest image its neighbours are O at 2.25, Na at 2.32, Na at 2.32, Na at 2.72, Na at 2.73, O at 2.77 Å.

| Path (Å) | x | y | z | Energy (eV) |
| --- | --- | --- | --- | --- |
| 0.00 | 0.091 | 0.592 | 0.246 | 0.082 |
| 0.63 | 0.099 | 0.599 | 0.226 | 0.261 |
| 1.27 | 0.113 | 0.614 | 0.203 | 0.631 |
| 1.92 | 0.138 | 0.639 | 0.178 | 1.053 |
| 2.59 | 0.182 | 0.682 | 0.155 | 1.302 |
| 3.23 | 0.247 | 0.747 | 0.137 | 1.106 |
| 3.89 | 0.325 | 0.825 | 0.123 | 0.662 |
| 4.55 | 0.404 | 0.904 | 0.113 | 0.207 |
| 5.22 | 0.471 | 0.971 | 0.105 | 0.000 |

Hop 26 takes the ion from the site of atom 15 in cell [0 1 0] to that of atom 13. At the highest image its neighbours are O at 2.25, Na at 2.32, Na at 2.32, Na at 2.72, Na at 2.72, O at 2.78 Å.

| Path (Å) | x | y | z | Energy (eV) |
| --- | --- | --- | --- | --- |
| 0.00 | 0.530 | 1.040 | 0.895 | 0.000 |
| 0.67 | 0.596 | 0.916 | 0.887 | 0.209 |
| 1.34 | 0.675 | 0.767 | 0.877 | 0.661 |
| 1.99 | 0.752 | 0.626 | 0.863 | 1.100 |
| 2.62 | 0.817 | 0.513 | 0.846 | 1.301 |
| 3.30 | 0.861 | 0.448 | 0.822 | 1.055 |
| 3.96 | 0.887 | 0.421 | 0.797 | 0.626 |
| 4.60 | 0.901 | 0.415 | 0.773 | 0.255 |
| 5.23 | 0.910 | 0.417 | 0.754 | 0.083 |

Hop 27 takes the ion from the site of atom 10 in cell [1 0 0] to that of atom 8. At the highest image its neighbours are O at 2.25, Na at 2.32, Na at 2.32, Na at 2.72, Na at 2.73, O at 2.77 Å.

| Path (Å) | x | y | z | Energy (eV) |
| --- | --- | --- | --- | --- |
| 0.00 | 1.081 | 0.594 | 0.246 | 0.082 |
| 0.63 | 1.084 | 0.600 | 0.227 | 0.256 |
| 1.27 | 1.078 | 0.614 | 0.203 | 0.625 |
| 1.92 | 1.052 | 0.639 | 0.178 | 1.050 |
| 2.59 | 0.987 | 0.683 | 0.155 | 1.302 |
| 3.24 | 0.874 | 0.748 | 0.137 | 1.105 |
| 3.89 | 0.731 | 0.825 | 0.123 | 0.660 |
| 4.56 | 0.582 | 0.905 | 0.113 | 0.205 |
| 5.24 | 0.457 | 0.971 | 0.105 | 0.001 |

Hop 28 takes the ion from the site of atom 13 in cell [−1 0 0] to that of atom 13. At the highest image its neighbours are Na at 2.29, O at 2.35, Na at 2.42, O at 2.60, O at 2.65, Na at 2.66 Å.

| Path (Å) | x | y | z | Energy (eV) |
| --- | --- | --- | --- | --- |
| 0.00 | -0.084 | 0.402 | 0.756 | 0.000 |
| 0.68 | -0.013 | 0.465 | 0.748 | 0.197 |
| 1.35 | 0.078 | 0.538 | 0.740 | 0.617 |
| 2.02 | 0.185 | 0.598 | 0.731 | 1.014 |
| 2.70 | 0.315 | 0.624 | 0.724 | 1.192 |
| 3.38 | 0.464 | 0.603 | 0.730 | 1.042 |
| 4.07 | 0.626 | 0.543 | 0.739 | 0.647 |
| 4.75 | 0.785 | 0.469 | 0.748 | 0.214 |
| 5.45 | 0.917 | 0.401 | 0.756 | 0.000 |

Hop 29 takes the ion from the site of atom 7 in cell [−1 0 0] to that of atom 7. At the highest image its neighbours are O at 2.26, Na at 2.31, Na at 2.32, Na at 2.72, Na at 2.73, O at 2.76 Å.

| Path (Å) | x | y | z | Energy (eV) |
| --- | --- | --- | --- | --- |
| 0.00 | -0.844 | 0.649 | 0.036 | 0.095 |
| 0.64 | -0.776 | 0.709 | 0.030 | 0.293 |
| 1.30 | -0.684 | 0.778 | 0.022 | 0.752 |
| 1.97 | -0.573 | 0.838 | 0.016 | 1.234 |
| 2.64 | -0.436 | 0.865 | 0.013 | 1.468 |
| 3.28 | -0.281 | 0.839 | 0.016 | 1.236 |
| 3.93 | -0.121 | 0.782 | 0.022 | 0.768 |
| 4.59 | 0.035 | 0.711 | 0.029 | 0.304 |
| 5.27 | 0.160 | 0.648 | 0.036 | 0.095 |

Hop 30 takes the ion from the site of atom 8 in cell [−1 0 0] to that of atom 8. At the highest image its neighbours are O at 2.26, Na at 2.31, Na at 2.32, Na at 2.71, Na at 2.73, O at 2.74 Å.

| Path (Å) | x | y | z | Energy (eV) |
| --- | --- | --- | --- | --- |
| 0.00 | -0.539 | 0.974 | 0.104 | 0.082 |
| 0.65 | -0.420 | 0.915 | 0.110 | 0.274 |
| 1.29 | -0.268 | 0.846 | 0.117 | 0.722 |
| 1.95 | -0.107 | 0.788 | 0.124 | 1.195 |
| 2.62 | 0.053 | 0.760 | 0.127 | 1.439 |
| 3.27 | 0.186 | 0.784 | 0.124 | 1.237 |
| 3.93 | 0.299 | 0.841 | 0.118 | 0.770 |
| 4.60 | 0.393 | 0.912 | 0.111 | 0.297 |
| 5.28 | 0.464 | 0.975 | 0.104 | 0.082 |

A hop's forward barrier is its saddle less its start, and its backward one the saddle less its end. The last column is the furthest that any other atom ends from where it began, which is large when the hop rearranges its surroundings.

| Hop | Length (Å) | Start (eV) | Saddle (eV) | End (eV) | Forward (eV) | Back (eV) | Steps | Others move (Å) |
| --- | --- | --- | --- | --- | --- | --- | --- | --- |
| 1 | 2.75 | 0.001 | 0.292 | 0.201 | 0.292 | 0.091 | 46 | 0.35 |
| 2 | 2.75 | 0.000 | 0.293 | 0.200 | 0.293 | 0.093 | 44 | 0.35 |
| 3 | 2.75 | 0.000 | 0.294 | 0.200 | 0.294 | 0.094 | 39 | 0.34 |
| 4 | 2.75 | 0.082 | 0.316 | 0.094 | 0.234 | 0.221 | 39 | 0.31 |
| 5 | 2.75 | 0.083 | 0.315 | 0.095 | 0.232 | 0.220 | 44 | 0.30 |
| 6 | 2.75 | 0.082 | 0.314 | 0.095 | 0.232 | 0.219 | 55 | 0.30 |
| 7 | 2.76 | 0.000 | 0.249 | 0.064 | 0.248 | 0.184 | 50 | 0.31 |
| 8 | 2.76 | 0.064 | 0.249 | 0.001 | 0.185 | 0.248 | 48 | 0.31 |
| 9 | 2.76 | 0.064 | 0.247 | 0.000 | 0.183 | 0.247 | 57 | 0.32 |
| 10 | 2.76 | 0.095 | 0.332 | 0.095 | 0.238 | 0.237 | 51 | 0.30 |
| 11 | 2.76 | 0.095 | 0.332 | 0.095 | 0.237 | 0.237 | 48 | 0.31 |
| 12 | 2.76 | 0.083 | 0.300 | 0.064 | 0.217 | 0.236 | 45 | 0.32 |
| 13 | 2.76 | 0.082 | 0.300 | 0.065 | 0.218 | 0.236 | 38 | 0.32 |
| 14 | 2.76 | 0.095 | 0.331 | 0.094 | 0.236 | 0.236 | 59 | 0.30 |
| 15 | 2.76 | 0.064 | 0.298 | 0.083 | 0.233 | 0.215 | 58 | 0.32 |
| 16 | 3.87 | 0.064 | 1.349 | 0.201 | 1.285 | 1.149 | 74 | 0.46 |
| 17 | 3.87 | 0.065 | 1.351 | 0.201 | 1.286 | 1.150 | 65 | 0.46 |
| 18 | 3.87 | 0.064 | 1.350 | 0.199 | 1.286 | 1.151 | 65 | 0.47 |
| 19 | 3.88 | 0.095 | 1.401 | 0.082 | 1.305 | 1.318 | 62 | 0.41 |
| 20 | 3.88 | 0.064 | 1.377 | 0.095 | 1.313 | 1.282 | 59 | 0.41 |
| 21 | 3.88 | 0.095 | 1.400 | 0.082 | 1.305 | 1.319 | 47 | 0.41 |
| 22 | 3.88 | 0.094 | 1.399 | 0.083 | 1.305 | 1.317 | 45 | 0.41 |
| 23 | 3.88 | 0.064 | 1.378 | 0.095 | 1.314 | 1.283 | 36 | 0.41 |
| 24 | 3.88 | 0.065 | 1.376 | 0.095 | 1.311 | 1.281 | 58 | 0.41 |
| 25 | 3.89 | 0.082 | 1.302 | 0.000 | 1.220 | 1.302 | 58 | 0.42 |
| 26 | 3.89 | 0.000 | 1.301 | 0.083 | 1.301 | 1.219 | 61 | 0.41 |
| 27 | 3.89 | 0.082 | 1.302 | 0.001 | 1.220 | 1.301 | 59 | 0.41 |
| 28 | 3.91 | 0.000 | 1.192 | 0.000 | 1.191 | 1.191 | 31 | 0.43 |
| 29 | 3.91 | 0.095 | 1.468 | 0.095 | 1.374 | 1.373 | 63 | 0.42 |
| 30 | 3.91 | 0.082 | 1.439 | 0.082 | 1.357 | 1.357 | 58 | 0.42 |

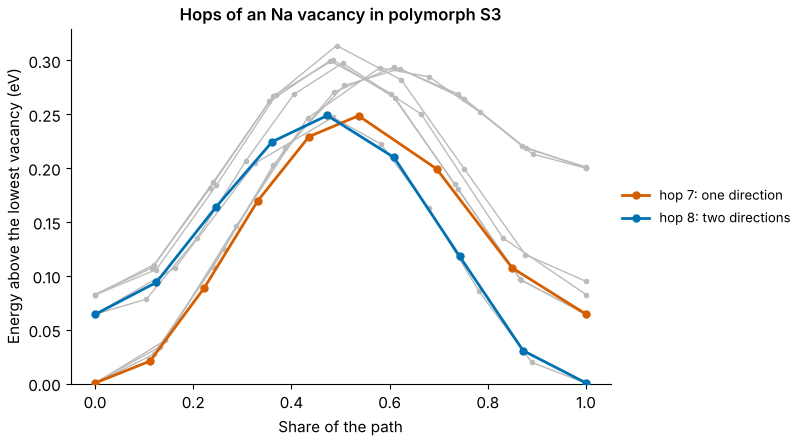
The energy along the ten lowest hops of an Na vacancy in polymorph S3, with a point for each image of the band. The coloured ones are those that first open a way across the crystal.

The ends also give a vacancy's energy on each kind of site. Where the lowest and highest differ, the vacancy can relax in more than one way.

| Atoms | Lowest end (eV) | Highest end (eV) |
| --- | --- | --- |
| 10 and 13 | 0.000 | 0.001 |
| 9 and 14 | 0.064 | 0.065 |
| 8 and 15 | 0.082 | 0.083 |
| 7 and 16 | 0.094 | 0.095 |
| 11 and 12 | 0.199 | 0.201 |

An easy hop may only rattle a vacancy between two sites. So the hops and their copies under the symmetry were added in order of their saddles, until they joined a site to its own image in another cell. That saddle, measured from the lowest vacancy, is the barrier to crossing the crystal.

| Crosses | Barrier (eV) | Set by hop |
| --- | --- | --- |
| along [1 0 0] | 0.249 | 7 |
| within the (0 0 1) planes | 0.249 | 8 |

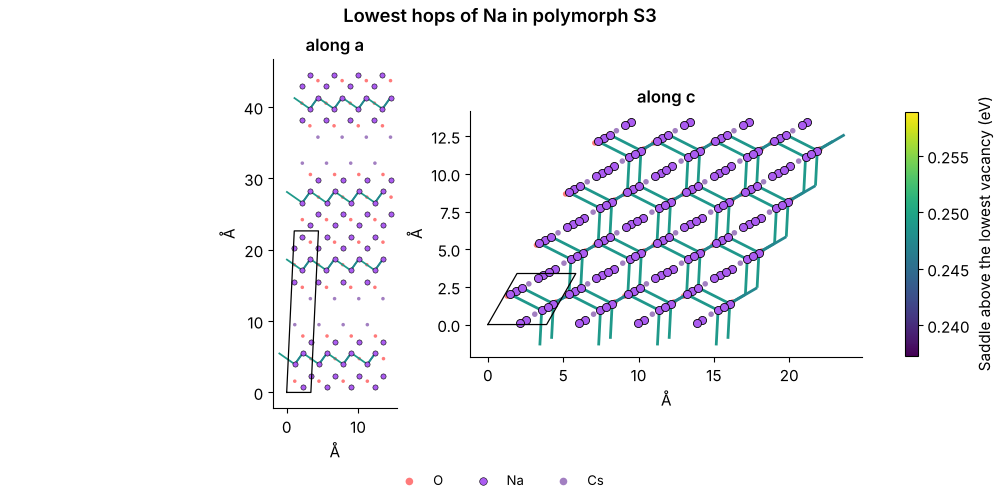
The Na sites of polymorph S3 (outlined) and the hops between them whose saddles lie at most 0.25 eV above the lowest vacancy, drawn as straight lines and coloured by that height. They cross the crystal within the (0 0 1) planes. The black outline is the smallest cell (a, b, c = 3.91, 3.91, 22.74 Å; α, β, γ = 85°, 85°, 60°), whose axes needn't be the conventional cell's. Hops that overlap in projection may lie at different depths.

A vacancy's strain and charge reach its images, so the limiting hops were found again in 6×6×1 cells (648 sites, 20.3 Å wide). The largest of the changes in a hop's forward barrier, its backward barrier and its saddle's height above the band's lowest point is taken as the error, or 0.01 eV if it's less.

| Hop | The band's energies in the larger box (eV) | Forward and back there (eV) | In the first box (eV) |
| --- | --- | --- | --- |
| 7 | 0.000, 0.028, 0.119, 0.208, 0.238, 0.198, 0.128, 0.061, 0.039 | 0.238, 0.200 | 0.248, 0.184 |
| 8 | 0.000, 0.054, 0.155, 0.201, 0.173, 0.114, 0.040, -0.021, -0.039 | 0.201, 0.240 | 0.185, 0.248 |

An Na vacancy crosses the crystal along [1 0 0] over 0.25 ± 0.02 eV and within the (0 0 1) planes over 0.25 ± 0.02 eV. The error is the change in the limiting hop's own barrier in a larger box,
  though a way in more directions may need an earlier row's hop too, and share its error. It leaves out any change in that hop's height above the lowest vacancy, and the potential's own error. No chain of the hops tried crosses it in the third direction.

With no vacancies put in, the molecular dynamics of the perfect crystal resolved a D for Na at 1025 K. At 1025 K it was 8.2 × 10⁻⁷ cm²/s, with 28 of 160 atoms beyond 2 Å and 2 beyond 6 Å. Of the other atoms 0% went beyond 2 Å.

### A check in DFT

Hop 7, which sets a crossing, was found again in 2×2×1 cells (71 atoms, 6.8 Å wide). VASP then gave the energies of its lower end and its saddle in r²SCAN+rVV10, at 600 eV on a 3×3×1 mesh, with the same charge and without relaxing again. The forces that DFT finds there show how far the geometries are from its own.

| Point | Energy (eV) | Gap (eV) | Largest force (eV/Å) | Root mean square (eV/Å) | On the ion (eV/Å) |
| --- | --- | --- | --- | --- | --- |
| Lower end | -570.0705 | 1.28 | 0.174 | 0.062 | 0.033 |
| Saddle | -569.7706 | 1.33 | 0.158 | 0.058 | 0.034 |

In the potential, that box's band has energies of 0.000, 0.000, 0.044, 0.132, 0.217, 0.257, 0.206, 0.094, 0.047 eV, so its barrier is 0.257 − (0.000) = 0.257 eV. DFT's is -569.7706 − (-570.0705) = 0.300 eV.

For one limiting hop in a box of 71 atoms, r²SCAN+rVV10 gives 0.30 eV at the potential's geometries, where the potential gives 0.26. This is the hop's own barrier, from its lower end, which in the first box was 0.25 eV.

### Hops of an O vacancy

Taking out one O ion leaves a cell of charge +2, by the nominal charges, and that was given to the potential. The box was 4×4×1 cells, with 288 sites and a width of 13.5 Å. All energies are differences at one charge. In P-1 the cell's 6 O sites are of 3 kinds, with 27 distinct hops of up to 6.5 Å. The shortest, and any others needed to join the sites, were calculated, 20 in all. A longer hop, or a way through another element's sites, can be easier, so the barriers below are upper bounds in that respect.

For each hop both ends were relaxed, and a band of seven images between them was relaxed with its highest image climbing to the saddle, until no nudged force was over 0.03 eV/Å. Each band follows, with the moving ion's fractional coordinates. Energies are measured from the lowest point of all the bands, which is the vacancy's lowest form and can lie between two sites. A band can settle on a ridge or fail to converge, so those that failed, and those within 0.25 eV of the highest crossing, were tried twice more from other starts. The lowest is kept.

Hop 1 takes the ion from the site of atom 4 in cell [1 0 −1] to that of atom 2. At the highest image its neighbours are Na at 2.11, Na at 2.11, Na at 2.47, Na at 2.47, Na at 2.48, Na at 2.48 Å.

| Path (Å) | x | y | z | Energy (eV) |
| --- | --- | --- | --- | --- |
| 0.00 | 1.187 | 0.686 | -0.069 | 0.529 |
| 0.75 | 1.175 | 0.655 | -0.061 | 0.631 |
| 1.51 | 1.176 | 0.554 | -0.043 | 1.289 |
| 2.28 | 1.208 | 0.411 | -0.022 | 2.057 |
| 3.05 | 1.230 | 0.270 | 0.000 | 2.215 |
| 3.84 | 1.087 | 0.293 | 0.023 | 2.048 |
| 4.62 | 0.943 | 0.325 | 0.043 | 1.262 |
| 5.38 | 0.842 | 0.325 | 0.062 | 0.616 |
| 6.14 | 0.813 | 0.314 | 0.069 | 0.529 |

Hop 2 takes the ion from the site of atom 3 in cell [0 −1 0] to that of atom 2. At the highest image its neighbours are Na at 2.11, Na at 2.12, Na at 2.45, Na at 2.47, Na at 2.47, Na at 2.48 Å.

| Path (Å) | x | y | z | Energy (eV) |
| --- | --- | --- | --- | --- |
| 0.00 | 0.434 | -0.063 | 0.208 | 0.526 |
| 0.72 | 0.485 | -0.050 | 0.197 | 0.718 |
| 1.44 | 0.598 | -0.063 | 0.179 | 1.447 |
| 2.16 | 0.735 | -0.097 | 0.160 | 2.092 |
| 2.86 | 0.863 | -0.118 | 0.140 | 2.179 |
| 3.58 | 0.842 | 0.013 | 0.120 | 2.077 |
| 4.30 | 0.808 | 0.150 | 0.100 | 1.408 |
| 5.02 | 0.796 | 0.260 | 0.082 | 0.680 |
| 5.73 | 0.808 | 0.308 | 0.071 | 0.475 |

Hop 3 takes the ion from the site of atom 4 in cell [0 0 −1] to that of atom 2. At the highest image its neighbours are Na at 2.10, Na at 2.11, Na at 2.37, Na at 2.37, Na at 2.69, Na at 2.69 Å.

| Path (Å) | x | y | z | Energy (eV) |
| --- | --- | --- | --- | --- |
| 0.00 | 0.193 | 0.686 | -0.069 | 0.530 |
| 1.05 | 0.271 | 0.670 | -0.052 | 0.900 |
| 2.10 | 0.394 | 0.696 | -0.024 | 1.989 |
| 3.14 | 0.536 | 0.693 | 0.008 | 2.214 |
| 3.72 | 0.606 | 0.583 | 0.024 | 2.014 |
| 4.30 | 0.673 | 0.472 | 0.039 | 1.440 |
| 4.88 | 0.739 | 0.378 | 0.054 | 0.829 |
| 5.47 | 0.792 | 0.324 | 0.066 | 0.547 |
| 6.08 | 0.807 | 0.314 | 0.069 | 0.527 |

Hop 4 takes the ion from the site of atom 3 in cell [1 −1 0] to that of atom 2. At the highest image its neighbours are Na at 2.11, Na at 2.11, Na at 2.37, Na at 2.38, Na at 2.69, Na at 2.70 Å.

| Path (Å) | x | y | z | Energy (eV) |
| --- | --- | --- | --- | --- |
| 0.00 | 1.430 | -0.064 | 0.208 | 0.526 |
| 0.58 | 1.406 | -0.048 | 0.205 | 0.561 |
| 1.16 | 1.348 | 0.015 | 0.193 | 0.874 |
| 1.73 | 1.284 | 0.109 | 0.179 | 1.491 |
| 2.28 | 1.220 | 0.215 | 0.164 | 2.011 |
| 2.83 | 1.152 | 0.319 | 0.148 | 2.177 |
| 3.86 | 1.012 | 0.323 | 0.117 | 1.969 |
| 4.90 | 0.891 | 0.294 | 0.089 | 0.887 |
| 5.94 | 0.814 | 0.309 | 0.071 | 0.475 |

Hop 5 takes the ion from the site of atom 3 in cell [0 0 0] to that of atom 2. At the highest image its neighbours are Na at 2.12, Na at 2.12, Na at 2.45, Na at 2.46, Na at 2.46, Na at 2.48 Å.

| Path (Å) | x | y | z | Energy (eV) |
| --- | --- | --- | --- | --- |
| 0.00 | 0.434 | 0.932 | 0.208 | 0.530 |
| 0.65 | 0.443 | 0.906 | 0.204 | 0.562 |
| 1.27 | 0.451 | 0.844 | 0.192 | 0.915 |
| 1.89 | 0.430 | 0.773 | 0.176 | 1.599 |
| 2.52 | 0.401 | 0.698 | 0.159 | 2.103 |
| 3.16 | 0.384 | 0.618 | 0.140 | 2.165 |
| 4.13 | 0.566 | 0.496 | 0.113 | 1.878 |
| 5.12 | 0.736 | 0.383 | 0.087 | 0.827 |
| 6.12 | 0.808 | 0.316 | 0.071 | 0.476 |

Hop 6 takes the ion from the site of atom 4 in cell [1 −1 −1] to that of atom 2. At the highest image its neighbours are Na at 2.11, Na at 2.11, Na at 2.45, Na at 2.46, Na at 2.48, Na at 2.49 Å.

| Path (Å) | x | y | z | Energy (eV) |
| --- | --- | --- | --- | --- |
| 0.00 | 1.187 | -0.309 | -0.069 | 0.526 |
| 0.76 | 1.154 | -0.272 | -0.061 | 0.627 |
| 1.52 | 1.050 | -0.189 | -0.043 | 1.293 |
| 2.30 | 0.904 | -0.098 | -0.022 | 2.061 |
| 3.08 | 0.763 | 0.003 | 0.001 | 2.205 |
| 3.84 | 0.788 | 0.099 | 0.022 | 2.047 |
| 4.60 | 0.822 | 0.187 | 0.043 | 1.291 |
| 5.36 | 0.825 | 0.270 | 0.061 | 0.628 |
| 6.13 | 0.814 | 0.308 | 0.069 | 0.526 |

Hop 7 takes the ion from the site of atom 6 in cell [0 0 0] to that of atom 5. At the highest image its neighbours are Na at 2.13, Na at 2.15, Na at 2.53, Na at 2.65, Na at 2.72, Cs at 2.78 Å.

| Path (Å) | x | y | z | Energy (eV) |
| --- | --- | --- | --- | --- |
| 0.00 | 0.568 | 0.067 | 0.790 | 0.000 |
| 0.79 | 0.573 | 0.107 | 0.778 | 0.220 |
| 1.58 | 0.562 | 0.215 | 0.758 | 0.959 |
| 2.38 | 0.533 | 0.355 | 0.735 | 1.596 |
| 3.20 | 0.549 | 0.469 | 0.711 | 1.759 |
| 3.88 | 0.671 | 0.440 | 0.692 | 1.573 |
| 4.57 | 0.793 | 0.421 | 0.675 | 1.043 |
| 5.27 | 0.891 | 0.423 | 0.662 | 0.595 |
| 5.96 | 0.942 | 0.439 | 0.652 | 0.476 |

Hop 8 takes the ion from the site of atom 6 in cell [0 1 0] to that of atom 5. At the highest image its neighbours are Na at 2.10, Na at 2.13, Cs at 2.91, Cs at 3.03, Na at 3.10, Na at 3.24 Å.

| Path (Å) | x | y | z | Energy (eV) |
| --- | --- | --- | --- | --- |
| 0.00 | 0.570 | 1.063 | 0.789 | 0.000 |
| 0.76 | 0.585 | 1.045 | 0.780 | 0.169 |
| 1.51 | 0.632 | 0.984 | 0.761 | 0.740 |
| 2.27 | 0.700 | 0.904 | 0.737 | 1.492 |
| 3.03 | 0.756 | 0.816 | 0.710 | 1.832 |
| 3.75 | 0.804 | 0.719 | 0.691 | 1.601 |
| 4.48 | 0.858 | 0.612 | 0.675 | 1.067 |
| 5.20 | 0.908 | 0.514 | 0.662 | 0.598 |
| 5.92 | 0.941 | 0.451 | 0.652 | 0.474 |

Hop 9 takes the ion from the site of atom 6 in cell [1 0 0] to that of atom 5. At the highest image its neighbours are Na at 2.11, Na at 2.13, Cs at 2.88, Na at 3.04, Cs at 3.08, Na at 3.17 Å.

| Path (Å) | x | y | z | Energy (eV) |
| --- | --- | --- | --- | --- |
| 0.00 | 1.567 | 0.067 | 0.790 | 0.000 |
| 0.78 | 1.547 | 0.085 | 0.780 | 0.180 |
| 1.54 | 1.481 | 0.142 | 0.761 | 0.770 |
| 2.29 | 1.401 | 0.222 | 0.737 | 1.501 |
| 3.04 | 1.315 | 0.275 | 0.710 | 1.832 |
| 3.77 | 1.216 | 0.317 | 0.691 | 1.590 |
| 4.50 | 1.109 | 0.365 | 0.675 | 1.048 |
| 5.23 | 1.012 | 0.409 | 0.662 | 0.588 |
| 5.95 | 0.954 | 0.439 | 0.652 | 0.476 |

Hop 10 takes the ion from the site of atom 1 in cell [−1 0 0] to that of atom 1. At the highest image its neighbours are Na at 2.16, Cs at 2.44, Cs at 2.76, Cs at 2.79, O at 3.36, Na at 3.96 Å. The tries that converged had saddles at 0.963, 0.961 and 0.963 eV.

| Path (Å) | x | y | z | Energy (eV) |
| --- | --- | --- | --- | --- |
| 0.00 | -0.929 | 0.551 | 0.351 | 0.000 |
| 0.69 | -0.844 | 0.540 | 0.360 | 0.147 |
| 1.37 | -0.758 | 0.566 | 0.374 | 0.515 |
| 2.06 | -0.657 | 0.618 | 0.386 | 0.868 |
| 2.75 | -0.530 | 0.653 | 0.393 | 0.961 |
| 3.46 | -0.356 | 0.621 | 0.386 | 0.889 |
| 4.18 | -0.183 | 0.565 | 0.375 | 0.540 |
| 4.90 | -0.050 | 0.539 | 0.360 | 0.155 |
| 5.62 | 0.040 | 0.551 | 0.351 | 0.000 |

Hop 11 takes the ion from the site of atom 2 in cell [−1 0 0] to that of atom 2. At the highest image its neighbours are Na at 2.11, Na at 2.12, Na at 2.45, Na at 2.45, Na at 2.49, Na at 2.49 Å.

| Path (Å) | x | y | z | Energy (eV) |
| --- | --- | --- | --- | --- |
| 0.00 | -0.186 | 0.312 | 0.070 | 0.526 |
| 0.60 | -0.139 | 0.315 | 0.071 | 0.622 |
| 1.18 | -0.053 | 0.335 | 0.075 | 1.073 |
| 1.76 | 0.028 | 0.373 | 0.084 | 1.755 |
| 2.35 | 0.113 | 0.417 | 0.094 | 2.272 |
| 2.96 | 0.212 | 0.456 | 0.103 | 2.359 |
| 3.93 | 0.449 | 0.391 | 0.088 | 2.052 |
| 4.91 | 0.668 | 0.331 | 0.074 | 0.949 |
| 5.88 | 0.807 | 0.312 | 0.070 | 0.528 |

Hop 12 takes the ion from the site of atom 3 in cell [−1 0 0] to that of atom 3. At the highest image its neighbours are Na at 2.12, Na at 2.13, Na at 2.41, Na at 2.47, Na at 2.54, Na at 2.64 Å.

| Path (Å) | x | y | z | Energy (eV) |
| --- | --- | --- | --- | --- |
| 0.00 | -0.566 | 0.935 | 0.209 | 0.476 |
| 0.71 | -0.478 | 0.916 | 0.209 | 0.672 |
| 1.42 | -0.334 | 0.879 | 0.204 | 1.320 |
| 2.11 | -0.172 | 0.828 | 0.193 | 2.007 |
| 2.81 | -0.007 | 0.781 | 0.182 | 2.200 |
| 3.57 | 0.131 | 0.820 | 0.192 | 2.090 |
| 4.32 | 0.244 | 0.874 | 0.203 | 1.413 |
| 5.07 | 0.354 | 0.914 | 0.209 | 0.699 |
| 5.83 | 0.429 | 0.935 | 0.209 | 0.476 |

Hop 13 takes the ion from the site of atom 1 in cell [0 −1 0] to that of atom 1. At the highest image its neighbours are Na at 2.16, Cs at 2.44, Cs at 2.77, Cs at 2.78, O at 3.36, Na at 3.99 Å. The tries that converged had saddles at 0.963, 0.963 and 0.964 eV.

| Path (Å) | x | y | z | Energy (eV) |
| --- | --- | --- | --- | --- |
| 0.00 | 0.047 | -0.425 | 0.351 | 0.000 |
| 0.70 | 0.035 | -0.338 | 0.360 | 0.151 |
| 1.40 | 0.060 | -0.250 | 0.374 | 0.526 |
| 2.10 | 0.114 | -0.148 | 0.386 | 0.879 |
| 2.80 | 0.148 | -0.016 | 0.393 | 0.963 |
| 3.52 | 0.112 | 0.161 | 0.386 | 0.877 |
| 4.23 | 0.057 | 0.330 | 0.374 | 0.519 |
| 4.95 | 0.034 | 0.458 | 0.359 | 0.144 |
| 5.66 | 0.048 | 0.542 | 0.351 | 0.000 |

Hop 14 takes the ion from the site of atom 4 in cell [0 −1 0] to that of atom 4. At the highest image its neighbours are Na at 2.10, Na at 2.11, Na at 2.38, Na at 2.39, Na at 2.60, Na at 2.61 Å.

| Path (Å) | x | y | z | Energy (eV) |
| --- | --- | --- | --- | --- |
| 0.00 | 0.189 | -0.309 | 0.930 | 0.526 |
| 1.00 | 0.169 | -0.161 | 0.925 | 0.989 |
| 2.01 | 0.106 | 0.067 | 0.911 | 2.117 |
| 3.02 | 0.049 | 0.316 | 0.898 | 2.363 |
| 3.59 | 0.090 | 0.403 | 0.907 | 2.214 |
| 4.15 | 0.131 | 0.483 | 0.917 | 1.673 |
| 4.71 | 0.167 | 0.563 | 0.925 | 1.011 |
| 5.28 | 0.186 | 0.645 | 0.929 | 0.599 |
| 5.84 | 0.189 | 0.685 | 0.930 | 0.526 |

Hop 15 takes the ion from the site of atom 3 in cell [0 −1 0] to that of atom 3. At the highest image its neighbours are Na at 2.12, Na at 2.13, Na at 2.42, Na at 2.49, Na at 2.51, Na at 2.62 Å.

| Path (Å) | x | y | z | Energy (eV) |
| --- | --- | --- | --- | --- |
| 0.00 | 0.432 | -0.063 | 0.209 | 0.476 |
| 0.72 | 0.413 | 0.023 | 0.209 | 0.678 |
| 1.44 | 0.376 | 0.170 | 0.205 | 1.330 |
| 2.15 | 0.324 | 0.336 | 0.194 | 2.023 |
| 2.87 | 0.277 | 0.508 | 0.183 | 2.202 |
| 3.63 | 0.320 | 0.641 | 0.193 | 2.067 |
| 4.39 | 0.373 | 0.754 | 0.204 | 1.368 |
| 5.13 | 0.412 | 0.863 | 0.209 | 0.682 |
| 5.88 | 0.433 | 0.932 | 0.209 | 0.475 |

Hop 16 takes the ion from the site of atom 1 in cell [−1 1 0] to that of atom 1. At the highest image its neighbours are Na at 2.16, Cs at 2.44, Cs at 2.76, Cs at 2.79, O at 3.36, Na at 3.97 Å. The tries that converged had saddles at 0.966, 0.968 and 0.966 eV.

| Path (Å) | x | y | z | Energy (eV) |
| --- | --- | --- | --- | --- |
| 0.00 | -0.928 | 1.543 | 0.351 | 0.000 |
| 0.69 | -0.845 | 1.460 | 0.361 | 0.148 |
| 1.39 | -0.756 | 1.334 | 0.375 | 0.515 |
| 2.08 | -0.655 | 1.170 | 0.386 | 0.871 |
| 2.78 | -0.525 | 0.997 | 0.393 | 0.966 |
| 3.50 | -0.353 | 0.861 | 0.387 | 0.894 |
| 4.22 | -0.179 | 0.753 | 0.376 | 0.547 |
| 4.94 | -0.047 | 0.662 | 0.361 | 0.158 |
| 5.66 | 0.041 | 0.574 | 0.351 | 0.000 |

Hop 17 takes the ion from the site of atom 2 in cell [−1 1 0] to that of atom 2. At the highest image its neighbours are Na at 2.11, Na at 2.11, Na at 2.44, Na at 2.44, Na at 2.51, Na at 2.51 Å.

| Path (Å) | x | y | z | Energy (eV) |
| --- | --- | --- | --- | --- |
| 0.00 | -0.185 | 1.307 | 0.070 | 0.526 |
| 0.71 | -0.097 | 1.234 | 0.068 | 0.734 |
| 1.42 | 0.052 | 1.129 | 0.059 | 1.479 |
| 2.13 | 0.217 | 1.027 | 0.048 | 2.209 |
| 2.83 | 0.387 | 0.914 | 0.037 | 2.361 |
| 3.57 | 0.514 | 0.734 | 0.047 | 2.253 |
| 4.30 | 0.621 | 0.562 | 0.059 | 1.532 |
| 5.03 | 0.730 | 0.407 | 0.067 | 0.752 |
| 5.76 | 0.807 | 0.315 | 0.070 | 0.528 |

Hop 18 takes the ion from the site of atom 3 in cell [−1 1 0] to that of atom 3. At the highest image its neighbours are Na at 2.11, Na at 2.12, Na at 2.42, Na at 2.44, Na at 2.49, Na at 2.53 Å.

| Path (Å) | x | y | z | Energy (eV) |
| --- | --- | --- | --- | --- |
| 0.00 | -0.566 | 1.932 | 0.209 | 0.476 |
| 0.73 | -0.487 | 1.848 | 0.213 | 0.685 |
| 1.47 | -0.374 | 1.699 | 0.221 | 1.392 |
| 2.21 | -0.264 | 1.528 | 0.233 | 2.077 |
| 2.95 | -0.141 | 1.349 | 0.244 | 2.199 |
| 3.68 | 0.035 | 1.232 | 0.233 | 2.055 |
| 4.41 | 0.203 | 1.124 | 0.221 | 1.363 |
| 5.15 | 0.350 | 1.011 | 0.213 | 0.670 |
| 5.88 | 0.431 | 0.936 | 0.209 | 0.476 |

Hop 19 takes the ion from the site of atom 4 in cell [0 1 −1] to that of atom 2. At the highest image its neighbours are Na at 2.15, Na at 2.16, Na at 2.16, Na at 2.16, Na at 2.69, Na at 2.78 Å.

| Path (Å) | x | y | z | Energy (eV) |
| --- | --- | --- | --- | --- |
| 0.00 | 0.185 | 1.698 | -0.071 | 0.527 |
| 0.83 | 0.250 | 1.553 | -0.056 | 1.283 |
| 1.68 | 0.333 | 1.369 | -0.037 | 2.849 |
| 2.53 | 0.420 | 1.175 | -0.017 | 3.422 |
| 3.39 | 0.502 | 0.996 | 0.000 | 3.314 |
| 4.27 | 0.585 | 0.811 | 0.018 | 3.424 |
| 5.09 | 0.669 | 0.625 | 0.038 | 2.805 |
| 5.91 | 0.750 | 0.446 | 0.056 | 1.267 |
| 6.74 | 0.815 | 0.302 | 0.071 | 0.526 |

Hop 20 takes the ion from the site of atom 3 in cell [1 −2 0] to that of atom 2. At the highest image its neighbours are Na at 2.15, Na at 2.16, Na at 2.16, Na at 2.16, Na at 2.68, Na at 2.81 Å.

| Path (Å) | x | y | z | Energy (eV) |
| --- | --- | --- | --- | --- |
| 0.00 | 1.437 | -1.076 | 0.210 | 0.526 |
| 0.85 | 1.370 | -0.930 | 0.197 | 1.245 |
| 1.71 | 1.285 | -0.742 | 0.178 | 2.830 |
| 2.59 | 1.197 | -0.545 | 0.157 | 3.385 |
| 3.46 | 1.116 | -0.367 | 0.139 | 3.289 |
| 4.34 | 1.032 | -0.181 | 0.121 | 3.392 |
| 5.17 | 0.947 | 0.009 | 0.101 | 2.707 |
| 6.00 | 0.866 | 0.189 | 0.083 | 1.152 |
| 6.82 | 0.807 | 0.320 | 0.069 | 0.475 |

A hop's forward barrier is its saddle less its start, and its backward one the saddle less its end. The last column is the furthest that any other atom ends from where it began, which is large when the hop rearranges its surroundings.

| Hop | Length (Å) | Start (eV) | Saddle (eV) | End (eV) | Forward (eV) | Back (eV) | Steps | Others move (Å) |
| --- | --- | --- | --- | --- | --- | --- | --- | --- |
| 1 | 3.88 | 0.529 | 2.215 | 0.529 | 1.686 | 1.686 | 93 | 0.62 |
| 2 | 3.88 | 0.526 | 2.179 | 0.475 | 1.653 | 1.704 | 46 | 0.61 |
| 3 | 3.88 | 0.530 | 2.214 | 0.527 | 1.684 | 1.687 | 252 | 0.62 |
| 4 | 3.88 | 0.526 | 2.177 | 0.475 | 1.652 | 1.702 | 334 | 0.62 |
| 5 | 3.88 | 0.530 | 2.165 | 0.476 | 1.636 | 1.690 | 179 | 0.62 |
| 6 | 3.88 | 0.526 | 2.205 | 0.526 | 1.680 | 1.679 | 98 | 0.62 |
| 7 | 3.90 | 0.000 | 1.759 | 0.476 | 1.759 | 1.284 | 67 | 0.66 |
| 8 | 3.90 | 0.000 | 1.832 | 0.474 | 1.832 | 1.358 | 46 | 0.65 |
| 9 | 3.90 | 0.000 | 1.832 | 0.476 | 1.831 | 1.356 | 52 | 0.67 |
| 10 | 3.91 | 0.000 | 0.961 | 0.000 | 0.961 | 0.961 | 61 | 0.89 |
| 11 | 3.91 | 0.526 | 2.359 | 0.528 | 1.833 | 1.831 | 110 | 0.62 |
| 12 | 3.91 | 0.476 | 2.200 | 0.476 | 1.725 | 1.725 | 64 | 0.69 |
| 13 | 3.91 | 0.000 | 0.963 | 0.000 | 0.962 | 0.962 | 88 | 0.89 |
| 14 | 3.91 | 0.526 | 2.363 | 0.526 | 1.837 | 1.836 | 158 | 0.62 |
| 15 | 3.91 | 0.476 | 2.202 | 0.475 | 1.726 | 1.727 | 62 | 0.70 |
| 16 | 3.92 | 0.000 | 0.966 | 0.000 | 0.966 | 0.966 | 65 | 0.90 |
| 17 | 3.92 | 0.526 | 2.361 | 0.528 | 1.835 | 1.833 | 58 | 0.62 |
| 18 | 3.92 | 0.476 | 2.199 | 0.476 | 1.724 | 1.724 | 84 | 0.70 |
| 19 | 5.51 | 0.527 | 3.424 | 0.526 | 2.898 | 2.898 | 48 | 0.46 |
| 20 | 5.51 | 0.526 | 3.392 | 0.475 | 2.867 | 2.917 | 87 | 0.51 |

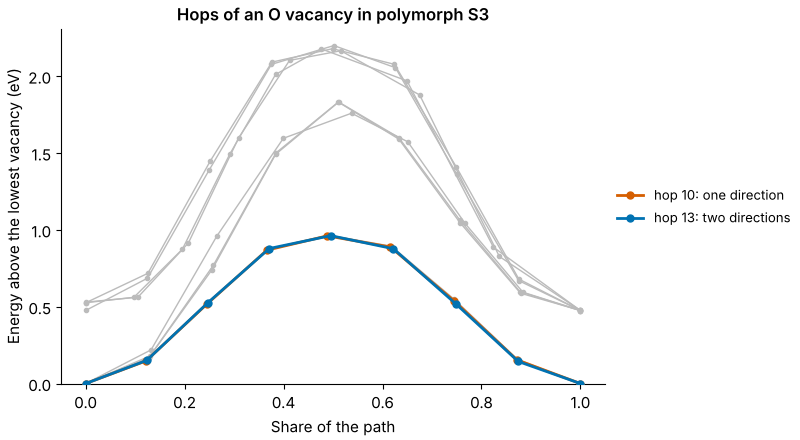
The energy along the ten lowest hops of an O vacancy in polymorph S3, with a point for each image of the band. The coloured ones are those that first open a way across the crystal.

The ends also give a vacancy's energy on each kind of site. Where the lowest and highest differ, the vacancy can relax in more than one way.

| Atoms | Lowest end (eV) | Highest end (eV) |
| --- | --- | --- |
| 1 and 5 | 0.000 | 0.000 |
| 3 and 6 | 0.474 | 0.476 |
| 2 and 4 | 0.526 | 0.530 |

An easy hop may only rattle a vacancy between two sites. So the hops and their copies under the symmetry were added in order of their saddles, until they joined a site to its own image in another cell. That saddle, measured from the lowest vacancy, is the barrier to crossing the crystal.

| Crosses | Barrier (eV) | Set by hop |
| --- | --- | --- |
| along [1 0 0] | 0.961 | 10 |
| within the (0 0 1) planes | 0.963 | 13 |

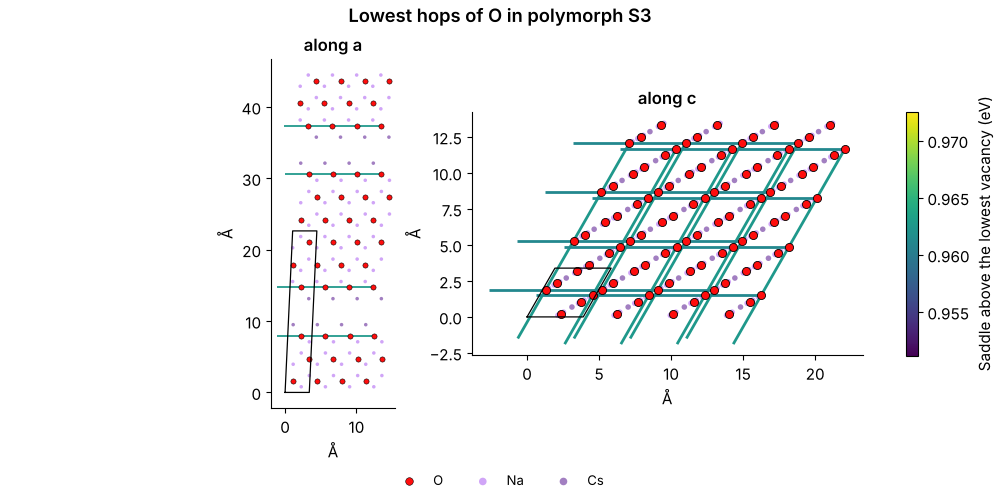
The O sites of polymorph S3 (outlined) and the hops between them whose saddles lie at most 0.96 eV above the lowest vacancy, drawn as straight lines and coloured by that height. They cross the crystal within the (0 0 1) planes. The black outline is the smallest cell (a, b, c = 3.91, 3.91, 22.74 Å; α, β, γ = 85°, 85°, 60°), whose axes needn't be the conventional cell's. Hops that overlap in projection may lie at different depths.

A vacancy's strain and charge reach its images, so the limiting hops were found again in 6×6×1 cells (648 sites, 20.3 Å wide). The largest of the changes in a hop's forward barrier, its backward barrier and its saddle's height above the band's lowest point is taken as the error, or 0.01 eV if it's less.

| Hop | The band's energies in the larger box (eV) | Forward and back there (eV) | In the first box (eV) |
| --- | --- | --- | --- |
| 10 | 0.000, 0.122, 0.476, 0.835, 0.939, 0.883, 0.545, 0.146, 0.000 | 0.939, 0.939 | 0.961, 0.961 |
| 13 | 0.000, 0.129, 0.494, 0.857, 0.944, 0.864, 0.503, 0.131, 0.000 | 0.944, 0.944 | 0.962, 0.962 |

An O vacancy crosses the crystal along [1 0 0] over 0.96 ± 0.02 eV and within the (0 0 1) planes over 0.96 ± 0.02 eV. The error is the change in the limiting hop's own barrier in a larger box,
  though a way in more directions may need an earlier row's hop too, and share its error. It leaves out any change in that hop's height above the lowest vacancy, and the potential's own error. No chain of the hops tried crosses it in the third direction.

With no vacancies put in, no diffusion of O through the framework was resolved in 40 ps at up to 1025 K.

### Diffusion of Na with vacancies

A perfect crystal this small has no vacancies, so 3 of its 160 Na ions were taken out, the first at random and the rest far from it, and the cell was given a charge of -3. That stands for a doped sample whose dopants don't trap the vacancies. Each run had the lattice of the perfect crystal at its temperature, settled for 10 ps and was followed for 120 ps. D is a sixth of the slope of the mean squared displacement, between a tenth and four tenths of the run, with an error from resampling the ions. A hop is a move of over 1.8 Å in 2 ps. A run counts if under a tenth of the other atoms ended over 2 Å from where they began, and either D is over three times its error with ten ions beyond 2 Å, or over twice its error with five beyond 6 Å.

| Time (ps) | 340 K (Å²) | 510 K (Å²) | 680 K (Å²) | 850 K (Å²) | 1020 K (Å²) |
| --- | --- | --- | --- | --- | --- |
| 0.1 | 0.120 | 0.187 | 0.260 | 0.346 | 0.433 |
| 0.2 | 0.117 | 0.193 | 0.290 | 0.422 | 0.573 |
| 0.3 | 0.091 | 0.156 | 0.248 | 0.389 | 0.573 |
| 0.6 | 0.101 | 0.172 | 0.267 | 0.406 | 0.593 |
| 1.1 | 0.102 | 0.178 | 0.282 | 0.442 | 0.676 |
| 2.0 | 0.104 | 0.179 | 0.307 | 0.508 | 0.815 |
| 3.6 | 0.107 | 0.193 | 0.351 | 0.625 | 1.066 |
| 6.6 | 0.107 | 0.215 | 0.432 | 0.840 | 1.549 |
| 12.0 | 0.113 | 0.264 | 0.592 | 1.230 | 2.416 |
| 18.0 | 0.118 | 0.302 | 0.750 | 1.657 | 3.373 |
| 24.0 | 0.120 | 0.332 | 0.922 | 2.114 | 4.293 |
| 30.0 | 0.115 | 0.350 | 1.074 | 2.601 | 5.149 |
| 36.0 | 0.126 | 0.416 | 1.231 | 3.005 | 6.111 |
| 42.0 | 0.119 | 0.451 | 1.381 | 3.373 | 7.150 |
| 48.0 | 0.123 | 0.501 | 1.495 | 3.758 | 8.076 |

The Nernst–Einstein conductivity is σ = n q² D / kT, which takes the ions to move independently. The second conductivity uses the displacement of all the ions together over 5 ps, which includes their correlations but is noisier, and counts hops that are later undone. Where under two ions went beyond 6 Å, the motion may be only local, and both are upper limits.

| T (K) | Hops | Ions beyond 2 Å | Beyond 6 Å | Other atoms moved (%) | D (cm²/s) | Principal values of D (cm²/s) | σ, independent (S/cm) | σ, together (S/cm) |
| --- | --- | --- | --- | --- | --- | --- | --- | --- |
| 340 | 5 | 3 | 0 | 0 | not resolved |  |  |  |
| 510 | 20 | 15 | 0 | 0 | at most 1.08e-7 ± 3.06e-8 | 1.49e-7, 9.97e-8, 7.65e-8 | 1.23e-2 | 3.46e-2 ± 5.19e-3 |
| 680 | 72 | 45 | 0 | 0 | at most 4.25e-7 ± 6.39e-8 | 5.34e-7, 4.01e-7, 3.38e-7 | 3.54e-2 | 6.92e-2 ± 1.11e-2 |
| 850 | 169 | 96 | 10 | 0 | 1.18e-6 ± 1.24e-7 | 1.27e-6, 1.25e-6, 1.02e-6 | 7.71e-2 | 1.31e-1 ± 3.22e-2 |
| 1020 | 320 | 119 | 22 | 0 | 2.61e-6 ± 2.56e-7 | 3.21e-6, 2.79e-6, 1.84e-6 | 1.39e-1 | 1.18e-1 ± 1.89e-2 |

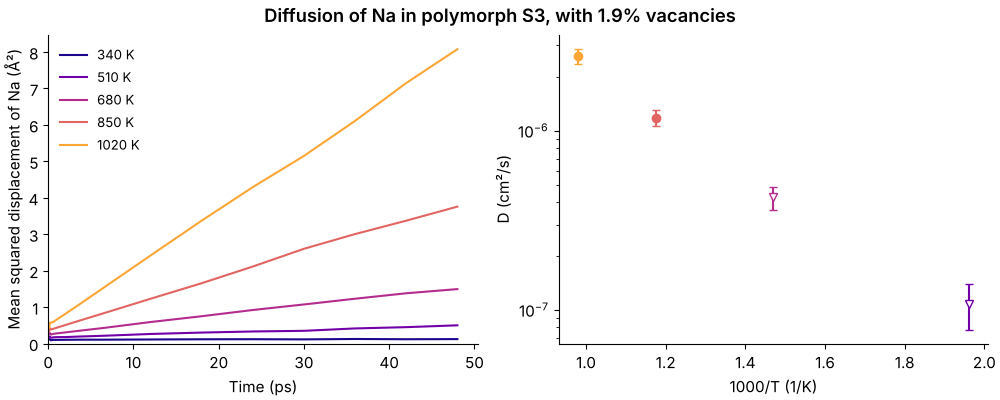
The mean squared displacement of Na in polymorph S3 with 1.9% of its sites empty, and its diffusion coefficient against inverse temperature in the runs with a resolved D and an intact framework. Open triangles are upper limits, from runs in which under two ions went 6 Å, and no line is fitted to them.

At 1020 K the slope is 0.1568 Å²/ps, so D = 0.1568/6 Å²/ps = 2.61 × 10⁻⁶ cm²/s. There n = 157/5364 Å³ = 2.93 × 10²² cm⁻³, q = e and kT = 0.0879 eV. So σ = 2.93 × 10²² × 1.602 × 10⁻¹⁹ × 2.61 × 10⁻⁶ / 0.0879 = 1.39 × 10⁻¹ S/cm.

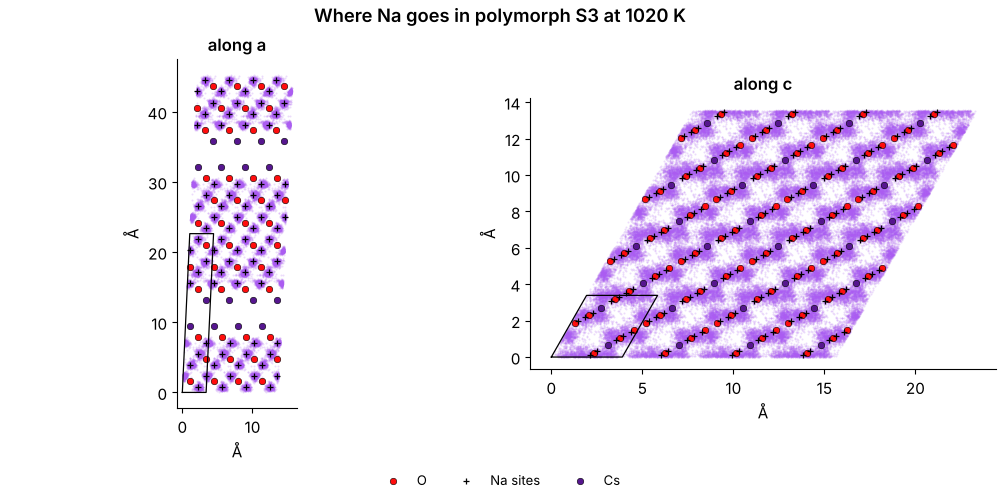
The positions that Na took in polymorph S3 at 1020 K (small dots), from 40 frames folded into one cell and repeated. Crosses are its sites at rest, and circles the other atoms.

With 3 vacancies on 160 Na sites (1.9%), Na has a D of 2.6 × 10⁻⁶ cm²/s at 1020 K, which by Nernst and Einstein is a conductivity of 1.4 × 10⁻¹ S/cm. Under three of the runs that count showed ions travelling beyond 6 Å, which is too few for an activation energy. The number of vacancies was chosen and not calculated. The perfect crystal's D at 1025 K is 8.21 × 10⁻⁷/2.61 × 10⁻⁶ = 31% of that with vacancies at 1020 K.

At 1020 K the least principal value of D is 57% of the greatest, so the ions cross the crystal in all three directions, by ways for which there is no converged band.
